# Simulated properties of Ga2Ir3Pb3O12, polymorph F1

The nominal charges in Ga2Ir3Pb3O12 are Ga +3, Ir +4, Pb +2 and O -2. A structure search gave the polymorphs and their orderings their names. “The learned potential” is the interatomic potential of that search. PET-MAD and PET-OMat are open learned potentials, and are named wherever they're used. Our DFT code, like VASP, is a plane-wave DFT code. These logs supplement a report on the compound, whose other calculations supply the inputs that aren't derived here.

F1-1, one ordering of polymorph F1, as relaxed in r²SCAN+rVV10 with no U, in fractional coordinates:
P1; a 5.624, b 7.240, c 7.267, α 118.9, β 93.7, γ 104.9
Ga 0.028 0.525 0.717
Ga 0.987 0.012 0.207
Ir 0.500 0.981 0.497
Ir 0.494 0.474 0.489
Ir 0.479 0.980 0.993
Pb 0.980 0.488 0.229
Pb 0.943 0.007 0.676
Pb 0.513 0.493 0.976
O 0.861 0.634 0.566
O 0.126 0.916 0.378
O 0.113 0.325 0.429
O 0.627 0.922 0.217
O 0.099 0.395 0.878
O 0.110 0.830 0.972
O 0.421 0.660 0.774
O 0.400 0.651 0.368
O 0.845 0.091 0.007
O 0.362 0.047 0.766
O 0.629 0.318 0.617
O 0.510 0.286 0.194
Ga has 5 or 6 O at 1.89–2.20 Å; Ir has 5 or 6 O at 1.93–2.08 Å; Pb has 4 to 7 O at 2.21–2.61 Å (uncounted ones from 2.65); Ir–Pb contacts of 2.65 Å.
By those neighbours, the Ga polyhedra share corners with one another and form chains; the Ir polyhedra share corners with one another and form sheets; the Pb polyhedra share corners and edges with one another and form chains. All the bonds between cations and anions together form a three-dimensional network.

A calculation below may use another cell or other axes, or relax the structure again.

## Magnetism of Ga2Ir3Pb3O12, polymorph F1

The report has this polymorph's magnetic study, which fixed its Hubbard U as follows.

Our DFT code, linear response in r²SCAN+U, polymorph F1, in a first state, with U in = Ir 4.0 eV, cell repeated 2×1×1
Crystal: 40 atoms, lattice volume = 488.166 Å³
Ir (atom 14 and its equivalents): n₀ = 7.3565, χ₀ = -0.3834 eV⁻¹, χ = -0.1431 eV⁻¹, U = 4.369 eV
Ir (atom 15 and its equivalents): n₀ = 7.1453, χ₀ = -0.4240 eV⁻¹, χ = -0.1459 eV⁻¹, U = 4.480 eV
Ir (atom 16 and its equivalents): n₀ = 7.1287, χ₀ = -0.4240 eV⁻¹, χ = -0.1473 eV⁻¹, U = 4.417 eV

U by element, polymorph F1. The U used comes from the state before the last search, as the mean over that element's sites, and the last column is how far it moves when recalculated in that search's lowest state
element  U used (eV)  from             change (eV)
Ir       4.42         linear response  no usable value

## The Hubbard U of Ga2Ir3Pb3O12, polymorph F1

Semilocal functionals spread the electrons of a partly filled d or f shell too far, because each electron partly repels itself. DFT+U adds a penalty on fractional occupations of that shell, and its strength U has to come from somewhere. Here it is calculated in two ways, in VASP 6.6.1 with r²SCAN.

The structure is state F1-1 of polymorph F1. These are its lattice vectors in Å, and its atoms with their fractional coordinates:

```
   5.6236    0.0080    0.0008
  -1.8697    6.9942    0.0089
  -0.4657   -3.7646    6.1982
1 O 0.8610 0.6340 0.5659
2 O 0.1265 0.9160 0.3778
3 O 0.1129 0.3249 0.4286
4 O 0.6266 0.9217 0.2171
5 O 0.0993 0.3950 0.8777
6 O 0.1101 0.8301 0.9719
7 O 0.4212 0.6598 0.7737
8 O 0.4000 0.6512 0.3676
9 O 0.8447 0.0907 0.0072
10 O 0.3617 0.0467 0.7662
11 O 0.6286 0.3180 0.6167
12 O 0.5103 0.2862 0.1936
13 Ga 0.0283 0.5252 0.7169
14 Ga 0.9870 0.0119 0.2074
15 Ir 0.5000 0.9811 0.4974
16 Ir 0.4942 0.4743 0.4894
17 Ir 0.4790 0.9801 0.9925
18 Pb 0.9800 0.4879 0.2292
19 Pb 0.9426 0.0074 0.6756
20 Pb 0.5126 0.4934 0.9760
```

### The U that matches a hybrid functional

A hybrid functional removes part of the same self-interaction error as a U does, with no parameter for each element. So one way to fix U is to ask at which value r²SCAN+U leaves the same moment on the open shell as HSE06 does. That moment measures how far the shell's electrons are shared with its neighbours. All these runs have the cell of 20 atoms, a 3×2×2 k-mesh and a cutoff of 500 eV, so that they can be compared directly. The U has Dudarev's form, in which it stands for U − J. The runs at U = 6 eV start from free atoms, like that at 4, as not every step away from it settled. Any other run, and HSE06, goes on from its orbitals. The inputs shown are excerpts, and the cycles shown are the last start's last. HSE06 has PRECFOCK = Fast. In the tables of moments, ion 15 is Ir, ion 16 is Ir, ion 17 is Ir.

#### r²SCAN+U at U = 0 eV

```
DAV:  10    -0.446587056390E+03   -0.21867E-04   -0.56126E-05  3088   0.672E-02    0.275E-02
DAV:  11    -0.446587061375E+03   -0.49844E-05   -0.29768E-05  2424   0.540E-02
   1 F= -.44658706E+03 E0= -.44657552E+03  d E =-.230734E-01  mag=    -0.6567

 magnetization (x)
# of ion       s       p       d       f       tot
   15       -0.009  -0.000  -0.084  -0.000  -0.093
   16       -0.019  -0.001  -0.155  -0.000  -0.175
   17       -0.017  -0.001  -0.145  -0.000  -0.163
```

| Spin | Highest filled level (eV) | Lowest empty level (eV) |
| --- | --- | --- |
| 1 | 6.3377 | 6.4707 |
| 2 | 6.4005 | 6.5180 |

The number of filled bands differs between k-points. A band crosses the Fermi level on this mesh, so there is no gap.

#### r²SCAN+U at U = 2 eV

```
DAV:   9    -0.440870271709E+03   -0.57115E-04   -0.24618E-04  4912   0.111E-01    0.780E-02
DAV:  10    -0.440870277298E+03   -0.55889E-05   -0.14135E-04  4232   0.873E-02
   1 F= -.44087028E+03 E0= -.44086432E+03  d E =-.119155E-01  mag=    -0.8854

 magnetization (x)
# of ion       s       p       d       f       tot
   15       -0.010  -0.001  -0.107  -0.000  -0.118
   16       -0.024  -0.001  -0.208  -0.001  -0.233
   17       -0.023  -0.001  -0.213  -0.001  -0.237
```

| Spin | Highest filled level (eV) | Lowest empty level (eV) |
| --- | --- | --- |
| 1 | 6.1251 | 6.3273 |
| 2 | 6.2570 | 6.4240 |

The gap is 6.3273 − (6.2570) = 0.0703 eV.

#### r²SCAN+U at U = 4 eV

```
ENCUT = 500
LASPH = True
LMAXMIX = 6
EDIFF = 1.9999999999999998e-05
ISMEAR = 0
SIGMA = 0.1
ISPIN = 2
LDAU = True
LDAUTYPE = 2
LDAUL = -1 -1 2 -1
LDAUU = 0 0 4 0
LDAUJ = 0 0 0 0
METAGGA = R2SCAN
ISTART = 0
ICHARG = 2
```

```
DAV:  25    -0.435400015914E+03   -0.50601E-04   -0.11562E-04  4072   0.535E-02    0.211E-02
DAV:  26    -0.435400019705E+03   -0.37911E-05   -0.80195E-05  3120   0.452E-02
   1 F= -.43540002E+03 E0= -.43539759E+03  d E =-.485433E-02  mag=    -0.9591

 magnetization (x)
# of ion       s       p       d       f       tot
   15       -0.008  -0.000  -0.097  -0.000  -0.106
   16       -0.021  -0.001  -0.187  -0.001  -0.209
   17       -0.032  -0.001  -0.306  -0.001  -0.340
```

| Spin | Highest filled level (eV) | Lowest empty level (eV) |
| --- | --- | --- |
| 1 | 5.8284 | 6.1436 |
| 2 | 6.0019 | 6.2767 |

The gap is 6.1436 − (6.0019) = 0.1417 eV.

#### r²SCAN+U at U = 6 eV

```
DAV:   4    -0.430304870604E+03   -0.14337E-04   -0.75975E-05  3792   0.492E-02    0.339E-02
DAV:   5    -0.430304873356E+03   -0.27523E-05   -0.16398E-05  2944   0.475E-02
   1 F= -.43030487E+03 E0= -.43030432E+03  d E =-.110661E-02  mag=    -1.0017

 magnetization (x)
# of ion       s       p       d       f       tot
   15        0.003   0.000   0.048  -0.000   0.051
   16       -0.013  -0.001  -0.076  -0.000  -0.090
   17       -0.078  -0.005  -0.799  -0.001  -0.882
```

| Spin | Highest filled level (eV) | Lowest empty level (eV) |
| --- | --- | --- |
| 1 | 5.9016 | 6.3285 |
| 2 | 5.9129 | 6.1928 |

The gap is 6.1928 − (5.9129) = 0.2799 eV.

#### HSE06

```
ENCUT = 500
LASPH = True
LMAXMIX = 6
EDIFF = 7.999999999999999e-05
ISMEAR = 0
SIGMA = 0.1
ISPIN = 2
GGA = PE
LHFCALC = True
HFSCREEN = 0.20787
PRECFOCK = Fast
ISTART = 1
ICHARG = 0
```

```
DAV:   4    -0.154777038942E+03   -0.59393E-05   -0.31331E-05  2304   0.527E-02    0.380E-02
DAV:   5    -0.154777038723E+03    0.21958E-06   -0.24364E-05  2304   0.392E-02
   1 F= -.15477704E+03 E0= -.15477642E+03  d E =-.122762E-02  mag=    -0.9982

 magnetization (x)
# of ion       s       p       d       f       tot
   15       -0.006  -0.001  -0.150  -0.000  -0.156
   16       -0.011  -0.001  -0.245  -0.001  -0.258
   17       -0.011  -0.002  -0.248  -0.001  -0.262
```

| Spin | Highest filled level (eV) | Lowest empty level (eV) |
| --- | --- | --- |
| 1 | 5.8884 | 6.1564 |
| 2 | 5.8561 | 6.3483 |

The gap is 6.1564 − (5.8884) = 0.2680 eV.

#### Matching

At U = 0 eV the cell's net moment isn't HSE06's -0.998 μB, so those runs are in another spin state, and are left out of the match.

The gap matches HSE06's at U = 4 + 2 × (0.2680 − 0.1417) / (0.2799 − 0.1417) = 5.83 eV. Between those runs, 0.1 eV of gap is worth 1.45 eV of U.

Every Ir has under 0.3 μB in HSE06, which is too little to match.

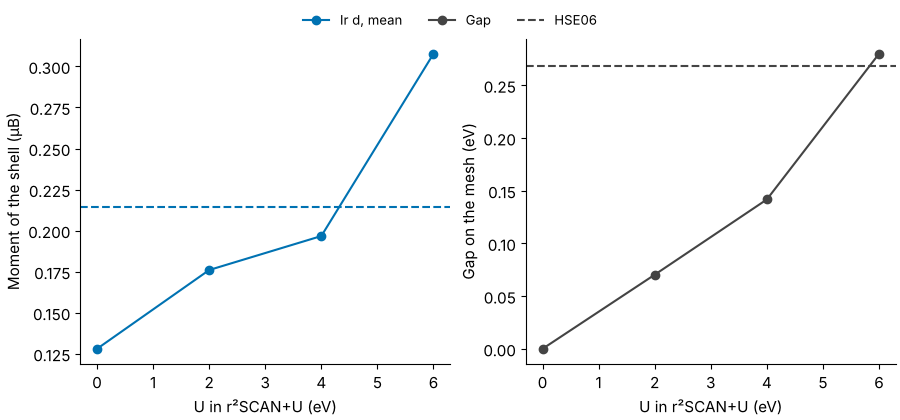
The open shell's moment (left) and the gap (right) in r²SCAN+U against U. The dashed lines are HSE06's values on the same cell and k-mesh.

### Linear response

The exact energy is straight between whole numbers of electrons, and a semilocal functional's is curved. DFT+U assumes that the same should hold for one shell. Linear response measures that curvature. The levels of one atom's shell are lowered by a small amount α, and the shell's electrons N are counted. With the density held the answer is χ₀ = dN/dα, which comes from the orbitals mixing anew, and in a metal also from their refilling. Once the density is self-consistent it is χ, which the electrons' repulsion has made smaller. Then U = 1/χ − 1/χ₀. In VASP the shift is LDAUTYPE = 3, whose LDAUU and LDAUJ lower the two spins' levels. It can't be joined with a U, so the state that answers is plain r²SCAN's. A meta-GGA's potential depends on the kinetic-energy density too, so that is held along with the density. The occupation matrices are held with them, which is why the bare count is read from the table of charges. Only the shifted atom's own answer is inverted, and not the matrix over all sites.

#### Ir (atom 17), in a cell of 20 atoms

The cell is the primitive one, which puts the shifted atom's nearest image 5.62 Å away, and the k-mesh is 5×5×5. The shifted atom is made a species of its own, so these outputs number the ions anew, with it as ion 1. Of the other Ir, ion 19 lies 3.61 Å from it, ion 20 lies 3.63 Å from it.

The main lines of the ground state's input and its cycles, both from its last start if it needed several, the shell's occupation matrix for each spin, and the charges and moments:

```
ENCUT = 500
LASPH = True
LMAXMIX = 6
EDIFF = 4e-07
ISMEAR = 0
SIGMA = 0.1
ISPIN = 2
METAGGA = R2SCAN
LDAU = True
LDAUTYPE = 3
LDAUL = 2 -1 -1 -1 2
LDAUU = 0 0 0 0 0
LDAUJ = 0 0 0 0 0
ISTART = 0
ICHARG = 2
```

```
       N       E                     dE             d eps       ncg     rms          rms(c)
DAV:   1     0.420125373871E+04    0.42013E+04   -0.96052E+04 39389   0.270E+03
DAV:   2     0.666979806486E+03   -0.35343E+04   -0.33355E+04 37702   0.109E+03
DAV:   3    -0.348023380473E+03   -0.10150E+04   -0.95597E+03 38490   0.561E+02
DAV:   4    -0.539379639515E+03   -0.19136E+03   -0.18536E+03 52272   0.297E+02
DAV:   5    -0.551689029499E+03   -0.12309E+02   -0.11755E+02 52872   0.710E+01
DAV:   6    -0.552620986864E+03   -0.93196E+00   -0.89519E+00 58064   0.160E+01    0.969E+01
DAV:   7    -0.448669020220E+03    0.10395E+03   -0.58750E+01 48720   0.448E+01    0.742E+01
DAV:   8    -0.446920094837E+03    0.17489E+01   -0.40730E+01 56576   0.295E+01    0.556E+01
DAV:   9    -0.446679195167E+03    0.24090E+00   -0.34164E+00 48568   0.106E+01    0.425E+01
DAV:  10    -0.447399498998E+03   -0.72030E+00   -0.44177E+00 50768   0.136E+01    0.126E+01
DAV:  11    -0.446884612254E+03    0.51489E+00   -0.11955E+01 48048   0.978E+00    0.711E+00
DAV:  12    -0.446753130713E+03    0.13148E+00   -0.47007E-01 48712   0.415E+00    0.510E+00
DAV:  13    -0.446634878610E+03    0.11825E+00   -0.28915E-01 54920   0.337E+00    0.198E+00
DAV:  14    -0.446640712700E+03   -0.58341E-02   -0.41494E-02 47112   0.111E+00    0.167E+00
DAV:  15    -0.446633649025E+03    0.70637E-02   -0.32737E-02 53312   0.109E+00    0.958E-01
DAV:  16    -0.446635555437E+03   -0.19064E-02   -0.11043E-02 48848   0.542E-01    0.733E-01
DAV:  17    -0.446633691048E+03    0.18644E-02   -0.86734E-03 52480   0.552E-01    0.264E-01
DAV:  18    -0.446633860536E+03   -0.16949E-03   -0.15109E-03 54472   0.260E-01    0.275E-01
DAV:  19    -0.446633824476E+03    0.36060E-04   -0.25344E-04 55584   0.723E-02    0.307E-01
DAV:  20    -0.446633962815E+03   -0.13834E-03   -0.12760E-04 52184   0.807E-02    0.477E-01
DAV:  21    -0.446633545844E+03    0.41697E-03   -0.31578E-04 53928   0.111E-01    0.149E-01
DAV:  22    -0.446633440999E+03    0.10485E-03   -0.13327E-04 54088   0.684E-02    0.760E-02
DAV:  23    -0.446633355258E+03    0.85741E-04   -0.63796E-05 52152   0.452E-02    0.616E-02
DAV:  24    -0.446633383186E+03   -0.27928E-04   -0.10034E-05 47520   0.175E-02    0.598E-02
DAV:  25    -0.446633382792E+03    0.39442E-06   -0.38992E-06 34296   0.109E-02
   1 F= -.44663338E+03 E0= -.44661835E+03  d E =-.300588E-01  mag=    -0.1196
```

```
spin component  1
  0.5966 -0.0402  0.1274 -0.0254 -0.1335
 -0.0402  0.4679 -0.0011  0.1556  0.0348
  0.1274 -0.0011  0.6943 -0.0216  0.1067
 -0.0254  0.1556 -0.0216  0.7268  0.0268
 -0.1335  0.0348  0.1067  0.0268  0.6352
spin component  2
  0.5998 -0.0380  0.1268 -0.0221 -0.1385
 -0.0380  0.4687 -0.0017  0.1573  0.0319
  0.1268 -0.0017  0.7004 -0.0230  0.1134
 -0.0221  0.1573 -0.0230  0.7313  0.0211
 -0.1385  0.0319  0.1134  0.0211  0.6503
```

```
 total charge
# of ion       s       p       d       f       tot
    1        3.523   6.116   6.212   0.058  15.909
   19        3.468   6.093   6.275   0.039  15.875
   20        3.546   6.119   6.229   0.060  15.954

 magnetization (x)
# of ion       s       p       d       f       tot
    1       -0.004  -0.000  -0.032  -0.000  -0.035
   19       -0.002  -0.000  -0.016  -0.000  -0.018
   20       -0.003  -0.000  -0.026  -0.000  -0.029
```

The two traces add to 3.1208 + 3.1505 = 6.2713 d electrons. The table of charges is a slightly different projection, and has 6.212. A run with the density held has this input, and a self-consistent one ICHARG = 1 in place of 11:

```
ENCUT = 500
LASPH = True
LMAXMIX = 6
EDIFF = 4e-07
ISMEAR = 0
SIGMA = 0.1
ISPIN = 2
METAGGA = R2SCAN
LDAU = True
LDAUTYPE = 3
LDAUL = 2 -1 -1 -1 2
LDAUU = 0.1 0.0 0.0 0.0 0.0
LDAUJ = 0.1 0.0 0.0 0.0 0.0
ISTART = 1
ICHARG = 11
```

With the density held, and LDAUU = 0 and LDAUJ = 0, which should give back the ground state:

```
DAV:   5    -0.446633381367E+03   -0.67485E-08   -0.63275E-08 19648   0.206E-03
DAV:   6    -0.446633381372E+03   -0.48713E-08   -0.52743E-08 19656   0.210E-03
   1 F= -.44663338E+03 E0= -.44661836E+03  d E =-.300356E-01  mag=    -0.1196

 total charge
# of ion       s       p       d       f       tot
    1        3.523   6.116   6.212   0.058  15.909
   19        3.468   6.093   6.275   0.039  15.875
   20        3.546   6.119   6.229   0.060  15.954

 magnetization (x)
# of ion       s       p       d       f       tot
    1       -0.004  -0.000  -0.032  -0.000  -0.036
   19       -0.002  -0.000  -0.016  -0.000  -0.018
   20       -0.003  -0.000  -0.026  -0.000  -0.030
```

With the density held, and LDAUU = 0.1 and LDAUJ = 0.1:

```
DAV:   5    -0.447263605776E+03   -0.56942E-07   -0.56830E-07 19648   0.567E-03
DAV:   6    -0.447263605810E+03   -0.34779E-07   -0.35134E-07 19616   0.498E-03
   1 F= -.44726361E+03 E0= -.44724845E+03  d E =-.303174E-01  mag=    -0.1196

 total charge
# of ion       s       p       d       f       tot
    1        3.523   6.116   6.275   0.058  15.972
   19        3.468   6.093   6.260   0.039  15.861
   20        3.546   6.119   6.215   0.060  15.940

 magnetization (x)
# of ion       s       p       d       f       tot
    1       -0.004  -0.000  -0.030  -0.000  -0.034
   19       -0.002  -0.000  -0.017  -0.000  -0.019
   20       -0.003  -0.000  -0.028  -0.000  -0.031
```

With the density held, and LDAUU = -0.1 and LDAUJ = -0.1:

```
DAV:   5    -0.446009647673E+03   -0.56287E-07   -0.56778E-07 19664   0.572E-03
DAV:   6    -0.446009647708E+03   -0.34972E-07   -0.34661E-07 19600   0.489E-03
   1 F= -.44600965E+03 E0= -.44599479E+03  d E =-.297150E-01  mag=    -0.1196

 total charge
# of ion       s       p       d       f       tot
    1        3.523   6.116   6.146   0.058  15.843
   19        3.468   6.093   6.289   0.040  15.890
   20        3.546   6.119   6.244   0.060  15.968

 magnetization (x)
# of ion       s       p       d       f       tot
    1       -0.004  -0.000  -0.034  -0.000  -0.038
   19       -0.002  -0.000  -0.016  -0.000  -0.017
   20       -0.003  -0.000  -0.025  -0.000  -0.029
```

Self-consistent, with LDAUU = 0.1 and LDAUJ = 0.1:

```
DAV:  28    -0.447261063087E+03    0.64433E-06   -0.55144E-07 19176   0.538E-03    0.846E-03
DAV:  29    -0.447261063385E+03   -0.29799E-06   -0.16108E-07 17944   0.488E-03
   1 F= -.44726106E+03 E0= -.44724566E+03  d E =-.308166E-01  mag=    -0.0003

spin component  1
  0.5997 -0.0389  0.1270 -0.0234 -0.1361
 -0.0389  0.4696 -0.0013  0.1563  0.0332
  0.1270 -0.0013  0.6990 -0.0221  0.1102
 -0.0234  0.1563 -0.0221  0.7305  0.0236
 -0.1361  0.0332  0.1102  0.0236  0.6444
spin component  2
  0.5997 -0.0389  0.1270 -0.0234 -0.1361
 -0.0389  0.4696 -0.0013  0.1563  0.0332
  0.1270 -0.0013  0.6989 -0.0221  0.1102
 -0.0234  0.1563 -0.0221  0.7305  0.0236
 -0.1361  0.0332  0.1102  0.0236  0.6444
```

The traces are 3.1432 + 3.1431 = 6.2863.

Self-consistent, with LDAUU = -0.1 and LDAUJ = -0.1:

```
DAV:  30    -0.446006805442E+03    0.15195E-05   -0.22798E-07 17176   0.408E-03    0.241E-03
DAV:  31    -0.446006805491E+03   -0.49509E-07   -0.96328E-08 17056   0.328E-03
   1 F= -.44600681E+03 E0= -.44599144E+03  d E =-.307336E-01  mag=     0.0015

spin component  1
  0.5966 -0.0393  0.1271 -0.0242 -0.1359
 -0.0393  0.4670 -0.0015  0.1566  0.0334
  0.1271 -0.0015  0.6959 -0.0226  0.1100
 -0.0242  0.1566 -0.0226  0.7278  0.0243
 -0.1359  0.0334  0.1100  0.0243  0.6411
spin component  2
  0.5966 -0.0393  0.1271 -0.0243 -0.1358
 -0.0393  0.4669 -0.0015  0.1566  0.0334
  0.1271 -0.0015  0.6958 -0.0226  0.1099
 -0.0243  0.1566 -0.0226  0.7277  0.0244
 -0.1358  0.0334  0.1099  0.0244  0.6409
```

The traces are 3.1284 + 3.1279 = 6.2563.

With the density held, and LDAUU = 0.05 and LDAUJ = 0.05:

```
DAV:   5    -0.446947701006E+03   -0.38795E-07   -0.38782E-07 19632   0.544E-03
DAV:   6    -0.446947701032E+03   -0.25710E-07   -0.26549E-07 19656   0.386E-03
   1 F= -.44694770E+03 E0= -.44693261E+03  d E =-.301813E-01  mag=    -0.1196

 total charge
# of ion       s       p       d       f       tot
    1        3.523   6.116   6.244   0.058  15.941
   19        3.468   6.093   6.267   0.039  15.868
   20        3.546   6.119   6.222   0.060  15.947

 magnetization (x)
# of ion       s       p       d       f       tot
    1       -0.004  -0.000  -0.031  -0.000  -0.035
   19       -0.002  -0.000  -0.016  -0.000  -0.018
   20       -0.003  -0.000  -0.027  -0.000  -0.031
```

With the density held, and LDAUU = -0.05 and LDAUJ = -0.05:

```
DAV:   5    -0.446320684195E+03   -0.37347E-07   -0.37326E-07 19624   0.537E-03
DAV:   6    -0.446320684221E+03   -0.25440E-07   -0.25508E-07 19656   0.379E-03
   1 F= -.44632068E+03 E0= -.44630574E+03  d E =-.298801E-01  mag=    -0.1196

 total charge
# of ion       s       p       d       f       tot
    1        3.523   6.116   6.180   0.058  15.876
   19        3.468   6.093   6.282   0.039  15.883
   20        3.546   6.119   6.236   0.060  15.961

 magnetization (x)
# of ion       s       p       d       f       tot
    1       -0.004  -0.000  -0.033  -0.000  -0.037
   19       -0.002  -0.000  -0.016  -0.000  -0.018
   20       -0.003  -0.000  -0.026  -0.000  -0.029
```

Self-consistent, with LDAUU = 0.05 and LDAUJ = 0.05:

```
DAV:   9    -0.446947206565E+03    0.25781E-06   -0.10280E-06 27216   0.647E-03    0.553E-02
DAV:  10    -0.446947206918E+03   -0.35296E-06   -0.41579E-07 20920   0.601E-03
   1 F= -.44694721E+03 E0= -.44693252E+03  d E =-.293834E-01  mag=    -0.1744

spin component  1
  0.5966 -0.0407  0.1275 -0.0260 -0.1325
 -0.0407  0.4683 -0.0009  0.1552  0.0354
  0.1275 -0.0009  0.6938 -0.0212  0.1053
 -0.0260  0.1552 -0.0212  0.7265  0.0279
 -0.1325  0.0354  0.1053  0.0279  0.6327
spin component  2
  0.6012 -0.0374  0.1267 -0.0213 -0.1396
 -0.0374  0.4695 -0.0018  0.1577  0.0312
  0.1267 -0.0018  0.7024 -0.0231  0.1148
 -0.0213  0.1577 -0.0231  0.7330  0.0198
 -0.1396  0.0312  0.1148  0.0198  0.6544
```

The traces are 3.1179 + 3.1605 = 6.2784.

Self-consistent, with LDAUU = -0.05 and LDAUJ = -0.05:

```
DAV:  22    -0.446319807591E+03   -0.21136E-05   -0.34257E-06 38184   0.786E-03    0.830E-03
DAV:  23    -0.446319807866E+03   -0.27542E-06   -0.30572E-06 28496   0.888E-03
   1 F= -.44631981E+03 E0= -.44630443E+03  d E =-.307541E-01  mag=     0.0023

spin component  1
  0.5974 -0.0392  0.1271 -0.0240 -0.1359
 -0.0392  0.4676 -0.0015  0.1565  0.0333
  0.1271 -0.0015  0.6967 -0.0225  0.1101
 -0.0240  0.1565 -0.0225  0.7285  0.0241
 -0.1359  0.0333  0.1101  0.0241  0.6420
spin component  2
  0.5974 -0.0393  0.1271 -0.0241 -0.1358
 -0.0393  0.4676 -0.0015  0.1565  0.0334
  0.1271 -0.0015  0.6966 -0.0225  0.1100
 -0.0241  0.1565 -0.0225  0.7284  0.0242
 -0.1358  0.0334  0.1100  0.0242  0.6417
```

The traces are 3.1322 + 3.1317 = 6.2639.

With the density held, and LDAUU = 0.1 and LDAUJ = -0.1:

```
DAV:   5    -0.446634463361E+03   -0.57593E-07   -0.57543E-07 19648   0.571E-03
DAV:   6    -0.446634463396E+03   -0.34983E-07   -0.35449E-07 19632   0.497E-03
   1 F= -.44663446E+03 E0= -.44661910E+03  d E =-.307286E-01  mag=    -0.1196

 total charge
# of ion       s       p       d       f       tot
    1        3.523   6.116   6.211   0.058  15.908
   19        3.468   6.093   6.275   0.039  15.876
   20        3.546   6.119   6.229   0.060  15.954

 magnetization (x)
# of ion       s       p       d       f       tot
    1       -0.003  -0.000   0.054  -0.000   0.050
   19       -0.002  -0.000  -0.015  -0.000  -0.017
   20       -0.003  -0.000  -0.020  -0.000  -0.023
```

With the density held, and LDAUU = -0.1 and LDAUJ = 0.1:

```
DAV:   5    -0.446640879660E+03   -0.56087E-07   -0.56060E-07 19664   0.568E-03
DAV:   6    -0.446640879694E+03   -0.34088E-07   -0.34344E-07 19584   0.490E-03
   1 F= -.44664088E+03 E0= -.44662669E+03  d E =-.283825E-01  mag=    -0.1196

 total charge
# of ion       s       p       d       f       tot
    1        3.523   6.116   6.207   0.058  15.904
   19        3.468   6.093   6.275   0.039  15.876
   20        3.546   6.119   6.231   0.060  15.956

 magnetization (x)
# of ion       s       p       d       f       tot
    1       -0.004  -0.000  -0.117  -0.000  -0.121
   19       -0.002  -0.000  -0.017  -0.000  -0.019
   20       -0.004  -0.000  -0.031  -0.000  -0.035
```

Self-consistent, with LDAUU = 0.1 and LDAUJ = -0.1:

```
DAV:  13    -0.446652549994E+03   -0.22028E-05   -0.22087E-05 40872   0.233E-02    0.694E-03
DAV:  14    -0.446652549628E+03    0.36611E-06   -0.37775E-06 35448   0.113E-02
   1 F= -.44665255E+03 E0= -.44664312E+03  d E =-.188627E-01  mag=     0.5692

spin component  1
  0.6203 -0.0316  0.1294 -0.0097 -0.1519
 -0.0316  0.4787 -0.0007  0.1609  0.0266
  0.1294 -0.0007  0.7238 -0.0199  0.1255
 -0.0097  0.1609 -0.0199  0.7506  0.0077
 -0.1519  0.0266  0.1255  0.0077  0.6921
spin component  2
  0.5789 -0.0473  0.1258 -0.0382 -0.1185
 -0.0473  0.4613 -0.0018  0.1519  0.0407
  0.1258 -0.0018  0.6647 -0.0230  0.0862
 -0.0382  0.1519 -0.0230  0.7079  0.0423
 -0.1185  0.0407  0.0862  0.0423  0.5875
```

The traces are 3.2655 + 3.0003 = 6.2658.

Self-consistent, with LDAUU = -0.1 and LDAUJ = 0.1:

```
DAV:  12    -0.446652550489E+03    0.91470E-06   -0.47483E-06 31800   0.101E-02    0.430E-03
DAV:  13    -0.446652550621E+03   -0.13269E-06   -0.37588E-07 19680   0.583E-03
   1 F= -.44665255E+03 E0= -.44664311E+03  d E =-.188798E-01  mag=    -0.5679

spin component  1
  0.5789 -0.0473  0.1258 -0.0382 -0.1185
 -0.0473  0.4613 -0.0018  0.1519  0.0407
  0.1258 -0.0018  0.6648 -0.0230  0.0863
 -0.0382  0.1519 -0.0230  0.7079  0.0423
 -0.1185  0.0407  0.0863  0.0423  0.5875
spin component  2
  0.6203 -0.0316  0.1294 -0.0097 -0.1519
 -0.0316  0.4787 -0.0007  0.1608  0.0266
  0.1294 -0.0007  0.7238 -0.0199  0.1255
 -0.0097  0.1608 -0.0199  0.7506  0.0078
 -0.1519  0.0266  0.1255  0.0078  0.6921
```

The traces are 3.0004 + 3.2655 = 6.2659.

For shifts of ±0.1 eV, χ₀ = (6.275 − 6.146) / 0.2 = 0.64500 and χ = (6.2863 − 6.2563) / 0.2 = 0.15000 electrons per eV. So U = 1/χ − 1/χ₀ = 6.67 − 1.55 = 5.12 eV, which the rounding of the printed numbers leaves uncertain by 0.03.

The energy falls by Nα + χα²/2, so the last cycles' energies give the same quantities by another road: χ₀ = (2 × (-446.6333814) − (-447.2636058) − (-446.0096477)) / 0.1² = 0.64908, and χ = (2 × (-446.6333828) − (-447.2610634) − (-446.0068055)) / 0.1² = 0.11033. From these U = 7.52 eV.

For shifts of ±0.05 eV, χ₀ = (6.244 − 6.180) / 0.1 = 0.64000 and χ = (6.2784 − 6.2639) / 0.1 = 0.14500 electrons per eV. So U = 1/χ − 1/χ₀ = 6.90 − 1.56 = 5.33 eV, which the rounding of the printed numbers leaves uncertain by 0.06.

The energy falls by Nα + χα²/2, so the last cycles' energies give the same quantities by another road: χ₀ = (2 × (-446.6333814) − (-446.9477010) − (-446.3206842)) / 0.05² = 0.64900, and χ = (2 × (-446.6333828) − (-446.9472069) − (-446.3198079)) / 0.05² = 0.09968. From these U = 8.49 eV.

For Hund's J the two spins are counted apart. With the density held they are half the sum and half the difference of the charge and the moment.

| Run | Lowering of ↑ (eV) | Of ↓ (eV) | ↑ electrons | ↓ electrons |
| --- | --- | --- | --- | --- |
| bare | 0.1 | 0.1 | 3.1225 | 3.1525 |
| bare | -0.1 | -0.1 | 3.0560 | 3.0900 |
| bare | 0.1 | -0.1 | 3.1325 | 3.0785 |
| bare | -0.1 | 0.1 | 3.0450 | 3.1620 |
| screened | 0.1 | 0.1 | 3.1432 | 3.1431 |
| screened | -0.1 | -0.1 | 3.1284 | 3.1279 |
| screened | 0.1 | -0.1 | 3.2655 | 3.0003 |
| screened | -0.1 | 0.1 | 3.0004 | 3.2655 |

Half the sum of the two kinds of shift's slopes is the answer to ↑ alone, and half their difference that to ↓ alone. With a row for each spin that answers and a column for each that is shifted, χ₀ = [[0.3850, -0.0525], [-0.0525, 0.3650]] and χ = [[0.6998, -0.6257], [-0.6250, 0.7010]]. Then f = χ⁻¹ − χ₀⁻¹ = [[4.40, 5.91], [5.90, 4.24]] eV, and J = (f↑↓ + f↓↑ − f↑↑ − f↓↓) / 4 = 0.79 eV. With no numerical error f↑↓ and f↓↑ would be equal. That formula weighs the two spins equally. Under opposite shifts they really change by a = 1.3255 and b = -1.3260 per eV, and with those weights J = −((f↑↑ − f↓↑)a + (f↑↓ − f↓↓)b) / (2(a − b)) = 0.79 eV. The latter is the one quoted, and moving the printed numbers at random by their rounding moves it by 0.003 eV.

#### Ir (atom 17), in a cell of 40 atoms

The cell is the primitive one repeated 2×1×1, which puts the shifted atom's nearest image 7.24 Å away, and the k-mesh is 3×5×5. The shifted atom is made a species of its own, so these outputs number the ions anew, with it as ion 1. Of the other Ir, ion 36 lies 3.61 Å from it, ion 37 lies 3.63 Å from it, ion 38 lies 6.38 Å from it, ion 39 lies 5.61 Å from it, ion 40 lies 5.62 Å from it.

The main lines of the ground state's input and its cycles, both from its last start if it needed several, the shell's occupation matrix for each spin, and the charges and moments:

```
ENCUT = 500
LASPH = True
LMAXMIX = 6
EDIFF = 8e-07
ISMEAR = 0
SIGMA = 0.1
ISPIN = 2
METAGGA = R2SCAN
LDAU = True
LDAUTYPE = 3
LDAUL = 2 -1 -1 -1 2
LDAUU = 0 0 0 0 0
LDAUJ = 0 0 0 0 0
ISTART = 0
ICHARG = 2
```

```
       N       E                     dE             d eps       ncg     rms          rms(c)
DAV:   1     0.972108173818E+04    0.97211E+04   -0.17333E+05 43650   0.271E+03
DAV:   2     0.182759240453E+04   -0.78935E+04   -0.73992E+04 43216   0.108E+03
DAV:   3    -0.528951140393E+03   -0.23565E+04   -0.22140E+04 42214   0.605E+02
DAV:   4    -0.105187390912E+04   -0.52292E+03   -0.49803E+03 63200   0.336E+02
DAV:   5    -0.109988086639E+04   -0.48007E+02   -0.44631E+02 63640   0.997E+01
DAV:   6    -0.110470607991E+04   -0.48252E+01   -0.44862E+01 66856   0.284E+01    0.137E+02
DAV:   7    -0.897353999920E+03    0.20735E+03   -0.11227E+02 59192   0.457E+01    0.104E+02
DAV:   8    -0.894995191636E+03    0.23588E+01   -0.94123E+01 66992   0.336E+01    0.772E+01
DAV:   9    -0.894354876550E+03    0.64032E+00   -0.89051E+00 60272   0.132E+01    0.550E+01
DAV:  10    -0.894840380631E+03   -0.48550E+00   -0.97906E+00 61688   0.150E+01    0.184E+01
DAV:  11    -0.893762072542E+03    0.10783E+01   -0.22776E+01 61024   0.104E+01    0.948E+00
DAV:  12    -0.893556333331E+03    0.20574E+00   -0.11313E+00 61568   0.443E+00    0.757E+00
DAV:  13    -0.893332849392E+03    0.22348E+00   -0.44164E-01 65640   0.268E+00    0.451E+00
DAV:  14    -0.893283001635E+03    0.49848E-01   -0.19950E-01 64608   0.149E+00    0.270E+00
DAV:  15    -0.893279428709E+03    0.35729E-02   -0.22106E-02 63032   0.624E-01    0.223E+00
DAV:  16    -0.893270172769E+03    0.92559E-02   -0.15661E-02 65512   0.637E-01    0.152E+00
DAV:  17    -0.893268699700E+03    0.14731E-02   -0.15854E-02 62440   0.651E-01    0.624E-01
DAV:  18    -0.893269396135E+03   -0.69643E-03   -0.62807E-03 62136   0.415E-01    0.462E-01
DAV:  19    -0.893268584194E+03    0.81194E-03   -0.16790E-03 65592   0.163E-01    0.315E-01
DAV:  20    -0.893268417238E+03    0.16696E-03   -0.47333E-04 66616   0.890E-02    0.272E-01
DAV:  21    -0.893268191328E+03    0.22591E-03   -0.20079E-04 65368   0.686E-02    0.206E-01
DAV:  22    -0.893268050052E+03    0.14128E-03   -0.23984E-04 63448   0.732E-02    0.102E-01
DAV:  23    -0.893267936927E+03    0.11312E-03   -0.10687E-04 61664   0.463E-02    0.640E-02
DAV:  24    -0.893267929903E+03    0.70247E-05   -0.24025E-05 55616   0.188E-02    0.663E-02
DAV:  25    -0.893267941894E+03   -0.11992E-04   -0.97781E-06 45368   0.123E-02    0.827E-02
DAV:  26    -0.893267979911E+03   -0.38016E-04   -0.37634E-06 32152   0.100E-02    0.971E-02
DAV:  27    -0.893267858312E+03    0.12160E-03   -0.53860E-03 56584   0.223E-01    0.468E-01
DAV:  28    -0.893268390862E+03   -0.53255E-03   -0.64197E-04 53544   0.801E-02    0.443E-01
DAV:  29    -0.893268365602E+03    0.25261E-04   -0.71955E-05 58152   0.279E-02    0.405E-01
DAV:  30    -0.893268268615E+03    0.96987E-04   -0.94990E-05 49088   0.322E-02    0.349E-01
DAV:  31    -0.893268179000E+03    0.89615E-04   -0.46822E-05 48112   0.195E-02    0.298E-01
DAV:  32    -0.893268078133E+03    0.10087E-03   -0.42945E-05 53112   0.211E-02    0.251E-01
DAV:  33    -0.893267859770E+03    0.21836E-03   -0.11265E-04 53016   0.338E-02    0.171E-01
DAV:  34    -0.893267827904E+03    0.31866E-04   -0.19743E-05 54200   0.163E-02    0.174E-01
DAV:  35    -0.893267793524E+03    0.34380E-04   -0.39868E-06 35568   0.750E-03    0.163E-01
DAV:  36    -0.893267789003E+03    0.45209E-05   -0.75374E-06 47744   0.104E-02    0.149E-01
DAV:  37    -0.893267781135E+03    0.78681E-05   -0.12218E-05 41080   0.109E-02    0.144E-01
DAV:  38    -0.893267765125E+03    0.16010E-04   -0.11817E-05 46024   0.995E-03    0.131E-01
DAV:  39    -0.893267759178E+03    0.59466E-05   -0.40809E-06 31016   0.650E-03    0.119E-01
DAV:  40    -0.893267755969E+03    0.32096E-05   -0.45389E-06 33768   0.771E-03    0.112E-01
DAV:  41    -0.893267753214E+03    0.27548E-05   -0.70792E-07 23880   0.560E-03    0.111E-01
DAV:  42    -0.893267754473E+03   -0.12587E-05   -0.57629E-07 23712   0.440E-03    0.114E-01
DAV:  43    -0.893267755857E+03   -0.13847E-05   -0.20696E-07 23664   0.313E-03    0.115E-01
DAV:  44    -0.893267755054E+03    0.80320E-06   -0.14563E-07 23424   0.238E-03    0.115E-01
DAV:  45    -0.893267752732E+03    0.23218E-05   -0.11571E-07 22720   0.242E-03    0.114E-01
DAV:  46    -0.893267732728E+03    0.20005E-04   -0.31302E-05 50312   0.196E-02    0.111E-01
DAV:  47    -0.893267725841E+03    0.68870E-05   -0.44475E-06 38752   0.704E-03    0.106E-01
DAV:  48    -0.893267721655E+03    0.41860E-05   -0.13174E-06 23760   0.516E-03    0.105E-01
DAV:  49    -0.893267717723E+03    0.39323E-05   -0.10426E-06 22816   0.494E-03    0.103E-01
DAV:  50    -0.893267705371E+03    0.12352E-04   -0.37626E-06 31256   0.735E-03    0.951E-02
DAV:  51    -0.893267695932E+03    0.94384E-05   -0.10680E-06 22144   0.705E-03    0.849E-02
DAV:  52    -0.893267689552E+03    0.63806E-05   -0.62954E-06 40032   0.102E-02    0.725E-02
DAV:  53    -0.893267694402E+03   -0.48505E-05   -0.12982E-06 23712   0.722E-03    0.768E-02
DAV:  54    -0.893267693778E+03    0.62403E-06   -0.27182E-07 21888   0.409E-03
   1 F= -.89326769E+03 E0= -.89323686E+03  d E =-.616605E-01  mag=    -0.0118
```

```
spin component  1
  0.5978 -0.0392  0.1272 -0.0240 -0.1356
 -0.0392  0.4681 -0.0014  0.1564  0.0335
  0.1272 -0.0014  0.6971 -0.0223  0.1097
 -0.0240  0.1564 -0.0223  0.7289  0.0244
 -0.1356  0.0335  0.1097  0.0244  0.6416
spin component  2
  0.5985 -0.0391  0.1270 -0.0237 -0.1363
 -0.0391  0.4685 -0.0014  0.1565  0.0332
  0.1270 -0.0014  0.6977 -0.0224  0.1105
 -0.0237  0.1565 -0.0224  0.7293  0.0237
 -0.1363  0.0332  0.1105  0.0237  0.6439
```

```
 total charge
# of ion       s       p       d       f       tot
    1        3.523   6.116   6.213   0.058  15.910
   36        3.468   6.093   6.273   0.039  15.873
   37        3.546   6.119   6.230   0.060  15.954
   38        3.468   6.093   6.273   0.039  15.873
   39        3.546   6.119   6.230   0.060  15.954
   40        3.523   6.116   6.213   0.058  15.910

 magnetization (x)
# of ion       s       p       d       f       tot
    1       -0.001  -0.000  -0.004  -0.000  -0.005
   36       -0.000  -0.000  -0.003  -0.000  -0.004
   37       -0.001  -0.000  -0.003  -0.000  -0.004
   38       -0.000  -0.000   0.001  -0.000   0.001
   39       -0.000  -0.000   0.001  -0.000   0.001
   40       -0.000  -0.000   0.001  -0.000   0.000
```

The two traces add to 3.1335 + 3.1379 = 6.2714 d electrons. The table of charges is a slightly different projection, and has 6.213. A run with the density held has this input, and a self-consistent one ICHARG = 1 in place of 11:

```
ENCUT = 500
LASPH = True
LMAXMIX = 6
EDIFF = 8e-07
ISMEAR = 0
SIGMA = 0.1
ISPIN = 2
METAGGA = R2SCAN
LDAU = True
LDAUTYPE = 3
LDAUL = 2 -1 -1 -1 2
LDAUU = 0.1 0.0 0.0 0.0 0.0
LDAUJ = 0.1 0.0 0.0 0.0 0.0
ISTART = 1
ICHARG = 11
```

With the density held, and LDAUU = 0 and LDAUJ = 0, which should give back the ground state:

```
DAV:   5    -0.893267695208E+03   -0.11649E-07   -0.11952E-07 20064   0.173E-03
DAV:   6    -0.893267695216E+03   -0.84110E-08   -0.82142E-08 20064   0.226E-03
   1 F= -.89326770E+03 E0= -.89323686E+03  d E =-.616607E-01  mag=    -0.0118

 total charge
# of ion       s       p       d       f       tot
    1        3.523   6.116   6.213   0.058  15.910
   36        3.468   6.093   6.273   0.039  15.873
   37        3.546   6.119   6.230   0.060  15.954
   38        3.468   6.093   6.273   0.039  15.873
   39        3.546   6.119   6.230   0.060  15.954
   40        3.523   6.116   6.213   0.058  15.910

 magnetization (x)
# of ion       s       p       d       f       tot
    1       -0.001  -0.000  -0.004  -0.000  -0.005
   36       -0.000  -0.000  -0.003  -0.000  -0.004
   37       -0.001  -0.000  -0.003  -0.000  -0.004
   38       -0.000  -0.000   0.001  -0.000   0.001
   39       -0.000  -0.000   0.001  -0.000   0.001
   40       -0.000  -0.000   0.001  -0.000   0.000
```

With the density held, and LDAUU = 0.1 and LDAUJ = 0.1:

```
DAV:   5    -0.893898443685E+03   -0.89931E-07   -0.90007E-07 20088   0.584E-03
DAV:   6    -0.893898443744E+03   -0.58921E-07   -0.58883E-07 20064   0.457E-03
   1 F= -.89389844E+03 E0= -.89386755E+03  d E =-.617952E-01  mag=    -0.0118

 total charge
# of ion       s       p       d       f       tot
    1        3.523   6.116   6.284   0.058  15.981
   36        3.468   6.093   6.268   0.039  15.868
   37        3.546   6.119   6.226   0.060  15.951
   38        3.467   6.093   6.263   0.039  15.863
   39        3.545   6.119   6.220   0.060  15.945
   40        3.523   6.116   6.205   0.058  15.901

 magnetization (x)
# of ion       s       p       d       f       tot
    1       -0.001  -0.000  -0.004  -0.000  -0.004
   36       -0.000  -0.000  -0.003  -0.000  -0.004
   37       -0.001  -0.000  -0.003  -0.000  -0.004
   38       -0.000  -0.000   0.001  -0.000   0.001
   39       -0.000  -0.000   0.001  -0.000   0.001
   40       -0.000  -0.000   0.001  -0.000   0.000
```

With the density held, and LDAUU = -0.1 and LDAUJ = -0.1:

```
DAV:   5    -0.892644349016E+03   -0.92048E-07   -0.92174E-07 20104   0.594E-03
DAV:   6    -0.892644349076E+03   -0.60267E-07   -0.59971E-07 20064   0.456E-03
   1 F= -.89264435E+03 E0= -.89261378E+03  d E =-.611462E-01  mag=    -0.0118

 total charge
# of ion       s       p       d       f       tot
    1        3.523   6.116   6.137   0.058  15.834
   36        3.468   6.093   6.277   0.039  15.878
   37        3.545   6.119   6.234   0.060  15.959
   38        3.468   6.093   6.283   0.039  15.883
   39        3.546   6.119   6.240   0.060  15.965
   40        3.523   6.116   6.223   0.058  15.920

 magnetization (x)
# of ion       s       p       d       f       tot
    1       -0.001  -0.000  -0.004  -0.000  -0.005
   36       -0.000  -0.000  -0.003  -0.000  -0.004
   37       -0.001  -0.000  -0.003  -0.000  -0.003
   38       -0.000  -0.000   0.001  -0.000   0.001
   39       -0.000  -0.000   0.001  -0.000   0.001
   40       -0.000  -0.000   0.001  -0.000   0.001
```

Self-consistent, with LDAUU = 0.1 and LDAUJ = 0.1:

```
DAV:  14    -0.893895510298E+03    0.89026E-06   -0.17619E-06 20904   0.517E-03    0.976E-03
DAV:  15    -0.893895510083E+03    0.21557E-06   -0.60361E-07 20184   0.494E-03
   1 F= -.89389551E+03 E0= -.89386467E+03  d E =-.616862E-01  mag=    -0.0122

spin component  1
  0.5994 -0.0391  0.1271 -0.0237 -0.1357
 -0.0391  0.4695 -0.0013  0.1562  0.0335
  0.1271 -0.0013  0.6985 -0.0220  0.1097
 -0.0237  0.1562 -0.0220  0.7301  0.0241
 -0.1357  0.0335  0.1097  0.0241  0.6431
spin component  2
  0.5999 -0.0388  0.1269 -0.0232 -0.1367
 -0.0388  0.4697 -0.0014  0.1565  0.0330
  0.1269 -0.0014  0.6994 -0.0223  0.1108
 -0.0232  0.1565 -0.0223  0.7307  0.0232
 -0.1367  0.0330  0.1108  0.0232  0.6459
```

The traces are 3.1406 + 3.1456 = 6.2862.

Self-consistent, with LDAUU = -0.1 and LDAUJ = -0.1:

```
DAV:  13    -0.892641251844E+03    0.67783E-05   -0.76410E-06 39864   0.810E-03    0.115E-02
DAV:  14    -0.892641252014E+03   -0.17022E-06   -0.57229E-07 21232   0.505E-03
   1 F= -.89264125E+03 E0= -.89261045E+03  d E =-.616068E-01  mag=    -0.0100

spin component  1
  0.5964 -0.0395  0.1272 -0.0245 -0.1353
 -0.0395  0.4669 -0.0015  0.1565  0.0336
  0.1272 -0.0015  0.6954 -0.0225  0.1094
 -0.0245  0.1565 -0.0225  0.7275  0.0248
 -0.1353  0.0336  0.1094  0.0248  0.6396
spin component  2
  0.5969 -0.0392  0.1270 -0.0240 -0.1362
 -0.0392  0.4670 -0.0016  0.1567  0.0332
  0.1270 -0.0016  0.6963 -0.0227  0.1105
 -0.0240  0.1567 -0.0227  0.7281  0.0239
 -0.1362  0.0332  0.1105  0.0239  0.6423
```

The traces are 3.1258 + 3.1306 = 6.2564.

With the density held, and LDAUU = 0.1 and LDAUJ = -0.1:

```
DAV:   5    -0.893271563721E+03   -0.90258E-07   -0.90275E-07 20088   0.587E-03
DAV:   6    -0.893271563780E+03   -0.59008E-07   -0.58892E-07 20064   0.453E-03
   1 F= -.89327156E+03 E0= -.89324091E+03  d E =-.613135E-01  mag=    -0.0118

 total charge
# of ion       s       p       d       f       tot
    1        3.523   6.116   6.210   0.058  15.907
   36        3.468   6.093   6.273   0.039  15.873
   37        3.546   6.119   6.231   0.060  15.955
   38        3.468   6.093   6.273   0.039  15.873
   39        3.546   6.119   6.230   0.060  15.955
   40        3.523   6.116   6.213   0.058  15.910

 magnetization (x)
# of ion       s       p       d       f       tot
    1       -0.001   0.000   0.081   0.000   0.080
   36       -0.000  -0.000   0.000   0.000  -0.000
   37       -0.000   0.000   0.003   0.000   0.003
   38       -0.000  -0.000  -0.001  -0.000  -0.001
   39       -0.000  -0.000   0.001  -0.000   0.001
   40       -0.000  -0.000   0.002   0.000   0.002
```

With the density held, and LDAUU = -0.1 and LDAUJ = 0.1:

```
DAV:   5    -0.893272307248E+03   -0.92026E-07   -0.91912E-07 20104   0.591E-03
DAV:   6    -0.893272307308E+03   -0.60529E-07   -0.59967E-07 20064   0.460E-03
   1 F= -.89327231E+03 E0= -.89324176E+03  d E =-.610859E-01  mag=    -0.0118

 total charge
# of ion       s       p       d       f       tot
    1        3.523   6.116   6.210   0.058  15.907
   36        3.468   6.093   6.273   0.039  15.874
   37        3.546   6.119   6.231   0.060  15.956
   38        3.468   6.093   6.273   0.039  15.873
   39        3.546   6.119   6.230   0.060  15.954
   40        3.523   6.116   6.213   0.058  15.910

 magnetization (x)
# of ion       s       p       d       f       tot
    1       -0.001  -0.000  -0.088  -0.000  -0.089
   36       -0.001  -0.000  -0.007  -0.000  -0.007
   37       -0.001  -0.000  -0.009  -0.000  -0.010
   38        0.000   0.000   0.003   0.000   0.003
   39       -0.000  -0.000   0.001  -0.000   0.001
   40       -0.000  -0.000  -0.001  -0.000  -0.001
```

Self-consistent, with LDAUU = 0.1 and LDAUJ = -0.1:

```
DAV:  27    -0.893287616928E+03   -0.96780E-06   -0.41250E-06 24368   0.615E-03    0.720E-03
DAV:  28    -0.893287617002E+03   -0.73494E-07   -0.48063E-06 26128   0.664E-03
   1 F= -.89328762E+03 E0= -.89326620E+03  d E =-.428400E-01  mag=     0.9594

spin component  1
  0.6200 -0.0316  0.1289 -0.0100 -0.1525
 -0.0316  0.4786 -0.0008  0.1607  0.0263
  0.1289 -0.0008  0.7234 -0.0203  0.1257
 -0.0100  0.1607 -0.0203  0.7501  0.0074
 -0.1525  0.0263  0.1257  0.0074  0.6932
spin component  2
  0.5784 -0.0472  0.1258 -0.0379 -0.1182
 -0.0472  0.4611 -0.0016  0.1517  0.0407
  0.1258 -0.0016  0.6655 -0.0226  0.0871
 -0.0379  0.1517 -0.0226  0.7079  0.0422
 -0.1182  0.0407  0.0871  0.0422  0.5880
```

The traces are 3.2653 + 3.0009 = 6.2662.

Self-consistent, with LDAUU = -0.1 and LDAUJ = 0.1:

```
DAV:  24    -0.893287618029E+03   -0.12449E-05   -0.42047E-06 23136   0.816E-03    0.293E-03
DAV:  25    -0.893287618143E+03   -0.11412E-06   -0.12332E-06 20128   0.399E-03
   1 F= -.89328762E+03 E0= -.89326619E+03  d E =-.428481E-01  mag=    -0.9613

spin component  1
  0.5784 -0.0472  0.1258 -0.0379 -0.1181
 -0.0472  0.4611 -0.0016  0.1517  0.0407
  0.1258 -0.0016  0.6655 -0.0226  0.0871
 -0.0379  0.1517 -0.0226  0.7079  0.0422
 -0.1181  0.0407  0.0871  0.0422  0.5880
spin component  2
  0.6200 -0.0316  0.1289 -0.0100 -0.1525
 -0.0316  0.4786 -0.0008  0.1607  0.0263
  0.1289 -0.0008  0.7234 -0.0203  0.1257
 -0.0100  0.1607 -0.0203  0.7501  0.0074
 -0.1525  0.0263  0.1257  0.0074  0.6932
```

The traces are 3.0009 + 3.2653 = 6.2662.

For shifts of ±0.1 eV, χ₀ = (6.284 − 6.137) / 0.2 = 0.73500 and χ = (6.2862 − 6.2564) / 0.2 = 0.14900 electrons per eV. So U = 1/χ − 1/χ₀ = 6.71 − 1.36 = 5.35 eV, which the rounding of the printed numbers leaves uncertain by 0.03.

The energy falls by Nα + χα²/2, so the last cycles' energies give the same quantities by another road: χ₀ = (2 × (-893.2676952) − (-893.8984437) − (-892.6443491)) / 0.1² = 0.74024, and χ = (2 × (-893.2676938) − (-893.8955101) − (-892.6412520)) / 0.1² = 0.13745. From these U = 5.92 eV.

For Hund's J the two spins are counted apart. With the density held they are half the sum and half the difference of the charge and the moment.

| Run | Lowering of ↑ (eV) | Of ↓ (eV) | ↑ electrons | ↓ electrons |
| --- | --- | --- | --- | --- |
| bare | 0.1 | 0.1 | 3.1400 | 3.1440 |
| bare | -0.1 | -0.1 | 3.0665 | 3.0705 |
| bare | 0.1 | -0.1 | 3.1455 | 3.0645 |
| bare | -0.1 | 0.1 | 3.0610 | 3.1490 |
| screened | 0.1 | 0.1 | 3.1406 | 3.1456 |
| screened | -0.1 | -0.1 | 3.1258 | 3.1306 |
| screened | 0.1 | -0.1 | 3.2653 | 3.0009 |
| screened | -0.1 | 0.1 | 3.0009 | 3.2653 |

Half the sum of the two kinds of shift's slopes is the answer to ↑ alone, and half their difference that to ↓ alone. With a row for each spin that answers and a column for each that is shifted, χ₀ = [[0.3950, -0.0275], [-0.0275, 0.3950]] and χ = [[0.6980, -0.6240], [-0.6235, 0.6985]]. Then f = χ⁻¹ − χ₀⁻¹ = [[4.55, 6.16], [6.15, 4.54]] eV, and J = (f↑↓ + f↓↑ − f↑↑ − f↓↓) / 4 = 0.81 eV. With no numerical error f↑↓ and f↓↑ would be equal. That formula weighs the two spins equally. Under opposite shifts they really change by a = 1.3220 and b = -1.3220 per eV, and with those weights J = −((f↑↑ − f↓↑)a + (f↑↓ − f↓↓)b) / (2(a − b)) = 0.81 eV. The latter is the one quoted, and moving the printed numbers at random by their rounding moves it by 0.003 eV.

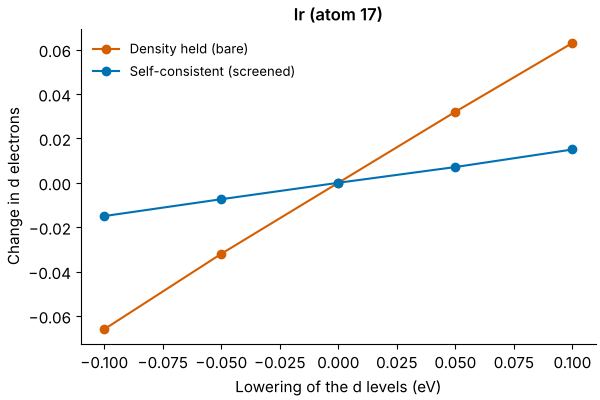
The electrons that one atom's shell gains as its levels are lowered, in the cell of 20 atoms. U is the inverse slope of the screened line less that of the bare one.

#### Results of the linear response

Ir (atom 17) has U = 5.35 eV in the cell of 40 atoms, from the counts. Its errors are 0.03 eV from the printed digits, 0.57 eV from the difference between counts and energies, 0.97 eV from halving the shift (by the energies), 0.23 eV from the change from the smaller cell, or 1.15 eV in quadrature. Its J is 0.81 ± 0.01 eV, with 0.00 from the printed digits, 0.00 from the weighting of the spins, 0.01 from the cell.

```
```

### Limits

The open shells' moments start small. That need not be the lowest spin order, so gaps in another order or on another k-mesh will differ. There is no spin–orbit coupling, and the atoms are held where r²SCAN+rVV10 put them. The runs leave out rVV10. A U belongs to the projectors on which it acts, here those of VASP's Ir_sv_GW, and doesn't carry over to another code or another PAW file. Plain r²SCAN makes this state a metal. On so few k-points a small gap may be only a spacing of levels. The linear response includes the refilling of levels. Only the atoms named were shifted. Any other kind of site may answer differently, which the errors leave out. A matched U is a fit to HSE06, and the linear response's is a curvature of r²SCAN's energy, so the two need not agree, and neither's error covers their difference. Every Ir has under 0.3 μB in HSE06, which is too little to match. The match of the gap wasn't used, since HSE06's gap is under 0.3 eV, and on this k-mesh may be only a spacing of levels. The cell's net moment with no U is -0.657 μB with the scan's k-mesh and smearing and -0.126 with the response's, so it isn't converged in those. No U is adopted for this crystal's runs in VASP. Runs in another code state their own. By convention the runs in VASP don't take a d shell's U from its linear response.

## Elastic constants of Ga2Ir3Pb3O12, polymorph F1

The elastic tensor says how hard the crystal is to deform in each way, and so whether it is mechanically stable, how stiff a polycrystal or a film of it would be, and how fast sound travels in it. It is found here by straining the cell a little, relaxing the atoms and reading the stress.

The values are for this polymorph's structure F1-1.

### The set-up

The calculations are in VASP, with the projector augmented-wave method, plane waves up to 600 eV and r²SCAN+rVV10. The cell has 20 atoms, and its k-mesh is 8×7×7, centred on Γ. Since it is treated as a metal, as this cell has no gap at rest in this functional, the levels are filled by linear tetrahedra, without Blöchl's correction and ignoring SIGMA, and the strains are twice the usual ones. Both lessen the swing of the shear constants with the mesh. There is no spin–orbit coupling. Every distorted cell keeps that mesh and the same Fourier grids, of which the finer is 120×150×150, so that the errors of the grids cancel between cells. VASP calculates one fixed geometry at a time, which is called a point, and a quasi-Newton optimiser outside it moves the atoms between points, with a first guess at the curvatures that it corrects as it goes. The atoms were given moments at the start, and these vanished in the unstrained cell. The cell's moment is 0.00 μB, and the moments within the atoms' spheres are all under 0.3 μB.

These settings move the minimum a little, so the cell was relaxed again, from where an earlier relaxation had ended, and then the atoms alone. The points' volumes were 244.08, 244.08, 244.03, 244.02, 244.02, 244.02, 244.02, 244.02, 244.02, 244.02 and 244.02 Å³. A soft crystal's stress depends strongly on where its atoms sit, so the limit on forces is 3 meV/Å, or 6 after eight points. VASP's input for the last of these points was:

```
ENCUT = 600
PREC = Normal
LASPH = True
GGA_COMPAT = False
LMAXMIX = 6
LREAL = False
ISIF = 2
ALGO = Normal
EDIFF = 1e-06
NELM = 55
NELMIN = 14
NBANDS = 117
ISMEAR = -4
SIGMA = 0.03
NGXF = 120
NGYF = 150
NGZF = 150
NGX = 36
NGY = 48
NGZ = 48
AMIX = 0.2
AMIX_MAG = 0.6
BMIX_MAG = 0.3
AMIN = 0.03
ISPIN = 2
MAGMOM = 0.0 0.0 0.0 0.0 0.0 0.0 0.0 0.0 0.0 0.0 0.0 0.0 0.0 0.0 0.0 0.0 0.101 0.0 0.0 0.0
METAGGA = R2SCAN
LUSE_VDW = True
IVDW_NL = 2
BPARAM = 11.95
CPARAM = 0.0093
```

The run was last resumed at point 2, which starts the electrons afresh. There they settled in these cycles, whose columns are the step, the energy in eV, its change, the change of the band energy, the number of evaluations, and the residuals of the orbitals and of the density:

```
DAV:   1     0.421867239835E+04    0.42187E+04   -0.10965E+05124104   0.298E+03
DAV:   2     0.588298003802E+03   -0.36304E+04   -0.34224E+04122328   0.120E+03
DAV:   3    -0.382564852061E+03   -0.97086E+03   -0.91589E+03126672   0.588E+02
DAV:   4    -0.537871445849E+03   -0.15531E+03   -0.15143E+03163140   0.298E+02
DAV:   5    -0.546777889629E+03   -0.89064E+01   -0.86639E+01169080   0.630E+01
DAV:   6    -0.547332747939E+03   -0.55486E+00   -0.53871E+00174708   0.121E+01    0.964E+01
DAV:   7    -0.443209142278E+03    0.10412E+03   -0.55076E+01148248   0.444E+01    0.718E+01
DAV:   8    -0.441738776604E+03    0.14704E+01   -0.41786E+01180228   0.302E+01    0.538E+01
DAV:   9    -0.441449376090E+03    0.28940E+00   -0.30477E+00149592   0.101E+01    0.428E+01
DAV:  10    -0.442007634597E+03   -0.55826E+00   -0.42652E+00159372   0.144E+01    0.130E+01
DAV:  11    -0.441556403686E+03    0.45123E+00   -0.11506E+01146760   0.978E+00    0.732E+00
DAV:  12    -0.441422011413E+03    0.13439E+00   -0.47098E-01157104   0.415E+00    0.550E+00
DAV:  13    -0.441293384082E+03    0.12863E+00   -0.29944E-01171408   0.369E+00    0.202E+00
DAV:  14    -0.441301872261E+03   -0.84882E-02   -0.43434E-02147480   0.118E+00    0.179E+00
DAV:  15    -0.441294646068E+03    0.72262E-02   -0.41541E-02162072   0.122E+00    0.110E+00
DAV:  16    -0.441295483458E+03   -0.83739E-03   -0.14373E-02148104   0.607E-01    0.779E-01
DAV:  17    -0.441294380618E+03    0.11028E-02   -0.42180E-03169164   0.401E-01    0.526E-01
DAV:  18    -0.441294759886E+03   -0.37927E-03   -0.37336E-03174912   0.292E-01    0.390E-01
DAV:  19    -0.441294892895E+03   -0.13301E-03   -0.16241E-03163836   0.341E-01    0.327E-01
DAV:  20    -0.441294421928E+03    0.47097E-03   -0.59363E-04146112   0.162E-01    0.415E-01
DAV:  21    -0.441295080046E+03   -0.65812E-03   -0.50983E-04139128   0.141E-01    0.495E-01
DAV:  22    -0.441292461079E+03    0.26190E-02   -0.82240E-03139080   0.498E-01    0.433E-01
DAV:  23    -0.441293760225E+03   -0.12991E-02   -0.12516E-03142980   0.166E-01    0.403E-01
DAV:  24    -0.441293779735E+03   -0.19511E-04   -0.19098E-04156444   0.756E-02    0.409E-01
DAV:  25    -0.441293803742E+03   -0.24006E-04   -0.10990E-04144828   0.621E-02    0.450E-01
DAV:  26    -0.441293545617E+03    0.25812E-03   -0.98528E-04141168   0.201E-01    0.305E-01
DAV:  27    -0.441293510471E+03    0.35147E-04   -0.22608E-04177348   0.922E-02    0.263E-01
DAV:  28    -0.441293489431E+03    0.21040E-04   -0.44268E-05148260   0.323E-02    0.238E-01
DAV:  29    -0.441293443887E+03    0.45544E-04   -0.17338E-05150240   0.226E-02    0.201E-01
DAV:  30    -0.441293434271E+03    0.96161E-05   -0.63934E-06124224   0.143E-02    0.187E-01
DAV:  31    -0.441293437008E+03   -0.27369E-05   -0.21234E-05141600   0.265E-02    0.165E-01
DAV:  32    -0.441293351033E+03    0.85975E-04   -0.88927E-05138672   0.536E-02    0.872E-02
DAV:  33    -0.441293316667E+03    0.34366E-04   -0.28769E-05132768   0.306E-02    0.580E-02
DAV:  34    -0.441293307009E+03    0.96571E-05   -0.40454E-06102588   0.116E-02    0.589E-02
DAV:  35    -0.441293315343E+03   -0.83332E-05   -0.64762E-07 75672   0.798E-03    0.663E-02
DAV:  36    -0.441293297839E+03    0.17503E-04   -0.46622E-07 75648   0.568E-03    0.520E-02
DAV:  37    -0.441293256864E+03    0.40975E-04   -0.41172E-06 98196   0.109E-02    0.199E-02
DAV:  38    -0.441293250203E+03    0.66617E-05   -0.83820E-07 75396   0.776E-03    0.143E-02
DAV:  39    -0.441293248635E+03    0.15679E-05   -0.52314E-07 75540   0.635E-03    0.136E-02
DAV:  40    -0.441293239457E+03    0.91781E-05   -0.48081E-07 75108   0.650E-03    0.609E-03
DAV:  41    -0.441293236461E+03    0.29961E-05   -0.41369E-07 75108   0.574E-03    0.438E-03
DAV:  42    -0.441293235281E+03    0.11794E-05   -0.32141E-07 73812   0.489E-03    0.360E-03
DAV:  43    -0.441293233261E+03    0.20200E-05   -0.27786E-07 70884   0.399E-03    0.247E-03
DAV:  44    -0.441293231527E+03    0.17342E-05   -0.22175E-07 68100   0.393E-03    0.176E-03
DAV:  45    -0.441293229700E+03    0.18269E-05   -0.19352E-07 64596   0.327E-03    0.123E-03
DAV:  46    -0.441293229835E+03   -0.13488E-06   -0.16786E-07 62784   0.320E-03
```

For each point the next listing has VASP's last cycle, its energy in eV and its stress, and then the largest force. The stress is in kbar, in the order xx, yy, zz, xy, yz, zx, and is positive in compression. Below, stresses are multiplied by −0.1, to be in GPa and positive in tension, and are put in the order xx, yy, zz, yz, xz, xy.

```
point 1
DAV:  38    -0.441293244454E+03   -0.84758E-06   -0.59818E-07 66920   0.783E-03
   1 F= -.44129324E+03 E0= -.44129324E+03  d E =0.000000E+00  mag=     0.0006
  in kB      -5.36163    -4.72095    -4.97170    -0.24874    -0.11163    -0.00766
  largest force 64.3 meV/Å
point 2
DAV:  46    -0.441293229835E+03   -0.13488E-06   -0.16786E-07 62784   0.320E-03
   1 F= -.44129323E+03 E0= -.44129323E+03  d E =0.000000E+00  mag=     0.0002
  in kB      -5.34431    -4.73894    -4.98407    -0.23513    -0.10300    -0.00327
  largest force 64.6 meV/Å
point 3
DAV:  10    -0.441293536717E+03    0.55107E-06   -0.69825E-07 61776   0.102E-02
   1 F= -.44129354E+03 E0= -.44129354E+03  d E =0.000000E+00  mag=     0.0010
  in kB      -4.71255    -4.67314    -4.78089     0.01746    -0.03578     0.05796
  largest force 15.0 meV/Å
point 4
DAV:   6    -0.441293559075E+03   -0.55094E-06   -0.14618E-06 69636   0.131E-02
   1 F= -.44129356E+03 E0= -.44129356E+03  d E =0.000000E+00  mag=     0.0026
  in kB      -4.35092    -4.31813    -4.32244    -0.01706    -0.02381    -0.01645
  largest force 2.8 meV/Å
point 5
DAV:   5    -0.441293560152E+03   -0.59932E-07   -0.26178E-07 61056   0.464E-03
   1 F= -.44129356E+03 E0= -.44129356E+03  d E =0.000000E+00  mag=     0.0035
  in kB      -4.48832    -4.45836    -4.46405    -0.00518    -0.02018    -0.02106
  largest force 4.4 meV/Å
point 6
DAV:   5    -0.441293557539E+03   -0.24713E-06   -0.39846E-06 92292   0.121E-02
   1 F= -.44129356E+03 E0= -.44129356E+03  d E =0.000000E+00  mag=     0.0072
  in kB      -4.49095    -4.49442    -4.48694    -0.01296    -0.02252    -0.04013
  largest force 4.0 meV/Å
point 7
DAV:   5    -0.441293556669E+03   -0.78305E-06   -0.16811E-06 61020   0.935E-03
   1 F= -.44129356E+03 E0= -.44129356E+03  d E =0.000000E+00  mag=     0.0105
  in kB      -4.49384    -4.44821    -4.48478    -0.02143    -0.00268    -0.06555
  largest force 4.8 meV/Å
point 8
DAV:   6    -0.441293562923E+03    0.85047E-06   -0.86564E-07 61320   0.697E-03
   1 F= -.44129356E+03 E0= -.44129356E+03  d E =0.000000E+00  mag=     0.0148
  in kB      -4.49932    -4.40452    -4.46974    -0.02892    -0.00873    -0.07123
  largest force 5.8 meV/Å
point 9
DAV:  14    -0.441293558185E+03   -0.38472E-07   -0.27546E-07 61308   0.494E-03
   1 F= -.44129356E+03 E0= -.44129356E+03  d E =0.000000E+00  mag=    -0.0011
  in kB      -4.48711    -4.41275    -4.45650    -0.00805    -0.01386    -0.02334
  largest force 3.5 meV/Å
point 10
DAV:  14    -0.441293559910E+03    0.74728E-07   -0.11528E-07 61272   0.380E-03
   1 F= -.44129356E+03 E0= -.44129356E+03  d E =0.000000E+00  mag=     0.0003
  in kB      -4.48344    -4.46681    -4.47133    -0.00783    -0.01327    -0.02817
  largest force 1.6 meV/Å
point 11
DAV:  14    -0.441293559828E+03   -0.31978E-08   -0.42237E-09 61284   0.672E-04
   1 F= -.44129356E+03 E0= -.44129356E+03  d E =0.000000E+00  mag=     0.0003
  in kB      -4.48270    -4.46193    -4.46814    -0.00978    -0.01384    -0.02794
  largest force 1.6 meV/Å
```

The last point's cell, and its atoms' positions in Å and forces in eV/Å, follow. The atoms are in the order 12 O, 2 Ga, 3 Ir and 3 Pb.

```
  volume of cell :      244.02
      direct lattice vectors                 reciprocal lattice vectors
     5.620958815 -0.001923193 -0.000314724     0.177924142  0.047326498  0.042113526
    -1.861199391  6.998733343 -0.001738944     0.000053746  0.142918799  0.086564903
    -0.469005105 -3.757827972  6.204471457     0.000009040  0.000042457  0.161200481

 POSITION                                       TOTAL-FORCE (eV/Angst)
 -----------------------------------------------------------------------------------
      3.39508      2.31065      3.50885        -0.000171      0.000025      0.000369
     -1.17077      4.98774      2.33936         0.000057      0.000240     -0.000099
     -0.17095      0.65992      2.65971        -0.000068     -0.000050      0.000248
      1.70360      5.63552      1.34516         0.000156     -0.000103     -0.000363
     -0.59102     -0.53280      5.44821        -0.000323      0.000536     -0.000324
     -1.38331      2.15769      6.02756         0.000187     -0.000276      0.000368
      0.77707      1.70952      4.79909         0.000356     -0.000137      0.000083
      0.86340      3.17397      2.28223        -0.000112      0.000100      0.000019
      4.57570      0.60610      0.04343         0.000276     -0.000160     -0.000080
      1.58654     -2.55366      4.75320         0.000172      0.000078     -0.000153
      2.65214     -0.09118      3.82570        -0.000072      0.000042     -0.000257
      2.24768      1.27400      1.20266        -0.000513     -0.000173     -0.000346
     -1.15587      0.98068      4.44668        -0.000172      0.000386     -0.000145
      5.42807     -0.69936      1.28660        -0.000038      0.000099     -0.000137
      0.75142      4.99660      3.08321        -0.000816      0.000361     -0.000570
      1.66627      1.48057      3.03459         0.000026     -0.000875      0.001384
      0.40203      3.13040      6.15559         0.000334     -0.000844      0.000348
      4.49408      2.54797      1.42153         0.000020      0.000495      0.000241
      4.96857     -2.48699      4.19143        -0.000059     -0.000782     -0.000782
      1.50524     -0.21197      6.05452         0.000759      0.001037      0.000195
 -----------------------------------------------------------------------------------
    total drift:                                0.000547     -0.001430     -0.002727
```

This is the unstrained structure of polymorph F1. Reduced by its symmetry, with the conventional cell in Å and degrees and one atom of each site, it is:

```
P1; a 5.621, b 7.242, c 7.269, α 118.9, β 93.7, γ 104.9
Ga 0.028 0.525 0.717
Ga 0.987 0.012 0.207
Ir 0.500 0.981 0.497
Ir 0.494 0.474 0.489
Ir 0.479 0.980 0.992
Pb 0.980 0.487 0.229
Pb 0.943 0.008 0.676
Pb 0.513 0.494 0.976
O 0.861 0.634 0.566
O 0.126 0.915 0.377
O 0.113 0.325 0.429
O 0.626 0.922 0.217
O 0.099 0.395 0.878
O 0.110 0.830 0.972
O 0.421 0.660 0.774
O 0.400 0.651 0.368
O 0.845 0.091 0.007
O 0.362 0.047 0.766
O 0.629 0.318 0.617
O 0.511 0.286 0.194
Ga has 5 or 6 O at 1.89–2.19 Å; Ir has 5 or 6 O at 1.93–2.08 Å; Pb has 4 to 7 O at 2.21–2.61 Å; Ir–Pb contacts of 2.65 Å.
```

Tensors and directions refer to the frame that has x along a and y in the plane of a and b. In it the conventional cell's vectors, in Å, are:

```
a = 5.6210 -0.0019 -0.0003
b = -1.8612 6.9987 -0.0017
c = -0.4690 -3.7578 6.2045
```

### The strained cells

Hooke's law in Voigt's notation is σ = C ε, where the indices 1 to 6 stand for xx, yy, zz, yz, xz and xy, and a shear is the engineering strain, twice the tensor's entry. The symmetry of this cell leaves 21 independent constants. Each strain gives six stresses, and 6 strains fix them all. Each is taken with both signs, and half the difference of the two stresses is used, which cancels the stress at rest and the term of second order. In each run the first point has the atoms carried along by the strain, and the later ones relax them at a fixed cell. The last geometry is calculated again, from its own orbitals, since the stress settles later than the energy. The forces' change between such repeats is their noise, and can take them a little over the limit.

Strain 1 is ε₄ = 3%.

```
point 1
DAV:  35    -0.441212342472E+03    0.20518E-06   -0.35214E-07 74640   0.651E-03
   1 F= -.44121234E+03 E0= -.44121234E+03  d E =0.000000E+00  mag=     0.0050
  in kB      -1.01045    -9.91116    -1.54572    -2.61052   -35.40034     3.01476
  largest force 426.4 meV/Å
point 2
DAV:  20    -0.441238664246E+03    0.91492E-06   -0.23346E-07 61272   0.384E-03
   1 F= -.44123866E+03 E0= -.44123866E+03  d E =0.000000E+00  mag=     0.0002
  in kB      -0.71475   -10.77974    -2.06666     1.10178   -23.36807     1.14521
  largest force 39.1 meV/Å
point 3
DAV:   8    -0.441239128013E+03    0.94702E-06   -0.12428E-06 73488   0.139E-02
   1 F= -.44123913E+03 E0= -.44123913E+03  d E =0.000000E+00  mag=     0.0008
  in kB      -0.50218   -10.82414    -2.41876     1.40355   -23.70475     1.31521
  largest force 10.4 meV/Å
point 4
DAV:   5    -0.441239141537E+03    0.12434E-06   -0.44578E-06 94104   0.138E-02
   1 F= -.44123914E+03 E0= -.44123914E+03  d E =0.000000E+00  mag=     0.0024
  in kB      -0.57272   -10.82255    -2.36737     1.33704   -23.75859     1.27997
  largest force 5.8 meV/Å
point 5
DAV:  14    -0.441239111308E+03   -0.30599E-07   -0.34205E-07 61380   0.493E-03
   1 F= -.44123911E+03 E0= -.44123911E+03  d E =0.000000E+00  mag=    -0.0007
  in kB      -0.54162   -10.70123    -2.17652     1.17015   -23.84486     1.29286
  largest force 14.4 meV/Å
point 6
DAV:  14    -0.441239148520E+03    0.33302E-07   -0.69326E-08 61200   0.319E-03
   1 F= -.44123915E+03 E0= -.44123915E+03  d E =0.000000E+00  mag=     0.0004
  in kB      -0.53586   -10.75944    -2.29438     1.28825   -23.76460     1.29647
  largest force 2.7 meV/Å
point 7
DAV:  14    -0.441239148495E+03    0.10421E-06   -0.63287E-08 61284   0.550E-03
   1 F= -.44123915E+03 E0= -.44123915E+03  d E =0.000000E+00  mag=     0.0001
  in kB      -0.53088   -10.75479    -2.29045     1.28814   -23.76286     1.29762
  largest force 2.9 meV/Å
```

The last point's cell, positions and forces are:

```
  volume of cell :      243.96
      direct lattice vectors                 reciprocal lattice vectors
     5.620958800 -0.001927900 -0.000343500     0.177924141  0.046705304  0.041412946
    -1.861199400  6.998707200  0.103242100     0.000053745  0.141652197  0.084440119
    -0.469005100 -3.664760900  6.148104100     0.000009038 -0.002376086  0.161236120

 POSITION                                       TOTAL-FORCE (eV/Angst)
 -----------------------------------------------------------------------------------
      3.38636      2.35595      3.53210        -0.000096      0.000536     -0.000427
     -1.16075      5.02563      2.41248        -0.000371      0.000144      0.001026
     -0.16914      0.69810      2.67452         0.000233      0.000837     -0.000865
      1.71822      5.64067      1.43556         0.001225     -0.000208      0.000419
     -0.58527     -0.45929      5.43745         0.000416     -0.001350     -0.001736
     -1.39141      2.26039      6.04644        -0.000419      0.000231     -0.000506
      0.77632      1.80319      4.82380        -0.000094      0.001298      0.000093
      0.86283      3.21864      2.32606        -0.000019      0.001253      0.000062
      4.56782      0.62654      0.06898        -0.001057      0.000742      0.000397
      1.57508     -2.47593      4.71770        -0.000603      0.000007      0.000990
      2.64497     -0.06120      3.82104         0.000228     -0.000632      0.000828
      2.23969      1.27296      1.22025         0.000077      0.000569     -0.000509
     -1.14436      1.06300      4.46903         0.000057     -0.000379     -0.000333
      5.43430     -0.66532      1.27613        -0.001473      0.000678      0.000880
      0.75100      5.03601      3.15804         0.000821     -0.001216      0.000083
      1.66263      1.51812      3.05346        -0.001159     -0.000412      0.000921
      0.39857      3.21927      6.20840         0.001187     -0.000188     -0.002590
      4.49692      2.57594      1.45163        -0.000374     -0.002623      0.000957
      4.97408     -2.43240      4.16039         0.000821      0.001714      0.000890
      1.50711     -0.12626      6.05200         0.000603     -0.001000     -0.000580
 -----------------------------------------------------------------------------------
    total drift:                               -0.021023      0.001678     -0.004047
```

Strain 1 reversed is ε₄ = −3%.

```
point 1
DAV:  40    -0.441210410699E+03    0.95781E-06   -0.46296E-07 67956   0.568E-03
   1 F= -.44121041E+03 E0= -.44121041E+03  d E =0.000000E+00  mag=    -0.0014
  in kB      -5.74236     6.48956    -3.17220     1.91796    36.53738    -2.90577
  largest force 439.4 meV/Å
point 2
DAV:  11    -0.441237704370E+03    0.97673E-06   -0.86920E-07 75888   0.111E-02
   1 F= -.44123770E+03 E0= -.44123770E+03  d E =0.000000E+00  mag=    -0.0028
  in kB      -6.69821     3.81318    -5.73306    -0.41375    23.83305    -0.84988
  largest force 44.3 meV/Å
point 3
DAV:   8    -0.441238232882E+03    0.55679E-06   -0.19124E-06 85116   0.168E-02
   1 F= -.44123823E+03 E0= -.44123823E+03  d E =0.000000E+00  mag=    -0.0058
  in kB      -6.86567     3.45065    -5.19166    -0.78395    24.15090    -1.20311
  largest force 13.0 meV/Å
point 4
DAV:   5    -0.441238258735E+03   -0.85595E-06   -0.36664E-06 92652   0.124E-02
   1 F= -.44123826E+03 E0= -.44123826E+03  d E =0.000000E+00  mag=    -0.0088
  in kB      -6.77960     3.47344    -5.29611    -0.71649    24.16879    -1.14437
  largest force 6.1 meV/Å
point 5
DAV:  19    -0.441238231977E+03   -0.34153E-06   -0.11237E-06 66084   0.781E-03
   1 F= -.44123823E+03 E0= -.44123823E+03  d E =0.000000E+00  mag=     0.0030
  in kB      -6.91862     3.35001    -5.62659    -0.61705    24.16917    -1.16273
  largest force 15.1 meV/Å
point 6
DAV:  14    -0.441238263469E+03    0.11001E-07   -0.40224E-08 61272   0.246E-03
   1 F= -.44123826E+03 E0= -.44123826E+03  d E =0.000000E+00  mag=     0.0055
  in kB      -6.85678     3.44108    -5.41364    -0.69668    24.14495    -1.16288
  largest force 2.0 meV/Å
point 7
DAV:  14    -0.441238263103E+03    0.30886E-07   -0.54579E-07 61344   0.571E-03
   1 F= -.44123826E+03 E0= -.44123826E+03  d E =0.000000E+00  mag=    -0.0009
  in kB      -6.85137     3.44533    -5.40705    -0.69717    24.14499    -1.16267
  largest force 3.6 meV/Å
```

The last point's cell, positions and forces are:

```
  volume of cell :      243.96
      direct lattice vectors                 reciprocal lattice vectors
     5.620958800 -0.001918500 -0.000285900     0.177924142  0.047968994  0.042833061
    -1.861199400  6.998759400 -0.106719900     0.000053747  0.144249729  0.088728650
    -0.469005100 -3.850895100  6.260838900     0.000009041  0.002461017  0.161237396

 POSITION                                       TOTAL-FORCE (eV/Angst)
 -----------------------------------------------------------------------------------
      3.40278      2.26440      3.48546         0.000646     -0.000629     -0.000093
     -1.17995      4.95039      2.26622        -0.000073     -0.000126     -0.000883
     -0.17385      0.62325      2.64569        -0.000312     -0.000043      0.000346
      1.69148      5.63129      1.25472        -0.000618      0.000320     -0.000344
     -0.59687     -0.60553      5.46023        -0.000184      0.001251      0.000218
     -1.37595      2.05809      6.00790        -0.000345     -0.000171      0.000376
      0.77746      1.61360      4.77465         0.000231     -0.000387     -0.000757
      0.86292      3.12764      2.23964         0.000559     -0.001126      0.001385
      4.58237      0.58876      0.01816         0.000037     -0.000363     -0.000562
      1.59884     -2.63293      4.78741         0.000590     -0.000181     -0.000125
      2.65961     -0.12303      3.82796         0.000206      0.000123     -0.000503
      2.25512      1.27548      1.18436         0.000283     -0.000576      0.001277
     -1.16902      0.89986      4.42555        -0.000153     -0.000262      0.000383
      5.42355     -0.73172      1.29800         0.001194     -0.000663     -0.000734
      0.75261      4.95623      3.00820         0.000760     -0.000828      0.001180
      1.66893      1.44170      3.01572        -0.000240      0.003193     -0.001226
      0.40642      3.04104      6.10251        -0.000011      0.001423     -0.000646
      4.49146      2.52022      1.39202        -0.002106      0.002783      0.000855
      4.96285     -2.54334      4.22271        -0.000704     -0.003033     -0.000617
      1.50420     -0.29868      6.05607         0.000239     -0.000707      0.000470
 -----------------------------------------------------------------------------------
    total drift:                               -0.008105      0.027818     -0.003769
```

Strain 2 is ε₅ = 3%.

```
point 1
DAV:  40    -0.441213281881E+03   -0.66324E-07   -0.11477E-07 74976   0.296E-03
   1 F= -.44121328E+03 E0= -.44121328E+03  d E =0.000000E+00  mag=     0.0000
  in kB      -9.72882    -5.72450     7.02289     0.99523     2.70713   -35.23306
  largest force 315.4 meV/Å
point 2
DAV:  10    -0.441234984154E+03    0.58761E-06   -0.45033E-06113100   0.160E-02
   1 F= -.44123498E+03 E0= -.44123498E+03  d E =0.000000E+00  mag=     0.0001
  in kB      -3.57352    -2.13518     2.13072     2.72884     1.19178   -25.46658
  largest force 35.7 meV/Å
point 3
DAV:   7    -0.441235199685E+03    0.88019E-06   -0.11665E-06 73164   0.864E-03
   1 F= -.44123520E+03 E0= -.44123520E+03  d E =0.000000E+00  mag=     0.0005
  in kB      -3.75294    -1.92983     2.42484     2.57290     1.40783   -25.53782
  largest force 6.5 meV/Å
point 4
DAV:   5    -0.441235208401E+03    0.16848E-06   -0.43073E-06 97776   0.152E-02
   1 F= -.44123521E+03 E0= -.44123521E+03  d E =0.000000E+00  mag=     0.0017
  in kB      -3.70331    -1.92753     2.44286     2.61242     1.39578   -25.44699
  largest force 5.8 meV/Å
point 5
DAV:  14    -0.441235156550E+03   -0.33036E-07   -0.30163E-07 61284   0.492E-03
   1 F= -.44123516E+03 E0= -.44123516E+03  d E =0.000000E+00  mag=    -0.0004
  in kB      -3.50183    -1.87770     2.49048     2.69397     1.35665   -25.23479
  largest force 13.0 meV/Å
point 6
DAV:  14    -0.441235207226E+03   -0.13339E-06   -0.20093E-07 61344   0.397E-03
   1 F= -.44123521E+03 E0= -.44123521E+03  d E =0.000000E+00  mag=    -0.0003
  in kB      -3.62237    -1.92544     2.44054     2.63232     1.36853   -25.38857
  largest force 1.8 meV/Å
point 7
DAV:  14    -0.441235207097E+03   -0.45839E-09   -0.64534E-09 61452   0.669E-04
   1 F= -.44123521E+03 E0= -.44123521E+03  d E =0.000000E+00  mag=     0.0002
  in kB      -3.60563    -1.90380     2.45925     2.63129     1.36727   -25.38896
  largest force 2.4 meV/Å
```

The last point's cell, positions and forces are:

```
  volume of cell :      243.96
      direct lattice vectors                 reciprocal lattice vectors
     5.620954100 -0.001923200  0.083999700     0.177332338  0.047326498  0.039453540
    -1.861225500  6.998733300 -0.029656900    -0.001245008  0.142918799  0.086583578
    -0.375938000 -3.757828000  6.197436400    -0.002409510  0.000042456  0.161236623

 POSITION                                       TOTAL-FORCE (eV/Angst)
 -----------------------------------------------------------------------------------
      3.43208      2.30461      3.58114        -0.000256     -0.000386     -0.000540
     -1.12486      5.00474      2.33653         0.000092     -0.000276     -0.000308
     -0.12588      0.67408      2.65086        -0.000166      0.000252      0.000290
      1.73117      5.63665      1.35946        -0.000448      0.000620     -0.000100
     -0.51716     -0.53305      5.41513        -0.000019      0.000003     -0.000125
     -1.28291      2.15065      6.01478        -0.000284     -0.000240     -0.000659
      0.85012      1.69823      4.81849         0.000479      0.000007      0.000449
      0.89818      3.16966      2.30429        -0.000384     -0.000792      0.000067
      4.58525      0.60377      0.11155        -0.000619     -0.000261      0.000228
      1.64577     -2.56521      4.78727         0.000412      0.000403     -0.000073
      2.70449     -0.09356      3.84942        -0.000140      0.000080      0.000316
      2.27840      1.28216      1.23140         0.000165     -0.000934      0.000744
     -1.08671      0.99014      4.43017         0.000604      0.000694      0.000481
      5.44213     -0.69822      1.37759        -0.000275     -0.000158     -0.000123
      0.79760      4.99397      3.09491        -0.000266     -0.000166     -0.001298
      1.71492      1.47985      3.05903        -0.000135      0.001039     -0.000706
      0.50144      3.12842      6.16165         0.000739     -0.000151     -0.000452
      4.52142      2.56360      1.49038        -0.000758     -0.000511     -0.000238
      5.00716     -2.48198      4.26494         0.001617     -0.001352      0.001093
      1.59100     -0.23313      6.05848        -0.000357      0.002128      0.000957
 -----------------------------------------------------------------------------------
    total drift:                                0.007778     -0.012225     -0.006776
```

Strain 2 reversed is ε₅ = −3%.

```
point 1
DAV:  45    -0.441214654921E+03    0.17655E-06   -0.28262E-07 65772   0.470E-03
   1 F= -.44121465E+03 E0= -.44121465E+03  d E =0.000000E+00  mag=    -0.0019
  in kB       4.38739    -1.56845   -12.29979    -1.03827    -3.18618    34.41605
  largest force 316.5 meV/Å
point 2
DAV:  10    -0.441235030220E+03    0.86664E-06   -0.79560E-06145332   0.237E-02
   1 F= -.44123503E+03 E0= -.44123503E+03  d E =0.000000E+00  mag=    -0.0038
  in kB      -3.57774    -5.42638    -9.83435    -2.73662    -0.96477    25.34242
  largest force 33.3 meV/Å
point 3
DAV:   7    -0.441235258109E+03    0.31570E-06   -0.45174E-06105876   0.185E-02
   1 F= -.44123526E+03 E0= -.44123526E+03  d E =0.000000E+00  mag=    -0.0071
  in kB      -3.38156    -5.53464   -10.21249    -2.57509    -1.11961    25.65142
  largest force 4.1 meV/Å
point 4
DAV:   5    -0.441235261608E+03   -0.55387E-06   -0.52634E-06 94308   0.186E-02
   1 F= -.44123526E+03 E0= -.44123526E+03  d E =0.000000E+00  mag=    -0.0109
  in kB      -3.40529    -5.50567   -10.18402    -2.59916    -1.12253    25.59682
  largest force 5.4 meV/Å
point 5
DAV:  16    -0.441235055480E+03    0.85230E-06   -0.52081E-06 89100   0.136E-02
   1 F= -.44123506E+03 E0= -.44123506E+03  d E =0.000000E+00  mag=     0.0010
  in kB      -3.96613    -5.69989   -10.51820    -2.82833    -1.11450    25.24481
  largest force 28.3 meV/Å
point 6
DAV:  14    -0.441235263298E+03   -0.10761E-07   -0.66640E-08 60972   0.224E-03
   1 F= -.44123526E+03 E0= -.44123526E+03  d E =0.000000E+00  mag=     0.0020
  in kB      -3.49923    -5.54168   -10.22902    -2.63278    -1.11455    25.53553
  largest force 3.4 meV/Å
point 7
DAV:  14    -0.441235262071E+03   -0.96345E-07   -0.17251E-07 61104   0.417E-03
   1 F= -.44123526E+03 E0= -.44123526E+03  d E =0.000000E+00  mag=     0.0015
  in kB      -3.55830    -5.56949   -10.21478    -2.65449    -1.08636    25.47425
  largest force 4.6 meV/Å
point 8
DAV:  14    -0.441235267661E+03   -0.36423E-07   -0.39841E-08 61320   0.215E-03
   1 F= -.44123527E+03 E0= -.44123527E+03  d E =0.000000E+00  mag=    -0.0004
  in kB      -3.51172    -5.55688   -10.20373    -2.63839    -1.09720    25.51488
  largest force 2.3 meV/Å
point 9
DAV:  14    -0.441235267571E+03   -0.27539E-08   -0.30620E-09 61284   0.543E-04
   1 F= -.44123527E+03 E0= -.44123527E+03  d E =0.000000E+00  mag=     0.0006
  in kB      -3.50947    -5.55563   -10.20066    -2.63763    -1.09687    25.51403
  largest force 2.6 meV/Å
```

The last point's cell, positions and forces are:

```
  volume of cell :      243.96
      direct lattice vectors                 reciprocal lattice vectors
     5.620963500 -0.001923200 -0.084629100     0.178596030  0.047326498  0.044792467
    -1.861173300  6.998733300  0.026179100     0.001352524  0.142918799  0.086585190
    -0.562072200 -3.757828000  6.211506600     0.002427594  0.000042456  0.161236893

 POSITION                                       TOTAL-FORCE (eV/Angst)
 -----------------------------------------------------------------------------------
      3.35858      2.31645      3.43704        -0.000441      0.000126      0.001025
     -1.21709      4.97061      2.34294         0.000803      0.000026      0.000345
     -0.21532      0.64589      2.66904         0.000145     -0.000260     -0.000815
      1.67610      5.63294      1.33072        -0.000221     -0.000413      0.000626
     -0.66697     -0.53239      5.47755         0.001224     -0.001474      0.000103
     -1.48311      2.16459      6.04178        -0.000438      0.000268     -0.000732
      0.70540      1.71992      4.78137        -0.001610      0.000312     -0.001097
      0.82902      3.17834      2.26164         0.000556      0.001072      0.001244
      4.56722      0.60878     -0.02430        -0.000683      0.000334     -0.001435
      1.52909     -2.54207      4.72005        -0.000154     -0.000341     -0.000498
      2.59913     -0.08992      3.79895        -0.000272     -0.000162     -0.000058
      2.21632      1.26619      1.17248         0.000094      0.000743     -0.000380
     -1.22618      0.97282      4.46418         0.000909     -0.000200     -0.000572
      5.41533     -0.69852      1.19713         0.000060      0.000474      0.000547
      0.70503      4.99869      3.07136        -0.002308     -0.000749      0.000989
      1.61805      1.48097      3.01002         0.000941     -0.000468      0.000830
      0.30351      3.13167      6.14979         0.001385      0.000883     -0.000226
      4.46649      2.53272      1.35307        -0.000172      0.000659      0.000234
      4.92858     -2.49158      4.11595        -0.000233     -0.000439      0.000548
      1.41715     -0.19072      6.05037         0.000416     -0.000392     -0.000678
 -----------------------------------------------------------------------------------
    total drift:                               -0.000894      0.009979      0.005753
```

Strain 3 is ε₆ = 3%.

```
point 1
DAV:  31    -0.441232383106E+03   -0.80829E-06   -0.76661E-07 75648   0.820E-03
   1 F= -.44123238E+03 E0= -.44123238E+03  d E =0.000000E+00  mag=     0.7743
  in kB      -8.08920     4.12385     0.97942   -29.95849    -1.47008     1.70839
  largest force 425.8 meV/Å
point 2
DAV:  13    -0.441259887602E+03    0.99935E-06   -0.73424E-07 72756   0.842E-03
   1 F= -.44125989E+03 E0= -.44125989E+03  d E =0.000000E+00  mag=     0.8124
  in kB       8.14131     1.95796    -3.03094   -16.34513     2.68350     3.55997
  largest force 79.6 meV/Å
point 3
DAV:   7    -0.441260790505E+03    0.56172E-06   -0.82742E-06114108   0.173E-02
   1 F= -.44126079E+03 E0= -.44126079E+03  d E =0.000000E+00  mag=     0.8031
  in kB       7.22465     1.60095    -2.32854   -17.36319     2.91083     3.35163
  largest force 28.3 meV/Å
point 4
DAV:   7    -0.441260720147E+03    0.13334E-06   -0.11703E-06 71832   0.126E-02
   1 F= -.44126072E+03 E0= -.44126072E+03  d E =0.000000E+00  mag=     0.7988
  in kB       7.11199     1.81180    -2.00464   -17.68086     2.64249     3.43293
  largest force 24.0 meV/Å
point 5
DAV:  14    -0.441260822240E+03   -0.10110E-07   -0.40515E-08 61356   0.189E-03
   1 F= -.44126082E+03 E0= -.44126082E+03  d E =0.000000E+00  mag=     0.8008
  in kB       7.05594     1.97713    -2.00483   -17.66248     2.60011     3.43635
  largest force 13.9 meV/Å
point 6
DAV:  14    -0.441260855791E+03    0.69704E-08   -0.21832E-08 61404   0.147E-03
   1 F= -.44126086E+03 E0= -.44126086E+03  d E =0.000000E+00  mag=     0.8018
  in kB       7.21433     1.93712    -2.05411   -17.54719     2.69507     3.43185
  largest force 9.1 meV/Å
point 7
DAV:  14    -0.441260887641E+03    0.56243E-08   -0.40060E-08 61416   0.175E-03
   1 F= -.44126089E+03 E0= -.44126089E+03  d E =0.000000E+00  mag=     0.8040
  in kB       7.23439     1.96162    -2.11368   -17.47645     2.75575     3.41277
  largest force 1.6 meV/Å
point 8
DAV:  14    -0.441260887603E+03   -0.58862E-08   -0.76042E-09 61416   0.679E-04
   1 F= -.44126089E+03 E0= -.44126089E+03  d E =0.000000E+00  mag=     0.8041
  in kB       7.23648     1.96246    -2.11505   -17.47468     2.75616     3.41317
  largest force 1.8 meV/Å
```

The last point's cell, positions and forces are:

```
  volume of cell :      243.96
      direct lattice vectors                 reciprocal lattice vectors
     5.620930000  0.082391200 -0.000314700     0.177254125  0.044667686  0.042113525
    -1.756218400  6.970815300 -0.001738900    -0.002090507  0.142950157  0.086564903
    -0.525372500 -3.764863100  6.204471500     0.000008405  0.000042330  0.161200479

 POSITION                                       TOTAL-FORCE (eV/Angst)
 -----------------------------------------------------------------------------------
      3.41143      2.34599      3.51716         0.000713      0.000429      0.000720
     -1.10529      4.97154      2.34873         0.000172     -0.000282     -0.000341
     -0.14682      0.67433      2.65489        -0.000177     -0.000271      0.000107
      1.80003      5.65462      1.34871         0.000022      0.000069      0.000177
     -0.59420     -0.54266      5.43934        -0.000347      0.000288      0.000177
     -1.32345      2.15212      6.03828         0.000170      0.000316      0.000364
      0.80779      1.71291      4.79839         0.000367      0.000174      0.000011
      0.90624      3.19127      2.26842        -0.000003      0.000058      0.000247
      4.57227      0.67296      0.04191         0.000764     -0.000570     -0.000108
      1.54456     -2.52637      4.74534         0.000017     -0.000184     -0.000042
      2.64722     -0.06856      3.82586         0.000359      0.000023     -0.000031
      2.25616      1.30966      1.19802        -0.001334      0.000192     -0.000785
     -1.12309      0.98071      4.45620        -0.000415     -0.000627     -0.001634
      5.41672     -0.61084      1.28672         0.000190      0.001175     -0.000016
      0.82030      5.00540      3.07846         0.001103     -0.000587      0.000355
      1.68587      1.50004      3.03424        -0.000961     -0.000161      0.000304
      0.45439      3.13520      6.15399        -0.001038     -0.000896      0.000034
      4.52527      2.63533      1.42631         0.000459      0.000361      0.000164
      4.92661     -2.41221      4.19866         0.000034      0.000314      0.000122
      1.49910     -0.21789      6.04967        -0.000093      0.000180      0.000175
 -----------------------------------------------------------------------------------
    total drift:                               -0.019890     -0.013659      0.000267
```

Strain 3 reversed is ε₆ = −3%.

```
point 1
DAV:  28    -0.441220867627E+03    0.39581E-08   -0.43008E-07 75648   0.554E-03
   1 F= -.44122087E+03 E0= -.44122087E+03  d E =0.000000E+00  mag=     0.0433
  in kB       5.29576   -10.30020    -8.70929    31.96262     2.25221    -0.60482
  largest force 474.8 meV/Å
point 2
DAV:  12    -0.441249257033E+03    0.87600E-06   -0.74648E-06120492   0.143E-02
   1 F= -.44124926E+03 E0= -.44124926E+03  d E =0.000000E+00  mag=     0.0676
  in kB     -12.34161    -9.15138    -6.06474    19.35052    -0.41389    -2.42835
  largest force 52.1 meV/Å
point 3
DAV:  11    -0.441249579390E+03   -0.42732E-06   -0.66801E-06121920   0.108E-02
   1 F= -.44124958E+03 E0= -.44124958E+03  d E =0.000000E+00  mag=     0.0674
  in kB     -12.97609    -9.60333    -6.75206    19.41290    -0.63980    -2.39713
  largest force 8.5 meV/Å
point 4
DAV:   6    -0.441249591833E+03    0.55966E-06   -0.21632E-06 72828   0.944E-03
   1 F= -.44124959E+03 E0= -.44124959E+03  d E =0.000000E+00  mag=     0.0800
  in kB     -12.94473    -9.63780    -6.73697    19.41331    -0.61524    -2.39052
  largest force 2.2 meV/Å
point 5
DAV:  18    -0.441249556602E+03    0.66088E-07   -0.15349E-06 63300   0.107E-02
   1 F= -.44124956E+03 E0= -.44124956E+03  d E =0.000000E+00  mag=     0.0072
  in kB     -12.96622    -9.64156    -6.73596    19.40186    -0.62195    -2.39398
  largest force 2.0 meV/Å
```

The last point's cell, positions and forces are:

```
  volume of cell :      243.96
      direct lattice vectors                 reciprocal lattice vectors
     5.620987600 -0.086237600 -0.000314700     0.178674243  0.050006612  0.042113526
    -1.966180400  7.026651300 -0.001738900     0.002198023  0.142951770  0.086564902
    -0.412637700 -3.750792900  6.204471500     0.000009679  0.000042601  0.161200479

 POSITION                                       TOTAL-FORCE (eV/Angst)
 -----------------------------------------------------------------------------------
      3.37867      2.27283      3.50319        -0.000638     -0.000728     -0.000337
     -1.23709      5.01570      2.33751         0.000266     -0.000482     -0.000559
     -0.19958      0.65335      2.66464         0.000856      0.000158     -0.000058
      1.60922      5.61139      1.33939        -0.000606      0.000452      0.000066
     -0.58879     -0.52243      5.44933        -0.000151     -0.000457      0.000630
     -1.43909      2.15854      6.01994         0.000004      0.000879     -0.000415
      0.75235      1.70423      4.80201         0.000529      0.001796     -0.000785
      0.82558      3.15746      2.29036        -0.000169     -0.001014      0.001500
      4.58478      0.54111      0.04837        -0.000069     -0.000437     -0.000357
      1.63267     -2.58256      4.76123         0.000163     -0.000430      0.000935
      2.64777     -0.11981      3.82359        -0.000802      0.001080     -0.000184
      2.22959      1.23161      1.20474         0.000877     -0.001157      0.001279
     -1.18805      0.98512      4.43803        -0.000008     -0.000397     -0.000312
      5.44280     -0.78085      1.28653        -0.000557     -0.000746     -0.000595
      0.68351      4.98687      3.08841        -0.000479      0.000081     -0.001015
      1.64310      1.45853      3.03626         0.000517     -0.000028     -0.001926
      0.35361      3.12069      6.15685        -0.000209      0.000775      0.000987
      4.45959      2.47396      1.41413         0.000286     -0.000346      0.000317
      5.00959     -2.56381      4.18527         0.000095      0.000409      0.000120
      1.50861     -0.21475      6.05953         0.000096      0.000591      0.000707
 -----------------------------------------------------------------------------------
    total drift:                               -0.007870      0.010112     -0.007447
```

Strain 4 is ε₁ = 2%.

```
point 1
DAV:  33    -0.441187208356E+03    0.99362E-06   -0.15255E-06 75984   0.953E-03
   1 F= -.44118721E+03 E0= -.44118721E+03  d E =0.000000E+00  mag=    -0.0001
  in kB     -73.16509   -26.07031   -28.22486    -3.63746     1.51184    -3.78871
  largest force 525.3 meV/Å
point 2
DAV:  12    -0.441224051036E+03    0.64944E-06   -0.17464E-06 75852   0.112E-02
   1 F= -.44122405E+03 E0= -.44122405E+03  d E =0.000000E+00  mag=     0.0087
  in kB     -48.39463   -22.48030   -28.39448     6.91921     2.07268     0.42349
  largest force 67.1 meV/Å
point 3
DAV:  11    -0.441224610859E+03    0.56721E-06   -0.19790E-06 67800   0.105E-02
   1 F= -.44122461E+03 E0= -.44122461E+03  d E =0.000000E+00  mag=    -0.0003
  in kB     -49.30459   -21.93126   -27.43196     6.42066     2.21242     0.16670
  largest force 12.0 meV/Å
point 4
DAV:   6    -0.441224635132E+03   -0.27756E-06   -0.58981E-06112632   0.174E-02
   1 F= -.44122464E+03 E0= -.44122464E+03  d E =0.000000E+00  mag=    -0.0013
  in kB     -49.25054   -22.06904   -27.58414     6.50411     2.24341     0.29054
  largest force 5.6 meV/Å
point 5
DAV:  14    -0.441224591666E+03    0.61591E-08   -0.32921E-07 61368   0.552E-03
   1 F= -.44122459E+03 E0= -.44122459E+03  d E =0.000000E+00  mag=     0.0004
  in kB     -48.85179   -21.90414   -27.38097     6.66253     2.27496     0.43200
  largest force 11.1 meV/Å
point 6
DAV:  14    -0.441224637475E+03    0.89069E-07   -0.19103E-07 61368   0.689E-03
   1 F= -.44122464E+03 E0= -.44122464E+03  d E =0.000000E+00  mag=     0.0001
  in kB     -48.98197   -21.92803   -27.44785     6.61841     2.28096     0.35438
  largest force 3.9 meV/Å
point 7
DAV:  14    -0.441224637708E+03    0.31971E-07   -0.28242E-08 61032   0.181E-03
   1 F= -.44122464E+03 E0= -.44122464E+03  d E =0.000000E+00  mag=    -0.0001
  in kB     -48.98749   -21.93824   -27.41343     6.61095     2.28768     0.36358
  largest force 5.4 meV/Å
point 8
DAV:  14    -0.441224640733E+03   -0.12151E-08   -0.19752E-08 60972   0.183E-03
   1 F= -.44122464E+03 E0= -.44122464E+03  d E =0.000000E+00  mag=     0.0001
  in kB     -49.01611   -21.92856   -27.40303     6.59772     2.28857     0.34113
  largest force 3.1 meV/Å
point 9
DAV:  14    -0.441224643524E+03   -0.12151E-08   -0.23259E-08 60924   0.158E-03
   1 F= -.44122464E+03 E0= -.44122464E+03  d E =0.000000E+00  mag=     0.0000
  in kB     -49.06418   -21.91501   -27.41692     6.59178     2.29821     0.31085
  largest force 1.1 meV/Å
point 10
DAV:  14    -0.441224643428E+03    0.14152E-07   -0.57462E-09 60696   0.981E-04
   1 F= -.44122464E+03 E0= -.44122464E+03  d E =0.000000E+00  mag=    -0.0000
  in kB     -49.04479   -21.89552   -27.39888     6.59205     2.29880     0.31175
  largest force 1.1 meV/Å
```

The last point's cell, positions and forces are:

```
  volume of cell :      248.90
      direct lattice vectors                 reciprocal lattice vectors
     5.733378000 -0.001923200 -0.000314700     0.174435433  0.047326498  0.042113526
    -1.898423400  6.998733300 -0.001738900     0.000052692  0.142918799  0.086564903
    -0.478385200 -3.757828000  6.204471500     0.000008862  0.000042456  0.161200479

 POSITION                                       TOTAL-FORCE (eV/Angst)
 -----------------------------------------------------------------------------------
      3.44487      2.28845      3.51955        -0.000280     -0.000121     -0.000345
     -1.19054      4.99622      2.35211         0.000749     -0.000009     -0.000002
     -0.15730      0.67713      2.64943        -0.000023     -0.000373      0.000092
      1.74723      5.64148      1.35439         0.000025     -0.000084      0.000016
     -0.60665     -0.52841      5.43200        -0.000106      0.000184      0.000440
     -1.38294      2.18896      6.04199        -0.000137      0.000061     -0.000710
      0.78013      1.71015      4.79300         0.000069     -0.000289      0.000060
      0.87580      3.16873      2.28022        -0.000035     -0.000158     -0.000118
      4.65458      0.58523      0.03287        -0.000458     -0.000032      0.000249
      1.62349     -2.56005      4.74937        -0.000144      0.000175      0.000091
      2.68343     -0.10055      3.82249         0.000173     -0.000139     -0.000144
      2.31417      1.27289      1.21028         0.000502     -0.000021     -0.000080
     -1.16219      1.00609      4.45845        -0.000641     -0.000878     -0.000370
      5.53840     -0.69759      1.28394         0.000560     -0.000354      0.000448
      0.75532      4.99498      3.08248         0.000158      0.000147      0.000586
      1.69886      1.47509      3.03448        -0.000110      0.000764     -0.000006
      0.42320      3.13309      6.15858         0.000360      0.000568      0.000113
      4.58924      2.54673      1.42903        -0.000264      0.000229     -0.000403
      5.05561     -2.48962      4.17932        -0.000490      0.000245     -0.000275
      1.51117     -0.23363      6.04531         0.000093      0.000083      0.000356
 -----------------------------------------------------------------------------------
    total drift:                               -0.007074     -0.001276      0.009011
```

Strain 4 reversed is ε₁ = −2%.

```
point 1
DAV:  27    -0.441171736950E+03    0.43592E-06   -0.65377E-07 75192   0.723E-03
   1 F= -.44117174E+03 E0= -.44117174E+03  d E =0.000000E+00  mag=     0.1048
  in kB      76.87108    20.08014    22.75291     6.52604    -1.52877     5.73962
  largest force 655.8 meV/Å
point 2
DAV:  16    -0.441216031254E+03   -0.75337E-06   -0.38933E-07 63696   0.562E-03
   1 F= -.44121603E+03 E0= -.44121603E+03  d E =0.000000E+00  mag=     0.2619
  in kB      47.24867    16.92972    22.97132    -5.45103    -2.05887     0.19467
  largest force 70.6 meV/Å
point 3
DAV:  33    -0.441216332638E+03   -0.93879E-06   -0.13396E-06 63036   0.710E-03
   1 F= -.44121633E+03 E0= -.44121633E+03  d E =0.000000E+00  mag=    -0.0001
  in kB      46.23303    16.64442    22.74589    -6.09029    -2.17946     0.34934
  largest force 8.5 meV/Å
point 4
DAV:   6    -0.441216356127E+03    0.12968E-06   -0.40198E-06 96840   0.144E-02
   1 F= -.44121636E+03 E0= -.44121636E+03  d E =0.000000E+00  mag=    -0.0006
  in kB      45.99050    16.50879    22.65433    -6.07712    -2.22447     0.26390
  largest force 3.0 meV/Å
point 5
DAV:  14    -0.441216347979E+03   -0.14588E-08   -0.21116E-08 61224   0.140E-03
   1 F= -.44121635E+03 E0= -.44121635E+03  d E =0.000000E+00  mag=    -0.0009
  in kB      45.93844    16.52523    22.66833    -6.07874    -2.20000     0.18713
  largest force 5.7 meV/Å
point 6
DAV:  14    -0.441216355879E+03    0.81855E-08   -0.20793E-08 60972   0.192E-03
   1 F= -.44121636E+03 E0= -.44121636E+03  d E =0.000000E+00  mag=    -0.0014
  in kB      46.00163    16.55637    22.69732    -6.07988    -2.19922     0.22338
  largest force 1.3 meV/Å
point 7
DAV:  14    -0.441216355871E+03   -0.25757E-08   -0.53474E-09 60048   0.517E-04
   1 F= -.44121636E+03 E0= -.44121636E+03  d E =0.000000E+00  mag=    -0.0020
  in kB      46.00049    16.55473    22.69628    -6.07949    -2.19924     0.22355
  largest force 1.9 meV/Å
```

The last point's cell, positions and forces are:

```
  volume of cell :      239.14
      direct lattice vectors                 reciprocal lattice vectors
     5.508539600 -0.001923200 -0.000314700     0.181555248  0.047326498  0.042113526
    -1.823975400  6.998733300 -0.001738900     0.000054843  0.142918799  0.086564903
    -0.459625000 -3.757828000  6.204471500     0.000009224  0.000042456  0.161200479

 POSITION                                       TOTAL-FORCE (eV/Angst)
 -----------------------------------------------------------------------------------
      3.34859      2.32990      3.50151        -0.000151      0.000209     -0.000008
     -1.15623      4.97300      2.32413         0.000587      0.001778      0.000299
     -0.18268      0.64144      2.66931        -0.000373      0.000607     -0.000431
      1.65751      5.62945      1.33553         0.000197     -0.000200      0.000031
     -0.57868     -0.53542      5.46192         0.000110     -0.000543     -0.001642
     -1.38170      2.12909      6.01592         0.000033     -0.000134      0.000493
      0.77351      1.70975      4.80486        -0.000048      0.000006      0.000010
      0.85542      3.18017      2.28254         0.000178      0.000010     -0.000080
      4.50016      0.62584      0.05499         0.000164     -0.000283     -0.000396
      1.55431     -2.54694      4.75717        -0.000101     -0.000146      0.000143
      2.60632     -0.08776      3.82605        -0.000123      0.000064      0.000213
      2.18444      1.27759      1.19479         0.000298     -0.000071      0.000173
     -1.14263      0.96444      4.44109         0.000275     -0.000031      0.000015
      5.32076     -0.69964      1.29085         0.000212     -0.000709      0.000220
      0.74286      4.99779      3.08201        -0.000123      0.000442     -0.000014
      1.63354      1.48495      3.03382         0.000457     -0.000244     -0.000090
      0.38360      3.12881      6.15331        -0.000374     -0.000406      0.000551
      4.40065      2.54919      1.41475        -0.000653      0.000143      0.000693
      4.87651     -2.48535      4.20373        -0.000159      0.000029     -0.000366
      1.49779     -0.19093      6.06103        -0.000405     -0.000520      0.000186
 -----------------------------------------------------------------------------------
    total drift:                                0.008661      0.009723      0.002197
```

Strain 5 is ε₂ = 2%.

```
point 1
DAV:  46    -0.441193566876E+03    0.59186E-06   -0.39497E-07 61488   0.562E-03
   1 F= -.44119357E+03 E0= -.44119357E+03  d E =0.000000E+00  mag=     0.0013
  in kB     -26.05547   -69.38039   -31.02656     4.23374    -4.79086    -1.14862
  largest force 286.4 meV/Å
point 2
DAV:  12    -0.441215909987E+03   -0.71072E-06   -0.81790E-07 74916   0.951E-03
   1 F= -.44121591E+03 E0= -.44121591E+03  d E =0.000000E+00  mag=     0.0036
  in kB     -22.50522   -54.51606   -25.47164     3.58279    -4.48073     0.85406
  largest force 36.3 meV/Å
point 3
DAV:  10    -0.441216257823E+03   -0.29823E-06   -0.13460E-06 67368   0.121E-02
   1 F= -.44121626E+03 E0= -.44121626E+03  d E =0.000000E+00  mag=     0.0080
  in kB     -22.11782   -54.89095   -25.89308     3.88277    -4.19489     1.04550
  largest force 11.3 meV/Å
point 4
DAV:   6    -0.441216272720E+03   -0.10310E-06   -0.30766E-06 85944   0.149E-02
   1 F= -.44121627E+03 E0= -.44121627E+03  d E =0.000000E+00  mag=     0.0131
  in kB     -22.09263   -54.96982   -25.89549     3.91371    -4.14016     1.09112
  largest force 4.2 meV/Å
point 5
DAV:  14    -0.441216274158E+03    0.14421E-06   -0.10150E-06 61476   0.887E-03
   1 F= -.44121627E+03 E0= -.44121627E+03  d E =0.000000E+00  mag=     0.0013
  in kB     -22.12768   -54.89146   -25.83708     3.90863    -4.15939     1.07681
  largest force 4.0 meV/Å
point 6
DAV:  14    -0.441216273430E+03    0.10547E-07   -0.74357E-08 61212   0.232E-03
   1 F= -.44121627E+03 E0= -.44121627E+03  d E =0.000000E+00  mag=     0.0007
  in kB     -22.10139   -54.84377   -25.80959     3.89363    -4.17247     1.06994
  largest force 3.6 meV/Å
point 7
DAV:  14    -0.441216274964E+03   -0.62901E-08   -0.30070E-08 61296   0.292E-03
   1 F= -.44121627E+03 E0= -.44121627E+03  d E =0.000000E+00  mag=     0.0007
  in kB     -22.09978   -54.85972   -25.83425     3.89839    -4.17153     1.05872
  largest force 2.1 meV/Å
point 8
DAV:  14    -0.441216275026E+03   -0.12140E-07   -0.36265E-08 61332   0.147E-03
   1 F= -.44121628E+03 E0= -.44121628E+03  d E =0.000000E+00  mag=     0.0010
  in kB     -22.11930   -54.87521   -25.85202     3.89897    -4.17596     1.05892
  largest force 3.7 meV/Å
```

The last point's cell, positions and forces are:

```
  volume of cell :      248.90
      direct lattice vectors                 reciprocal lattice vectors
     5.620958800 -0.001961700 -0.000314700     0.177924142  0.046398527  0.042113526
    -1.861199400  7.138708000 -0.001738900     0.000053747  0.140116469  0.086564904
    -0.469005100 -3.832984600  6.204471500     0.000009040  0.000041623  0.161200479

 POSITION                                       TOTAL-FORCE (eV/Angst)
 -----------------------------------------------------------------------------------
      3.39200      2.33897      3.51821         0.000323     -0.000276     -0.000226
     -1.17482      5.10108      2.34258         0.000736      0.001466      0.000390
     -0.16764      0.68009      2.65568         0.000424      0.000442     -0.000258
      1.70171      5.75836      1.34368         0.000621     -0.000076      0.000031
     -0.59657     -0.53157      5.42426         0.000016      0.000100     -0.000328
     -1.37476      2.20504      6.03530         0.000087      0.000628     -0.000930
      0.78265      1.75103      4.80528        -0.000088     -0.000650     -0.000376
      0.87281      3.24393      2.30156         0.000051     -0.000229     -0.000048
      4.57985      0.60881      0.04899        -0.000094      0.001491      0.000015
      1.59100     -2.61775      4.75170         0.000001     -0.000240     -0.000415
      2.62729     -0.10055      3.80338         0.000446      0.000329     -0.000009
      2.23632      1.28590      1.19656        -0.000585     -0.000031     -0.000701
     -1.14827      1.00810      4.45339         0.000661      0.000056     -0.000126
      5.42960     -0.70874      1.29591        -0.000185     -0.000967      0.000950
      0.74561      5.09535      3.08114        -0.001254      0.000205      0.002097
      1.66871      1.50920      3.03126        -0.001377     -0.002782     -0.000537
      0.40312      3.19488      6.15713        -0.001869      0.003182     -0.000468
      4.50421      2.57171      1.42409         0.000550     -0.001432      0.001790
      4.97444     -2.54140      4.19146         0.001416     -0.001729      0.000648
      1.49772     -0.19556      6.04772         0.000122      0.000515     -0.001497
 -----------------------------------------------------------------------------------
    total drift:                               -0.019357     -0.001611      0.008500
```

Strain 5 reversed is ε₂ = −2%.

```
point 1
DAV:  46    -0.441186436713E+03    0.18887E-05   -0.63871E-06 61464   0.248E-02
   1 F= -.44118644E+03 E0= -.44118644E+03  d E =0.000000E+00  mag=     0.6729
  in kB      21.68964    70.02374    25.94241    -4.71194     6.80967     1.92827
  largest force 360.3 meV/Å
point 2
DAV:  12    -0.441213826402E+03    0.74662E-06   -0.74092E-07 73608   0.946E-03
   1 F= -.44121383E+03 E0= -.44121383E+03  d E =0.000000E+00  mag=     0.7511
  in kB      18.45603    52.13846    18.76523    -2.92566     6.05297    -0.80567
  largest force 46.4 meV/Å
point 3
DAV:   7    -0.441214241074E+03    0.25421E-06   -0.18187E-06 82740   0.103E-02
   1 F= -.44121424E+03 E0= -.44121424E+03  d E =0.000000E+00  mag=     0.7600
  in kB      17.77767    52.23388    18.98852    -3.14222     6.12862    -1.10111
  largest force 8.1 meV/Å
point 4
DAV:   6    -0.441214242023E+03   -0.21085E-06   -0.92545E-07 62172   0.113E-02
   1 F= -.44121424E+03 E0= -.44121424E+03  d E =0.000000E+00  mag=     0.7627
  in kB      17.81148    52.35510    19.07487    -3.22306     6.09914    -1.02722
  largest force 6.3 meV/Å
point 5
DAV:  14    -0.441214249095E+03   -0.20696E-07   -0.19042E-08 61416   0.144E-03
   1 F= -.44121425E+03 E0= -.44121425E+03  d E =0.000000E+00  mag=     0.7622
  in kB      17.86355    52.28855    19.03459    -3.20642     6.08168    -0.98362
  largest force 3.5 meV/Å
point 6
DAV:  14    -0.441214253317E+03   -0.47294E-10   -0.16821E-08 61320   0.128E-03
   1 F= -.44121425E+03 E0= -.44121425E+03  d E =0.000000E+00  mag=     0.7607
  in kB      17.89852    52.26475    19.00890    -3.18093     6.07347    -1.01192
  largest force 1.5 meV/Å
point 7
DAV:  14    -0.441214253303E+03   -0.56752E-09   -0.55369E-09 61260   0.800E-04
   1 F= -.44121425E+03 E0= -.44121425E+03  d E =0.000000E+00  mag=     0.7607
  in kB      17.89804    52.26490    19.00920    -3.18122     6.07327    -1.01232
  largest force 1.2 meV/Å
```

The last point's cell, positions and forces are:

```
  volume of cell :      239.14
      direct lattice vectors                 reciprocal lattice vectors
     5.620958800 -0.001884700 -0.000314700     0.177924142  0.048292345  0.042113525
    -1.861199400  6.858758600 -0.001738900     0.000053745  0.145835510  0.086564902
    -0.469005100 -3.682671400  6.204471500     0.000009040  0.000043322  0.161200479

 POSITION                                       TOTAL-FORCE (eV/Angst)
 -----------------------------------------------------------------------------------
      3.39947      2.27787      3.49833         0.000286      0.000204     -0.000005
     -1.16651      4.88835      2.34353        -0.000711     -0.000541     -0.000127
     -0.17992      0.64679      2.66476        -0.000132      0.000363      0.000001
      1.70712      5.51205      1.34735        -0.000266     -0.000460      0.000299
     -0.57974     -0.53319      5.46593        -0.000474     -0.000939     -0.000593
     -1.39018      2.10684      6.02163         0.000524     -0.000522      0.000202
      0.77699      1.66503      4.79553        -0.000230      0.000680     -0.000332
      0.85545      3.10480      2.25453         0.000739     -0.000168      0.000789
      4.57392      0.60173      0.03834         0.000604      0.000187      0.000568
      1.58374     -2.49342      4.75355         0.000832      0.000713      0.000064
      2.67058     -0.08423      3.85250         0.000298     -0.000119     -0.000331
      2.24973      1.25429      1.20708        -0.000785      0.000061      0.000073
     -1.16382      0.95450      4.44100         0.000080      0.000667      0.000264
      5.42845     -0.68299      1.27821        -0.000519      0.000944     -0.000058
      0.75842      4.89720      3.08640         0.000146     -0.001076      0.000285
      1.66111      1.44918      3.03915        -0.000316      0.000703     -0.000522
      0.40245      3.06126      6.15405         0.000327     -0.000716     -0.000349
      4.48128      2.52961      1.41451         0.000094      0.000472     -0.000296
      4.96320     -2.43275      4.19011         0.000272     -0.000239      0.000097
      1.51322     -0.22904      6.06281        -0.000771     -0.000214     -0.000031
 -----------------------------------------------------------------------------------
    total drift:                               -0.000585      0.005339      0.001696
```

Strain 6 is ε₃ = 2%.

```
point 1
DAV:  36    -0.441189251987E+03   -0.24872E-06   -0.76767E-07 75348   0.632E-03
   1 F= -.44118925E+03 E0= -.44118925E+03  d E =0.000000E+00  mag=     0.0004
  in kB     -28.24227   -31.23897   -72.12353     3.28331     0.40302     5.06471
  largest force 297.2 meV/Å
point 2
DAV:  11    -0.441208007598E+03    0.44821E-06   -0.18735E-06 84540   0.115E-02
   1 F= -.44120801E+03 E0= -.44120801E+03  d E =0.000000E+00  mag=     0.0010
  in kB     -28.07807   -25.00657   -58.75380     1.51250     0.93307     3.57665
  largest force 45.3 meV/Å
point 3
DAV:   9    -0.441208452588E+03    0.97286E-06   -0.39949E-06 90276   0.111E-02
   1 F= -.44120845E+03 E0= -.44120845E+03  d E =0.000000E+00  mag=     0.0028
  in kB     -27.51051   -25.44260   -59.68454     2.03775     0.81262     3.79592
  largest force 8.5 meV/Å
point 4
DAV:   5    -0.441208457571E+03    0.39348E-06   -0.76566E-06125100   0.152E-02
   1 F= -.44120846E+03 E0= -.44120846E+03  d E =0.000000E+00  mag=     0.0049
  in kB     -27.52213   -25.40540   -59.68837     2.01328     0.86604     3.82631
  largest force 3.5 meV/Å
point 5
DAV:  14    -0.441208462148E+03   -0.94089E-07   -0.31885E-07 61416   0.483E-03
   1 F= -.44120846E+03 E0= -.44120846E+03  d E =0.000000E+00  mag=     0.0088
  in kB     -27.57943   -25.46583   -59.72650     2.00802     0.86297     3.83500
  largest force 8.7 meV/Å
point 6
DAV:  16    -0.441191643688E+03    0.99669E-06   -0.78937E-06120888   0.149E-02
   1 F= -.44119164E+03 E0= -.44119164E+03  d E =0.000000E+00  mag=     0.0042
  in kB     -23.92799   -23.58636   -56.14263     4.82117     2.41278     4.90545
  largest force 237.0 meV/Å
point 7
DAV:  14    -0.441208459505E+03   -0.12704E-06   -0.49737E-07 70296   0.579E-03
   1 F= -.44120846E+03 E0= -.44120846E+03  d E =0.000000E+00  mag=     0.0157
  in kB     -27.38861   -25.36849   -59.57230     2.09042     0.89310     3.86197
  largest force 7.5 meV/Å
point 8
DAV:  14    -0.441208459180E+03   -0.59263E-07   -0.10108E-06 61872   0.810E-03
   1 F= -.44120846E+03 E0= -.44120846E+03  d E =0.000000E+00  mag=    -0.0022
  in kB     -27.45747   -25.39170   -59.62714     2.05839     0.87043     3.84423
  largest force 6.8 meV/Å
point 9
DAV:  14    -0.441208328432E+03    0.66775E-07   -0.43337E-07 61416   0.468E-03
   1 F= -.44120833E+03 E0= -.44120833E+03  d E =0.000000E+00  mag=    -0.0022
  in kB     -27.71890   -25.30380   -59.85660     1.79981     0.75439     3.70490
  largest force 27.3 meV/Å
point 10
DAV:  33    -0.441208552711E+03   -0.71086E-07   -0.11464E-06 76536   0.744E-03
   1 F= -.44120855E+03 E0= -.44120855E+03  d E =0.000000E+00  mag=     0.0011
  in kB     -27.42341   -25.28325   -59.63104     1.98582     0.82471     3.86249
  largest force 3.8 meV/Å
point 11
DAV:  14    -0.441208471615E+03   -0.38435E-07   -0.55527E-08 61332   0.185E-03
   1 F= -.44120847E+03 E0= -.44120847E+03  d E =0.000000E+00  mag=     0.0007
  in kB     -27.49297   -25.37845   -59.65432     2.00234     0.85660     3.82864
  largest force 3.6 meV/Å
```

The last point's cell, positions and forces are:

```
  volume of cell :      248.90
      direct lattice vectors                 reciprocal lattice vectors
     5.620958800 -0.001923200 -0.000321000     0.177924142  0.047326498  0.041287770
    -1.861199400  6.998733300 -0.001773700     0.000053746  0.142918800  0.084867552
    -0.469005100 -3.757828000  6.328560900     0.000009040  0.000042456  0.158039687

 POSITION                                       TOTAL-FORCE (eV/Angst)
 -----------------------------------------------------------------------------------
      3.40534      2.30293      3.58058         0.000547      0.000146      0.000531
     -1.17211      4.99141      2.39655         0.000472     -0.000012     -0.000577
     -0.16831      0.66008      2.70381         0.000923      0.000068     -0.000163
      1.69302      5.63892      1.37551        -0.000226      0.000614      0.000061
     -0.59736     -0.52482      5.53652         0.000712     -0.000344      0.000912
     -1.38638      2.15491      6.15973        -0.000181      0.000555      0.000420
      0.77409      1.72594      4.87596         0.000191     -0.000599      0.000105
      0.87464      3.17480      2.33923         0.000356      0.000495      0.000080
      4.57561      0.60595      0.05018        -0.000188      0.000032     -0.000475
      1.59543     -2.55544      4.84382         0.000165      0.000425      0.000281
      2.63551     -0.09946      3.89075        -0.000798      0.000048      0.000378
      2.24482      1.25996      1.24032        -0.001939      0.000574     -0.000545
     -1.14420      0.99843      4.54046         0.000699      0.000954     -0.000172
      5.42837     -0.70242      1.31712         0.000219      0.000626     -0.000091
      0.74681      4.99342      3.14331        -0.001950      0.000083     -0.000851
      1.66710      1.47615      3.09052        -0.000849     -0.001730      0.001236
      0.40214      3.13254      6.28519        -0.000111      0.000957      0.000103
      4.49745      2.53912      1.47045         0.001541     -0.001507      0.000647
      4.96825     -2.48772      4.28613         0.000107      0.001940     -0.000572
      1.50475     -0.20933      6.14137         0.000311     -0.003326     -0.001309
 -----------------------------------------------------------------------------------
    total drift:                               -0.024523     -0.013648      0.005570
```

Strain 6 reversed is ε₃ = −2%.

```
point 1
DAV:  42    -0.441175742042E+03    0.66112E-06   -0.79522E-08 71064   0.234E-03
   1 F= -.44117574E+03 E0= -.44117574E+03  d E =0.000000E+00  mag=    -0.0001
  in kB      22.59980    26.25041    73.70347    -3.90247    -0.65672    -7.92535
  largest force 407.4 meV/Å
point 2
DAV:  13    -0.441196455571E+03   -0.76416E-07   -0.52248E-07 64140   0.632E-03
   1 F= -.44119646E+03 E0= -.44119646E+03  d E =0.000000E+00  mag=    -0.0017
  in kB      23.32712    19.97612    58.28707    -1.06687    -1.53215    -4.26836
  largest force 63.6 meV/Å
point 3
DAV:   7    -0.441197073523E+03    0.34861E-06   -0.78659E-06127956   0.217E-02
   1 F= -.44119707E+03 E0= -.44119707E+03  d E =0.000000E+00  mag=    -0.0074
  in kB      22.90913    20.43987    58.99704    -1.67630    -1.03204    -4.52613
  largest force 10.8 meV/Å
point 4
DAV:   9    -0.441197081667E+03    0.93369E-06   -0.53187E-06108744   0.166E-02
   1 F= -.44119708E+03 E0= -.44119708E+03  d E =0.000000E+00  mag=    -0.0013
  in kB      22.88068    20.60654    59.32191    -1.76553    -1.18491    -4.50370
  largest force 8.6 meV/Å
point 5
DAV:  14    -0.441197091614E+03    0.35623E-06   -0.39755E-07 61464   0.157E-02
   1 F= -.44119709E+03 E0= -.44119709E+03  d E =0.000000E+00  mag=    -0.0002
  in kB      22.80699    20.63062    59.26946    -1.73046    -1.27007    -4.51747
  largest force 9.2 meV/Å
point 6
DAV:  14    -0.441197107074E+03   -0.25539E-08   -0.34028E-08 61368   0.251E-03
   1 F= -.44119711E+03 E0= -.44119711E+03  d E =0.000000E+00  mag=     0.0001
  in kB      22.85606    20.58867    59.18088    -1.69991    -1.24375    -4.52992
  largest force 3.8 meV/Å
point 7
DAV:  14    -0.441197108239E+03   -0.10477E-08   -0.18182E-08 61128   0.133E-03
   1 F= -.44119711E+03 E0= -.44119711E+03  d E =0.000000E+00  mag=     0.0001
  in kB      22.89557    20.59248    59.18300    -1.69871    -1.18937    -4.51828
  largest force 1.4 meV/Å
point 8
DAV:  14    -0.441197108253E+03   -0.37726E-08   -0.24759E-08 60072   0.130E-03
   1 F= -.44119711E+03 E0= -.44119711E+03  d E =0.000000E+00  mag=     0.0004
  in kB      22.90567    20.60014    59.19361    -1.69701    -1.19038    -4.52125
  largest force 4.1 meV/Å
```

The last point's cell, positions and forces are:

```
  volume of cell :      239.14
      direct lattice vectors                 reciprocal lattice vectors
     5.620958800 -0.001923200 -0.000308400     0.177924142  0.047326498  0.042972985
    -1.861199400  6.998733300 -0.001704100     0.000053746  0.142918799  0.088331533
    -0.469005100 -3.757828000  6.080382100     0.000009039  0.000042455  0.164490284

 POSITION                                       TOTAL-FORCE (eV/Angst)
 -----------------------------------------------------------------------------------
      3.38460      2.31760      3.43943         0.000251      0.000211     -0.000127
     -1.16927      4.98216      2.28164         0.000356     -0.000281     -0.000297
     -0.17224      0.66122      2.61231         0.000201     -0.000494      0.000383
      1.71704      5.63301      1.31554        -0.000202      0.000488      0.000271
     -0.58319     -0.54036      5.35278         0.000374     -0.000271      0.000721
     -1.37833      2.16177      5.89838        -0.000895      0.000070     -0.000379
      0.77732      1.69139      4.72246         0.000700      0.000197     -0.000188
      0.85139      3.17241      2.23038        -0.000039     -0.000338      0.000143
      4.57626      0.60659      0.03681        -0.000546     -0.000373     -0.000260
      1.57502     -2.55205      4.66243        -0.000240      0.000496      0.000136
      2.66599     -0.08413      3.75716         0.000046      0.000093      0.000395
      2.25500      1.29079      1.16507        -0.000443      0.001105      0.000138
     -1.17052      0.96532      4.35632        -0.000083     -0.000427     -0.000370
      5.42841     -0.69638      1.25758        -0.001014     -0.001376     -0.000008
      0.75459      4.99920      3.02314        -0.001665      0.002282     -0.000910
      1.66478      1.48483      2.97851        -0.000871     -0.002336      0.003264
      0.40315      3.12857      6.02755         0.001492     -0.001130     -0.000517
      4.48988      2.55395      1.37671         0.001561     -0.000313     -0.001411
      4.96794     -2.48616      4.09637         0.000485      0.000840     -0.000136
      1.50711     -0.21437      5.96056         0.000531      0.001558     -0.000848
 -----------------------------------------------------------------------------------
    total drift:                               -0.014667      0.007702     -0.002352
```

### From the stresses to their changes

With a finite basis, VASP's normal stresses carry an offset, which its energies don't, and which falls as one over the volume. It can be read from any strain that changes the volume, provided that both its cells settled and stayed in the same state. Between the two signs, Simpson's rule gives the work per volume as (σ₊ + 4σ₀ + σ₋)·ε/3, and the excess of that over the rise in energy per volume, divided by the change in relative volume, is the offset.

| strain | work (MPa) | rise in energy (MPa) | change in relative volume | offset (GPa) |
| --- | --- | --- | --- | --- |
| 4 | 13.98 | -5.44 | 0.040 | 0.486 |
| 5 | 13.64 | -1.33 | 0.040 | 0.374 |
| 6 | 12.22 | -7.46 | 0.040 | 0.492 |

Their median, 0.486 GPa, times the unstrained volume over the cell's own, is taken off every normal stress from here on. The values span 0.118 GPa. That leaves the unstrained cell with a stress of -0.037 -0.039 -0.039 0.001 0.003 0.001 GPa.

Strain 1. Less the offset, the relaxed stress is -0.433 0.590 -0.257 2.376 -0.130 -0.129 GPa, and the opposite strain's 0.199 -0.830 0.055 -2.414 0.116 0.070. Half their difference is -0.316 0.710 -0.156 2.395 -0.123 -0.099 GPa. From the first points, with the atoms clamped, it is -0.237 0.820 -0.081 3.597 -0.296 0.226 GPa. The atoms relaxed away from where the strain put them. Taking half the difference between the two signs, the root mean square and the largest shift of each element are, in mÅ: O 18.3 and 27.5; Ga 18.0 and 20.6; Ir 7.7 and 8.6; Pb 9.5 and 11.1.

Strain 2. Less the offset, the relaxed stress is -0.125 -0.295 -0.732 -0.137 2.539 -0.263 GPa, and the opposite strain's -0.135 0.070 0.534 0.110 -2.551 0.264. Half their difference is 0.005 -0.183 -0.633 -0.123 2.545 -0.263 GPa. From the first points, with the atoms clamped, it is 0.706 0.208 -0.966 -0.295 3.482 -0.102 GPa. The atoms relaxed away from where the strain put them. Taking half the difference between the two signs, the root mean square and the largest shift of each element are, in mÅ: O 17.7 and 27.1; Ga 9.9 and 10.6; Ir 4.5 and 6.8; Pb 23.6 and 28.4.

Strain 3. Less the offset, the relaxed stress is -1.209 -0.682 -0.274 -0.276 -0.341 1.747 GPa, and the opposite strain's 0.811 0.478 0.188 0.062 0.239 -1.940. Half their difference is -1.010 -0.580 -0.231 -0.169 -0.290 1.844 GPa. From the first points, with the atoms clamped, it is 0.669 -0.721 -0.484 0.186 -0.116 3.096 GPa. The atoms relaxed away from where the strain put them. Taking half the difference between the two signs, the root mean square and the largest shift of each element are, in mÅ: O 16.7 and 32.2; Ga 18.0 and 25.0; Ir 6.0 and 8.5; Pb 17.5 and 24.7.

Strain 4. Less the offset, the relaxed stress is 4.428 1.713 2.264 -0.230 -0.031 -0.659 GPa, and the opposite strain's -5.096 -2.151 -2.765 0.220 -0.022 0.608. Half their difference is 4.762 1.932 2.514 -0.225 -0.004 -0.634 GPa. From the first points, with the atoms clamped, it is 7.512 2.317 2.559 -0.152 0.476 0.508 GPa. The atoms relaxed away from where the strain put them. Taking half the difference between the two signs, the root mean square and the largest shift of each element are, in mÅ: O 22.4 and 42.4; Ga 18.7 and 26.2; Ir 9.2 and 12.2; Pb 21.5 and 32.6.

Strain 5. Less the offset, the relaxed stress is 1.736 5.011 2.109 0.418 -0.106 -0.390 GPa, and the opposite strain's -2.285 -5.722 -2.396 -0.607 0.101 0.318. Half their difference is 2.011 5.367 2.253 0.512 -0.104 -0.354 GPa. From the first points, with the atoms clamped, it is 2.397 6.980 2.858 0.580 0.154 -0.447 GPa. The atoms relaxed away from where the strain put them. Taking half the difference between the two signs, the root mean square and the largest shift of each element are, in mÅ: O 17.5 and 33.3; Ga 10.7 and 12.3; Ir 5.7 and 7.0; Pb 23.5 and 32.4.

Strain 6. Less the offset, the relaxed stress is 2.273 2.062 5.489 -0.086 -0.383 -0.200 GPa, and the opposite strain's -2.786 -2.556 -6.415 0.119 0.452 0.170. Half their difference is 2.530 2.309 5.952 -0.102 -0.417 -0.185 GPa. From the first points, with the atoms clamped, it is 2.552 2.884 7.301 -0.053 -0.650 -0.359 GPa. The atoms relaxed away from where the strain put them. Taking half the difference between the two signs, the root mean square and the largest shift of each element are, in mÅ: O 15.6 and 25.9; Ga 15.5 and 21.4; Ir 5.9 and 6.5; Pb 22.2 and 30.8.

### Checks

The energies give a second estimate of each strain's stiffness, ε·Cε/|ε|², which owes nothing to the stresses. It can be much noisier, since the number of plane waves changes in steps with the cell, and so is only a check against gross errors. The sag is the work done on a cell, by the trapezoid rule, less its rise in energy, as a mean over the two signs. It is near zero if the response is linear, and large if the atoms or electrons fell into another state.

| strain | stiffness from the stresses (GPa) | from the energies (GPa) | mean sag (meV/atom) | largest shift of an atom (mÅ) | largest stress that the fit misses (GPa) |
| --- | --- | --- | --- | --- | --- |
| 1 | 79.8 | 80.0 | -0.006 | 28.5 | 0.035 |
| 2 | 84.8 | 85.1 | -0.009 | 28.6 | 0.013 |
| 3 | 61.5 | 55.9 | 0.189 | 33.2 | 0.035 |
| 4 | 238.1 | 239.8 | -0.027 | 44.4 | 0.039 |
| 5 | 268.3 | 257.0 | 0.172 | 35.7 | 0.039 |
| 6 | 297.6 | 298.0 | -0.006 | 34.3 | 0.028 |

To test the strain's size, strain 3 was repeated at half of it.

For ε₆ = 1.5%, the points were:

```
point 1
DAV:  48    -0.441275435670E+03    0.52604E-06   -0.13764E-06 68448   0.819E-03
   1 F= -.44127544E+03 E0= -.44127544E+03  d E =0.000000E+00  mag=     0.0004
  in kB      -7.75390    -0.42121    -1.60814   -15.77980    -1.15582     0.57734
  largest force 222.9 meV/Å
point 2
DAV:  10    -0.441282382091E+03    0.39372E-06   -0.75954E-07 75204   0.101E-02
   1 F= -.44128238E+03 E0= -.44128238E+03  d E =0.000000E+00  mag=     0.0004
  in kB       0.73571    -1.20246    -3.21412    -9.14847     0.47047     1.42838
  largest force 33.4 meV/Å
point 3
DAV:   6    -0.441282507799E+03    0.19834E-07   -0.23691E-06 91872   0.124E-02
   1 F= -.44128251E+03 E0= -.44128251E+03  d E =0.000000E+00  mag=     0.0016
  in kB       0.30699    -1.29328    -3.05743    -9.53777     0.60294     1.29210
  largest force 8.0 meV/Å
point 4
DAV:   5    -0.441282516246E+03   -0.53089E-07   -0.33125E-06 84960   0.986E-03
   1 F= -.44128252E+03 E0= -.44128252E+03  d E =0.000000E+00  mag=     0.0045
  in kB       0.25361    -1.26287    -2.97542    -9.61931     0.54602     1.33215
  largest force 6.4 meV/Å
point 5
DAV:  14    -0.441282453688E+03   -0.19719E-06   -0.24310E-06 79164   0.761E-03
   1 F= -.44128245E+03 E0= -.44128245E+03  d E =0.000000E+00  mag=     0.0009
  in kB       0.02646    -1.27273    -2.94781    -9.69386     0.46317     1.40585
  largest force 21.5 meV/Å
point 6
DAV:  14    -0.441282518012E+03    0.21246E-08   -0.36601E-08 60948   0.200E-03
   1 F= -.44128252E+03 E0= -.44128252E+03  d E =0.000000E+00  mag=     0.0000
  in kB       0.26170    -1.26072    -2.97789    -9.59233     0.53251     1.35717
  largest force 3.3 meV/Å
point 7
DAV:  14    -0.441282519601E+03    0.29431E-08   -0.19209E-08 61248   0.229E-03
   1 F= -.44128252E+03 E0= -.44128252E+03  d E =0.000000E+00  mag=    -0.0000
  in kB       0.26107    -1.24839    -2.99565    -9.57480     0.53773     1.34500
  largest force 2.9 meV/Å
point 8
DAV:  14    -0.441282519633E+03   -0.15752E-08   -0.45986E-09 61056   0.579E-04
   1 F= -.44128252E+03 E0= -.44128252E+03  d E =0.000000E+00  mag=     0.0000
  in kB       0.25907    -1.24840    -2.99684    -9.57471     0.53788     1.34485
  largest force 3.1 meV/Å
```

For ε₆ = −1.5%, the points were:

```
point 1
DAV:  39    -0.441275642986E+03    0.26485E-06   -0.31253E-07 74808   0.474E-03
   1 F= -.44127564E+03 E0= -.44127564E+03  d E =0.000000E+00  mag=     0.0056
  in kB       0.47679    -7.27003    -6.23959    15.92844     1.13560    -0.42488
  largest force 232.5 meV/Å
point 2
DAV:  13    -0.441282467656E+03    0.36176E-06   -0.55898E-07 69864   0.703E-03
   1 F= -.44128247E+03 E0= -.44128247E+03  d E =0.000000E+00  mag=     0.0113
  in kB      -8.85742    -7.18020    -5.53283     9.52187    -0.33051    -1.29306
  largest force 26.7 meV/Å
point 3
DAV:   6    -0.441282556460E+03    0.23901E-06   -0.35357E-06 95928   0.142E-02
   1 F= -.44128256E+03 E0= -.44128256E+03  d E =0.000000E+00  mag=     0.0191
  in kB      -9.06481    -7.22288    -5.69568     9.56747    -0.44250    -1.29218
  largest force 5.6 meV/Å
point 4
DAV:   6    -0.441282561068E+03    0.28194E-07   -0.62570E-07 61464   0.750E-03
   1 F= -.44128256E+03 E0= -.44128256E+03  d E =0.000000E+00  mag=     0.0267
  in kB      -9.00709    -7.22778    -5.75925     9.63373    -0.41206    -1.30840
  largest force 4.5 meV/Å
point 5
DAV:  14    -0.441282554319E+03   -0.20053E-06   -0.20055E-06 76800   0.759E-03
   1 F= -.44128255E+03 E0= -.44128255E+03  d E =0.000000E+00  mag=    -0.0037
  in kB      -8.92286    -7.23177    -5.74337     9.65801    -0.40116    -1.29136
  largest force 3.7 meV/Å
point 6
DAV:  14    -0.441282555323E+03   -0.36579E-06   -0.10872E-06 63288   0.655E-03
   1 F= -.44128256E+03 E0= -.44128256E+03  d E =0.000000E+00  mag=    -0.0001
  in kB      -8.95427    -7.26745    -5.75828     9.63538    -0.40678    -1.27448
  largest force 4.3 meV/Å
point 7
DAV:  14    -0.441282520667E+03   -0.91131E-08   -0.37297E-08 60996   0.172E-03
   1 F= -.44128252E+03 E0= -.44128252E+03  d E =0.000000E+00  mag=     0.0001
  in kB      -8.94506    -7.25095    -5.64661     9.56822    -0.42807    -1.24951
  largest force 13.0 meV/Å
point 8
DAV:  14    -0.441282553711E+03    0.11532E-07   -0.24595E-08 61044   0.145E-03
   1 F= -.44128255E+03 E0= -.44128255E+03  d E =0.000000E+00  mag=     0.0003
  in kB      -8.94369    -7.24302    -5.71392     9.62493    -0.41282    -1.27711
  largest force 2.1 meV/Å
point 9
DAV:  14    -0.441282553682E+03   -0.14443E-08   -0.30289E-09 61392   0.447E-04
   1 F= -.44128255E+03 E0= -.44128255E+03  d E =0.000000E+00  mag=     0.0004
  in kB      -8.94343    -7.24203    -5.71455     9.62572    -0.41308    -1.27735
  largest force 2.5 meV/Å
```

Less the offset, the relaxed stress is -0.512 -0.361 -0.186 -0.054 -0.134 0.957 GPa, and the opposite strain's 0.409 0.239 0.086 0.041 0.128 -0.963. Half their difference is -0.460 -0.300 -0.136 -0.048 -0.131 0.960 GPa. Doubled, that is -0.920 -0.599 -0.272 -0.095 -0.262 1.920 GPa, against the whole strain's -1.010 -0.580 -0.231 -0.169 -0.290 1.844. The difference has a part of 0.0100 GPa that is common to the three normal stresses, and at most 0.0799 GPa besides. The first is read as noise in the pressure, which any strain would have, and over a normal strain of 2% it is 0.50 GPa in a constant. The second holds noise as well as any curvature, and over the whole strain's smallest component, 3%, it is 2.66 GPa.

### The tensor

A least-squares fit of a tensor with the crystal's symmetry to all these stresses has 15 to spare. It leaves at most 1.96 GPa unexplained in a constant, and a standard deviation of 1.24 GPa. With the atoms relaxed it is, in GPa:

```
   238.1     98.6    126.1    -10.8      0.0    -33.1
    98.6    268.3    114.0     24.3     -5.8    -18.8
   126.1    114.0    297.6     -5.2    -21.0     -8.2
   -10.8     24.3     -5.2     79.8     -4.1     -4.5
     0.0     -5.8    -21.0     -4.1     84.8     -9.2
   -33.1    -18.8     -8.2     -4.5     -9.2     61.5
```

With the atoms clamped it is:

```
   375.6    117.9    127.8     -7.8     23.6     23.3
   117.9    349.0    143.6     27.8      7.2    -23.5
   127.8    143.6    365.1     -2.7    -32.3    -16.7
    -7.8     27.8     -2.7    119.9     -9.8      6.9
    23.6      7.2    -32.3     -9.8    116.1     -3.6
    23.3    -23.5    -16.7      6.9     -3.6    103.2
```

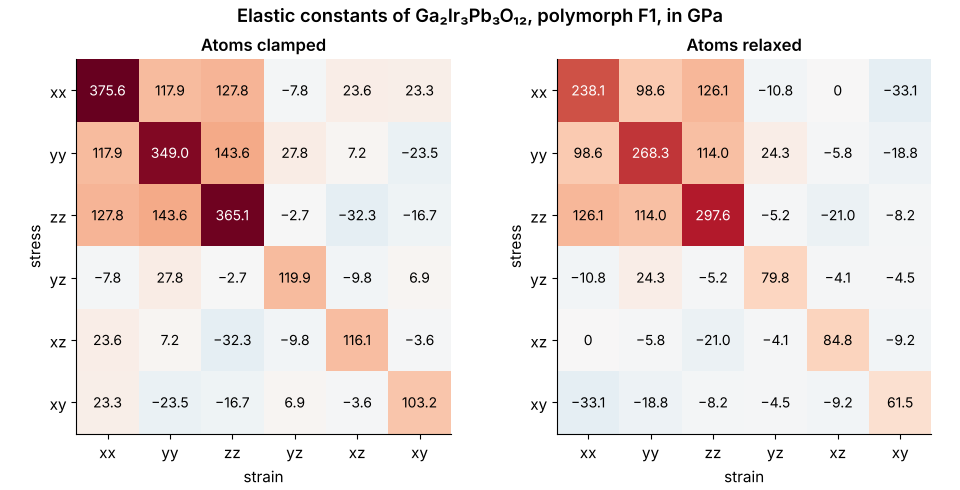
The elastic constants of polymorph F1 in GPa, with the atoms carried along by the strain (left) and after they relax (right). The atoms' own relaxation lowers the six diagonal constants by 18 to 40%.

The error bar of a constant is taken as the root of the summed squares of the fit's scatter and the change with the size of the strain, which is √(1.24² + 2.66²) = 2.94 GPa. A constant with an index of 1, 2 or 3 also has the noise in the pressure, which makes √(2.94² + 0.50²) = 2.98 GPa. It covers those alone, as far as the runs here test them. It leaves out the k-mesh, which wasn't tested, the cutoff, the Fourier grids, the limit on forces, the stress left in the unstrained cell, the functional's error and the effect of temperature.

A crystal is mechanically stable if every strain costs energy, which needs all six eigenvalues to be positive in Kelvin's form, where each shear's row and column is multiplied by √2. They are 92.8, 128.4, 135.9, 192.9, 202.2 and 504.1 GPa. It is mechanically stable, since the tensor's least eigenvalue is 92.8 GPa, for a strain in the proportions ε₁ = 0.45, ε₂ = −0.07, ε₃ = −0.17, ε₄ = 0.33, ε₅ = 0.17, ε₆ = 1. This tests uniform strains only. The atoms relax within each strained cell's own size and symmetry, so an unstable vibration need not show.

A strain moves atoms by up to 0.04 Å, and one pair of cells lies 0.19 meV per atom below what a linear response would give, so the softer constants may depend on the strain's size.

### A polycrystal's moduli

The compliance is the tensor's inverse. In 1/TPa it is:

```
    6.30    -1.36    -2.07     1.27    -0.25     2.75
   -1.36     5.00    -1.36    -1.76    -0.03     0.49
   -2.07    -1.36     4.82     0.46     1.05    -0.69
    1.27    -1.76     0.46    13.37     0.78     1.29
   -0.25    -0.03     1.05     0.78    12.29     1.90
    2.75     0.49    -0.69     1.29     1.90    18.19
```

Voigt's bound gives every grain the same strain. With A = C₁₁ + C₂₂ + C₃₃ = 804.0, B = C₁₂ + C₁₃ + C₂₃ = 338.7 and D = C₄₄ + C₅₅ + C₆₆ = 226.1 GPa, the bulk modulus is (A + 2B)/9 = 164.6 GPa and the shear modulus (A − B + 3D)/15 = 76.3 GPa. Reuss's bound gives every grain the same stress. The same sums of the compliance are A′ = 16.11, B′ = -4.79 and D′ = 43.85 per TPa, so the bulk modulus is 1/(A′ + 2B′) = 152.8 GPa and the shear modulus 15/(4A′ − 4B′ + 3D′) = 69.7 GPa.

Hill's means of the two bounds are K = 158.7 GPa and G = 73.0 GPa. Young's modulus is then 9KG/(3K + G) = 189.9 GPa, and Poisson's ratio (3K − 2G)/(6K + 2G) = 0.301. The universal index of anisotropy comes from the ratios of the bounds, as 5 × 76.251/69.722 + 164.607/152.849 − 6 = 0.55, where an isotropic solid has 0.

Pugh's ratio K/G is 2.17. The larger it is, the more easily the crystal shears for its resistance to compression.

### How it depends on direction

Written with four indices, C_ijkl is the entry of Voigt's matrix, and S_ijkl is that of the compliance above, halved for each of its two pairs of indices that is a shear. Along a unit vector n, Young's modulus is 1/(S_ijkl n_i n_j n_k n_l), and the linear compressibility, by which a pressure shortens that direction, is S_ijkk n_i n_j. The shear modulus and Poisson's ratio also depend on a second direction at right angles, so the table has their ranges. The squares of the three sound speeds are the eigenvalues of C_ijkl n_j n_l over the density. The directions are those of the conventional cell.

| direction | Young's modulus (GPa) | linear compressibility (1/TPa) | shear modulus (GPa) | Poisson's ratio | sound speeds (km/s) |
| --- | --- | --- | --- | --- | --- |
| [1 0 0] | 158.8 | 2.87 | 53.3 to 85.3 | 0.16 to 0.39 | 2.25, 2.90, 4.84 |
| [0 1 0] | 199.0 | 1.69 | 64.6 to 79.1 | 0.20 to 0.46 | 2.53, 2.85, 5.23 |
| [0 0 1] | 198.7 | 1.69 | 65.5 to 82.3 | 0.20 to 0.46 | 2.52, 2.87, 5.24 |
| [1 1 0] | 146.2 | 3.47 | 51.8 to 84.4 | 0.18 to 0.31 | 2.22, 2.87, 4.60 |
| [1 −1 0] | 198.5 | 1.33 | 63.8 to 93.5 | 0.21 to 0.53 | 2.53, 3.04, 5.27 |
| [1 0 1] | 216.1 | 1.75 | 56.1 to 79.4 | 0.21 to 0.42 | 2.37, 2.81, 5.25 |
| [1 0 −1] | 208.4 | 2.47 | 56.0 to 66.7 | 0.22 to 0.27 | 2.34, 2.53, 5.24 |
| [0 1 1] | 218.3 | 1.14 | 66.9 to 100.7 | 0.23 to 0.52 | 2.54, 3.11, 5.48 |
| [0 1 −1] | 161.5 | 1.88 | 70.1 to 95.6 | 0.29 to 0.41 | 2.72, 3.06, 4.88 |
| [1 1 1] | 161.6 | 2.52 | 58.1 to 98.2 | 0.18 to 0.41 | 2.48, 3.07, 4.86 |
| [1 1 −1] | 165.7 | 2.71 | 51.2 to 97.0 | 0.19 to 0.36 | 2.30, 3.05, 4.78 |
| [1 −1 1] | 179.8 | 1.49 | 72.4 to 86.6 | 0.22 to 0.51 | 2.65, 2.94, 5.13 |
| [1 −1 −1] | 202.5 | 1.38 | 68.1 to 90.7 | 0.33 to 0.39 | 2.68, 2.99, 5.35 |

Over all directions, given as Cartesian unit vectors, Young's modulus runs from 113.3 GPa along (0.83, 0.55, 0.13) to 256.8 GPa along (-0.46, -0.16, 0.87), and the linear compressibility runs from 1.06 per TPa along (-0.53, 0.56, 0.64) to 3.91 per TPa along (0.78, 0.61, 0.12). The shear modulus runs from 48.6 to 100.8 GPa, and Poisson's ratio from 0.14 to 0.58.

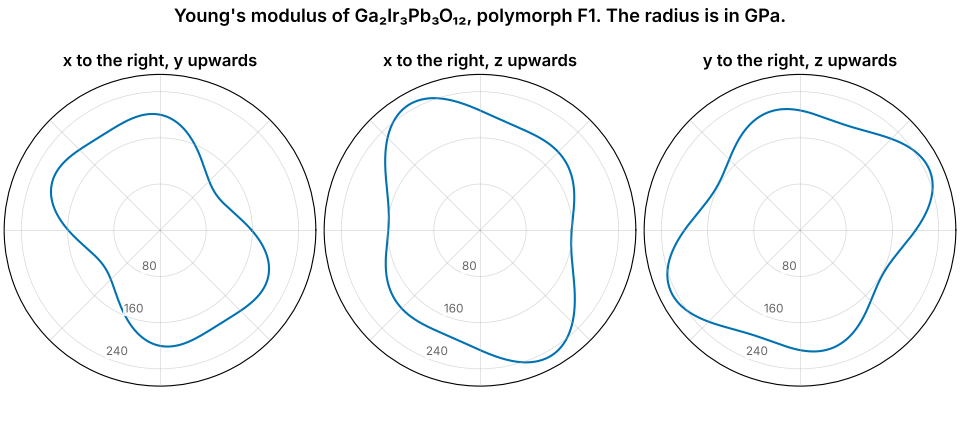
Young's modulus of polymorph F1 along each direction in the three Cartesian planes. An isotropic solid would give three equal circles. Over all directions, in these planes or not, it runs from 113.3 to 256.8 GPa.

### Sound and the Debye temperature

With the standard atomic masses, the cell's 1529.68 u in 244.02 Å³ make a density ρ of 10.409 g/cm³. In a polycrystal the longitudinal speed is √((K + 4G/3)/ρ) = 4.960 km/s and the transverse √(G/ρ) = 2.648 km/s. With these as v_l and v_t, Debye's mean speed is v = [(2/v_t³ + 1/v_l³)/3]^(−1/3) = 2.958 km/s. Averaging the single crystal's own 1/v³ over directions gives 2.929 km/s instead. With 20 atoms in the cell, Debye's wave number is k_D = (6π² N/V)^(1/3) = 1.6931 per Å, and the Debye temperature is ħ k_D v/k_B = 383 K. It governs the lattice's heat capacity at low temperatures, and ignores the optical branches.

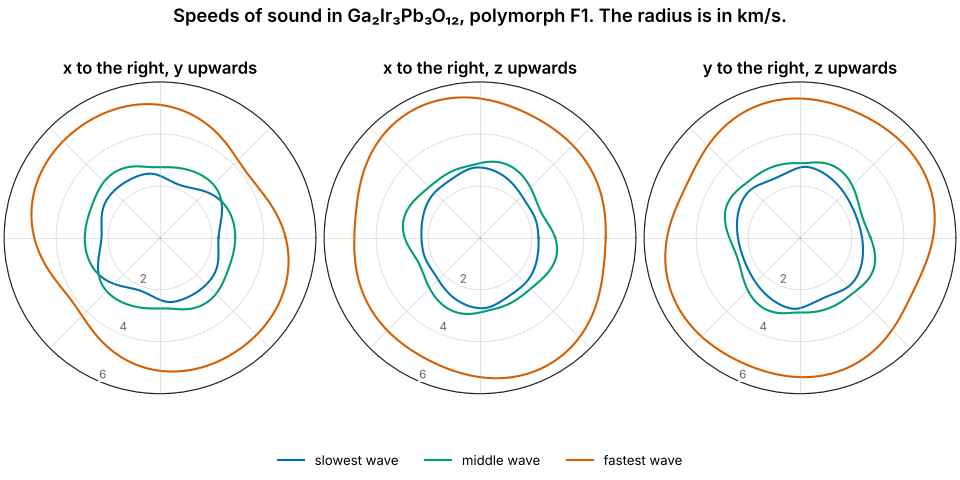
The phase speeds of the three sound waves of polymorph F1 along each direction in the three Cartesian planes. In these planes the slowest falls to 2.17 km/s, and the fastest reaches 5.56 km/s.

For error bars, the working above was repeated on 1,000 tensors. In each, every independent constant was shifted by a Gaussian draw with a standard deviation of 2.94 GPa. The noise in the pressure, 0.50 GPa, was drawn once for all the constants whose indices are both at most 3, and separately for each that has one such index. Half the range that holds the middle 68% of the results gives K = 158.7 ± 1.6 GPa, G = 73.0 ± 1.3 GPa, a Young's modulus of 189.9 ± 2.9 GPa, a Poisson's ratio of 0.301 ± 0.003, a longitudinal speed of 4.96 ± 0.02 km/s, a transverse speed of 2.65 ± 0.02 km/s and a Debye temperature of 383 ± 3 K. These leave out the uncertainty of Hill's mean itself, which the bounds put within ±5.9 GPa for K and ±3.3 GPa for G.

### Films

A film that is held to a substrate has an equal strain e in its plane and no stress on its faces. Its energy per volume is M e², where M is the plane's biaxial modulus, and its strain along the normal is proportional to e. The tensor gives these for the low-index planes:

| plane | biaxial modulus (GPa) | normal strain over e | energy at a misfit of 2% (meV/atom) |
| --- | --- | --- | --- |
| (1 0 0) | 285.5 | -1.16 | 8.7 |
| (0 1 0) | 309.7 | -0.64 | 9.4 |
| (0 0 1) | 252.0 | -0.82 | 7.7 |
| (1 1 0) | 288.6 | -1.13 | 8.8 |
| (1 0 1) | 283.4 | -0.93 | 8.6 |
| (1 0 −1) | 293.7 | -0.82 | 8.9 |
| (1 −1 0) | 238.7 | -0.87 | 7.3 |
| (0 1 1) | 251.8 | -0.82 | 7.7 |
| (0 1 −1) | 247.6 | -1.00 | 7.5 |
| (1 1 1) | 269.2 | -0.97 | 8.2 |
| (1 1 −1) | 286.4 | -1.19 | 8.7 |
| (1 −1 1) | 306.0 | -0.70 | 9.3 |
| (1 −1 −1) | 239.0 | -0.80 | 7.3 |

### How far to trust it

These are the constants of a perfect crystal at 0 K without vibrations. Warming usually softens a crystal, and pores soften a polycrystal much more. No error bar here covers the functional's own error.

Further known sources of error: the size of the finite steps or strains.

## Compression and biaxial strain of Ga2Ir3Pb3O12, polymorph F1

The elastic constants hold for small strains. These calculations go further, to see how the crystal stiffens under pressure, which of its bonds give way, and what it would cost to hold it to a substrate.

The values are for this polymorph's structure F1-1.

### The set-up

The settings and the unstrained structure are those of the elastic constants: VASP with plane waves up to 600 eV and r²SCAN+rVV10, in a cell of 20 atoms with a 8×7×7 k-mesh. In this calculation the cell at rest has no gap, so every cell's levels are filled by linear tetrahedra, whether or not its distortion opens one. There is no spin–orbit coupling. The atoms were given moments at the start, and these vanished in the unstrained cell. Normal stresses first have the finite basis's offset taken off, which the strained cells put at 0.486 GPa, with tension positive, times the unstrained volume over the cell's own. The unstrained cell keeps a stress of -0.037 -0.039 -0.039 0.001 0.003 0.001 GPa, with tension positive and in the order xx, yy, zz, yz, xz, xy. All pressures, stresses and energies here are counted from the unstrained cell's. A relaxation starts from a guess in the open learned potential PET-OMat, as far as that stays near the start, and DFT takes it to forces under 10 meV/Å, or 20 after eight points. One that doesn't get there may end by repeating its best geometry. For each point the listings have VASP's last cycle, its energy in eV and its stress, and then the largest force. The stress is in kbar, in the order xx, yy, zz, xy, yz, zx, and is positive in compression, so a tenth of the mean of the first three is a pressure in GPa. The unstrained cell's last point was:

```
DAV:  14    -0.441293559828E+03   -0.31978E-08   -0.42237E-09 61284   0.672E-04
   1 F= -.44129356E+03 E0= -.44129356E+03  d E =0.000000E+00  mag=     0.0003
  in kB      -4.48270    -4.46193    -4.46814    -0.00978    -0.01384    -0.02794
```

### Under pressure

At each pressure the cell and the atoms relax to the least enthalpy, E + PV. The cell keeps its atoms and whatever symmetry it has, so a transition that needs a larger or less symmetric one would not show. Space groups are those found within 0.01 Å.

At a target of -2.00 GPa the points were:

```
point 1
DAV:  52    -0.441274336770E+03    0.27496E-06   -0.28185E-07 62592   0.515E-03
   1 F= -.44127434E+03 E0= -.44127434E+03  d E =0.000000E+00  mag=     0.0010
  in kB     -23.73883   -23.83268   -23.52256    -0.26437    -0.17115    -0.18718
  largest force 21.2 meV/Å
point 2
DAV:  52    -0.441274336771E+03    0.27456E-06   -0.28185E-07 62592   0.515E-03
   1 F= -.44127434E+03 E0= -.44127434E+03  d E =0.000000E+00  mag=     0.0010
  in kB     -23.73883   -23.83268   -23.52256    -0.26438    -0.17115    -0.18718
  largest force 21.2 meV/Å
point 3
DAV:  10    -0.441273624062E+03   -0.20890E-06   -0.62437E-07 61416   0.975E-03
   1 F= -.44127362E+03 E0= -.44127362E+03  d E =0.000000E+00  mag=     0.0043
  in kB     -24.23483   -24.27494   -24.32433     0.08125     0.01617     0.03498
  largest force 8.3 meV/Å
```

The last point's cell, positions and forces are:

```
  volume of cell :      247.33
      direct lattice vectors                 reciprocal lattice vectors
     5.653514508  0.011970639  0.003918556     0.176753295  0.046668615  0.041859261
    -1.854668751  7.027486502 -0.003445991    -0.000361016  0.142245436  0.086317620
    -0.476339903 -3.777160916  6.222506329    -0.000111508  0.000049386  0.160728390

 POSITION                                       TOTAL-FORCE (eV/Angst)
 -----------------------------------------------------------------------------------
      3.41439      2.31589      3.52879        -0.000283      0.001525      0.001787
     -1.16360      5.01374      2.35192         0.000785      0.002626      0.000851
     -0.15904      0.67119      2.66149        -0.000733     -0.000831      0.000123
      1.73147      5.67084      1.35291        -0.000646     -0.000625      0.001321
     -0.59494     -0.53178      5.45078        -0.000371     -0.001459     -0.005921
     -1.36773      2.17704      6.05276         0.000056     -0.001094      0.000550
      0.78684      1.72213      4.81051        -0.001963     -0.000242     -0.000034
      0.87922      3.19151      2.29372        -0.001026      0.000619      0.005858
      4.59839      0.61163      0.04561         0.001979      0.000650     -0.001167
      1.59491     -2.56647      4.76572         0.001785     -0.000793     -0.001178
      2.65695     -0.09273      3.83038        -0.000552     -0.001416     -0.000669
      2.26819      1.28225      1.20978        -0.003961     -0.007171      0.001034
     -1.14734      0.99487      4.46535        -0.000690      0.004405      0.000805
      5.45867     -0.68855      1.29699         0.002436      0.002438     -0.001403
      0.76458      5.02044      3.09077         0.001783      0.001682     -0.000499
      1.68249      1.48887      3.04290         0.002058      0.000914     -0.001686
      0.42127      3.14819      6.17555         0.001992      0.001470     -0.001962
      4.53166      2.56532      1.43643        -0.001256      0.001094     -0.001705
      4.99119     -2.48791      4.20703         0.000639     -0.002458      0.002515
      1.50903     -0.21490      6.06271        -0.002034     -0.001335      0.001380
 -----------------------------------------------------------------------------------
    total drift:                               -0.023311     -0.015792      0.002692
```

At a target of 2.00 GPa the points were:

```
point 1
DAV:  46    -0.441274957753E+03    0.51950E-06   -0.24216E-07 64704   0.409E-03
   1 F= -.44127496E+03 E0= -.44127496E+03  d E =0.000000E+00  mag=     0.0027
  in kB      14.81034    14.97642    14.58988     0.23439     0.20882     0.12842
  largest force 27.2 meV/Å
point 2
DAV:   7    -0.441274350804E+03   -0.70829E-06   -0.53109E-06108588   0.154E-02
   1 F= -.44127435E+03 E0= -.44127435E+03  d E =0.000000E+00  mag=     0.0046
  in kB      15.57415    15.64604    15.65479    -0.07280     0.02572    -0.08756
  largest force 6.6 meV/Å
```

The last point's cell, positions and forces are:

```
  volume of cell :      241.01
      direct lattice vectors                 reciprocal lattice vectors
     5.591409327 -0.013775720 -0.003777640     0.178992408  0.047905031  0.042326323
    -1.866178433  6.971813584  0.001106282     0.000412242  0.143531280  0.086764520
    -0.462430085 -3.738770965  6.187105232     0.000109213  0.000003585  0.161636803

 POSITION                                       TOTAL-FORCE (eV/Angst)
 -----------------------------------------------------------------------------------
      3.37801      2.30536      3.49171         0.000032     -0.001362     -0.001167
     -1.17628      4.96359      2.32842         0.000163     -0.000087      0.000906
     -0.18155      0.65063      2.65826        -0.000143      0.000643      0.000965
      1.68013      5.60318      1.33913         0.000263      0.000823      0.000515
     -0.58787     -0.53177      5.44497        -0.000947      0.001977      0.002772
     -1.39596      2.14237      6.00569         0.000607      0.001306      0.000293
      0.76848      1.69900      4.78875         0.004491      0.000070     -0.000307
      0.85034      3.15819      2.27167         0.001428     -0.000731     -0.002502
      4.55594      0.60195      0.04237         0.000364     -0.000364     -0.000281
      1.57908     -2.54052      4.74113         0.001479     -0.000342      0.000567
      2.64386     -0.09108      3.82061         0.000996      0.002202      0.001846
      2.23029      1.26683      1.19650         0.000610      0.004118     -0.000336
     -1.16302      0.97092      4.43197        -0.001775     -0.005330     -0.003395
      5.40125     -0.70683      1.27816        -0.001951     -0.004136     -0.001829
      0.73970      4.97475      3.07666        -0.000889     -0.001675      0.000855
      1.65147      1.47292      3.02697        -0.001869     -0.000691      0.000912
      0.38645      3.11531      6.13815        -0.003447     -0.000607      0.001507
      4.46046      2.53320      1.40927         0.000782      0.000934      0.001655
      4.94776     -2.48429      4.17713        -0.000282      0.001590     -0.002901
      1.50216     -0.20869      6.04550         0.000089      0.001661     -0.000074
 -----------------------------------------------------------------------------------
    total drift:                               -0.004659      0.013817     -0.004032
```

At a target of 4.00 GPa the points were:

```
point 1
DAV:  38    -0.441227551258E+03   -0.14109E-05   -0.18033E-05 85128   0.347E-02
   1 F= -.44122755E+03 E0= -.44122755E+03  d E =0.000000E+00  mag=     0.6517
  in kB      35.37863    33.59211    32.65523     1.60352     0.88755     0.54533
  largest force 108.1 meV/Å
point 2
DAV:  11    -0.441226503078E+03    0.69681E-06   -0.32588E-06 97728   0.143E-02
   1 F= -.44122650E+03 E0= -.44122650E+03  d E =0.000000E+00  mag=     0.7226
  in kB      36.01895    35.76693    36.00989     0.09143     0.30656    -0.25566
  largest force 24.5 meV/Å
point 3
DAV:   7    -0.441227112714E+03    0.42485E-06   -0.18863E-06 66012   0.117E-02
   1 F= -.44122711E+03 E0= -.44122711E+03  d E =0.000000E+00  mag=     0.7238
  in kB      35.42780    35.40135    35.44344    -0.03457    -0.00170    -0.04496
  largest force 4.2 meV/Å
```

The last point's cell, positions and forces are:

```
  volume of cell :      238.24
      direct lattice vectors                 reciprocal lattice vectors
     5.570045482 -0.019801611 -0.005841297     0.179747982  0.048294343  0.042478893
    -1.866648761  6.940854719  0.007588075     0.000603563  0.144141788  0.086903882
    -0.458857863 -3.715418199  6.165708115     0.000169548 -0.000131641  0.162120665

 POSITION                                       TOTAL-FORCE (eV/Angst)
 -----------------------------------------------------------------------------------
      3.36731      2.30098      3.47795         0.001055      0.000093      0.000433
     -1.17812      4.94564      2.32603        -0.000846     -0.000612     -0.000611
     -0.19124      0.64962      2.65445        -0.000880      0.001531     -0.000254
      1.66779      5.56969      1.33700        -0.000464     -0.000725     -0.000244
     -0.58026     -0.53008      5.43312        -0.000465     -0.000135     -0.001042
     -1.40235      2.12796      5.98431        -0.000452     -0.000328     -0.000347
      0.76668      1.68998      4.78044         0.001548     -0.000386      0.000614
      0.84381      3.14542      2.25671        -0.000980     -0.000739     -0.000368
      4.54286      0.60198      0.04400        -0.000062     -0.000253     -0.000377
      1.57266     -2.52056      4.72785        -0.001639     -0.000119     -0.000085
      2.63676     -0.08923      3.81615        -0.000896     -0.000410      0.000471
      2.21296      1.26119      1.18946        -0.001747      0.000068     -0.000528
     -1.16731      0.96319      4.41634        -0.000897     -0.000515     -0.000729
      5.38283     -0.70478      1.26921        -0.000343      0.001972      0.001828
      0.73461      4.95343      3.07332         0.000152      0.002094     -0.000072
      1.63923      1.46712      3.02130        -0.000845     -0.001483     -0.000803
      0.37766      3.10093      6.12103         0.002477     -0.000893      0.001004
      4.43383      2.53091      1.39810         0.002377     -0.001803      0.003032
      4.93072     -2.47539      4.16125         0.002183      0.001419     -0.000726
      1.50048     -0.20842      6.03506         0.000723      0.001225     -0.001198
 -----------------------------------------------------------------------------------
    total drift:                               -0.002371      0.012268     -0.006021
```

At a target of 7.00 GPa the points were:

```
point 1
DAV:  46    -0.441097037869E+03   -0.23573E-06   -0.69340E-07 65964   0.799E-03
   1 F= -.44109704E+03 E0= -.44109704E+03  d E =0.000000E+00  mag=    -0.0036
  in kB      63.41400    63.48283    62.03576     0.75572     0.43298     0.61695
  largest force 75.4 meV/Å
point 2
DAV:  11    -0.441090013213E+03    0.70367E-06   -0.76833E-07 64560   0.668E-03
   1 F= -.44109001E+03 E0= -.44109001E+03  d E =0.000000E+00  mag=    -0.0080
  in kB      65.20100    65.31178    65.52762    -0.16552     0.06712    -0.22671
  largest force 12.5 meV/Å
point 3
DAV:   6    -0.441088376393E+03   -0.27517E-06   -0.36004E-06 96588   0.233E-02
   1 F= -.44108838E+03 E0= -.44108838E+03  d E =0.000000E+00  mag=    -0.0108
  in kB      65.57503    65.63749    65.80702    -0.14135    -0.01837    -0.16428
  largest force 4.4 meV/Å
```

The last point's cell, positions and forces are:

```
  volume of cell :      234.35
      direct lattice vectors                 reciprocal lattice vectors
     5.524854611 -0.039292630 -0.011877991     0.181442142  0.049198490  0.042794671
    -1.875923225  6.909640832  0.009992700     0.001218093  0.144929999  0.087144790
    -0.448735887 -3.693208683  6.148426442     0.000348544 -0.000140501  0.162584283

 POSITION                                       TOTAL-FORCE (eV/Angst)
 -----------------------------------------------------------------------------------
      3.34313      2.29062      3.45455        -0.000688     -0.000132      0.000810
     -1.18970      4.90599      2.30479         0.000774      0.000806      0.000194
     -0.20271      0.62927      2.65484         0.000096      0.001352     -0.000514
      1.62630      5.53089      1.32863         0.000268     -0.000263     -0.000570
     -0.58030     -0.52523      5.43950         0.001378     -0.000093     -0.000909
     -1.42614      2.11312      5.95730         0.000637     -0.000682     -0.000246
      0.75054      1.67863      4.76709        -0.000582     -0.000523      0.001037
      0.82347      3.12329      2.24865        -0.001413     -0.000576     -0.000125
      4.50966      0.59337      0.04211        -0.000620     -0.000565      0.000248
      1.56010     -2.50615      4.71528        -0.001315     -0.000972     -0.000315
      2.61677     -0.09362      3.80891        -0.000227     -0.000305     -0.000318
      2.19155      1.25332      1.18313        -0.001232     -0.000480     -0.000531
     -1.16938      0.95309      4.40158         0.000053      0.000612      0.000333
      5.34022     -0.72299      1.25862         0.000073      0.001382      0.000611
      0.71051      4.92516      3.06406         0.000671      0.001802     -0.000727
      1.61951      1.45545      3.01037        -0.000866     -0.000055      0.002080
      0.35013      3.08433      6.10290         0.003886     -0.001310     -0.001712
      4.38696      2.49957      1.38524        -0.000369      0.000470     -0.000376
      4.89798     -2.47564      4.14622         0.000682     -0.000873      0.000213
      1.49690     -0.19841      6.02375        -0.001206      0.000405      0.000817
 -----------------------------------------------------------------------------------
    total drift:                                0.015557      0.018462     -0.007637
```

At a target of 10.00 GPa the points were:

```
point 1
DAV:  34    -0.440915891948E+03   -0.66186E-06   -0.77445E-07 75624   0.599E-03
   1 F= -.44091589E+03 E0= -.44091589E+03  d E =0.000000E+00  mag=     0.1232
  in kB      93.03698    92.66562    90.37180     1.17007     0.55187     0.97231
  largest force 110.6 meV/Å
point 2
DAV:  26    -0.440905135280E+03   -0.63888E-06   -0.25467E-06 83736   0.933E-03
   1 F= -.44090514E+03 E0= -.44090514E+03  d E =0.000000E+00  mag=     0.0125
  in kB      94.96905    95.19753    95.46253    -0.23108     0.12321    -0.27431
  largest force 19.5 meV/Å
point 3
DAV:   7    -0.440901836052E+03   -0.84873E-06   -0.23741E-06 78924   0.141E-02
   1 F= -.44090184E+03 E0= -.44090184E+03  d E =0.000000E+00  mag=     0.0134
  in kB      95.40550    95.44282    95.53546    -0.11316     0.00200    -0.08230
  largest force 3.5 meV/Å
```

The last point's cell, positions and forces are:

```
  volume of cell :      230.84
      direct lattice vectors                 reciprocal lattice vectors
     5.489105977 -0.052290404 -0.015585623     0.182776333  0.049880692  0.043012751
    -1.880284110  6.876074016  0.015997692     0.001635640  0.145675969  0.087307800
    -0.441133201 -3.667535840  6.127669849     0.000460618 -0.000253450  0.163075636

 POSITION                                       TOTAL-FORCE (eV/Angst)
 -----------------------------------------------------------------------------------
      3.32556      2.28219      3.43602         0.000256      0.000645     -0.000053
     -1.19606      4.87586      2.29351         0.000048      0.000095     -0.000173
     -0.21365      0.61897      2.65322        -0.000086      0.000617     -0.001043
      1.59848      5.49180      1.32435         0.000701     -0.000976      0.000499
     -0.57617     -0.51936      5.43476         0.001687     -0.000315      0.000295
     -1.44134      2.10023      5.93275        -0.000665     -0.000890      0.000659
      0.74262      1.66941      4.75662        -0.000845     -0.001348      0.000486
      0.81010      3.10500      2.23748        -0.000496     -0.000449     -0.001166
      4.48511      0.58927      0.04361        -0.000925     -0.000129     -0.000123
      1.55044     -2.48619      4.70210        -0.002150     -0.000450     -0.000771
      2.59908     -0.09604      3.80282         0.000465     -0.000687      0.000161
      2.17041      1.24531      1.17685        -0.001884      0.001009     -0.000135
     -1.16922      0.94814      4.38742        -0.000510      0.000132      0.000742
      5.30759     -0.73026      1.24949        -0.000154      0.000426      0.000176
      0.69499      4.89888      3.05863        -0.001240      0.001796     -0.000324
      1.60292      1.44589      3.00216         0.001450      0.000962     -0.000782
      0.33228      3.06899      6.08600         0.003117      0.001473     -0.000332
      4.34824      2.48246      1.37401        -0.000027     -0.000760     -0.000321
      4.87088     -2.46976      4.13062         0.001268      0.000080      0.001471
      1.49433     -0.19284      6.01091        -0.000009     -0.001231      0.000734
 -----------------------------------------------------------------------------------
    total drift:                                0.016106      0.021212     -0.006252
```

Together, the points are:

| pressure (GPa) | volume (Å³/atom) | energy (meV/atom) | a, b, c (Å) | space group | cell's moment (μB) | largest atom's moment (μB) | Ga–O (Å) | Ir–O (Å) | Pb–O (Å) |
| --- | --- | --- | --- | --- | --- | --- | --- | --- | --- |
| -1.987 | 12.366 | 1.00 | 5.6535, 7.2681, 7.2948 | P1 | 0.00 | 0.00 | 1.9993 | 2.0182 | 2.4179 |
| 0.000 | 12.201 | 0.00 | 5.6210, 7.2420, 7.2689 | P1 | 0.00 | 0.00 | 1.9899 | 2.0139 | 2.4046 |
| 2.016 | 12.051 | 0.96 | 5.5914, 7.2173, 7.2438 | P1 | 0.00 | 0.00 | 1.9815 | 2.0097 | 2.3926 |
| 4.001 | 11.912 | 3.32 | 5.5701, 7.1875, 7.2132 | P1 | 0.72 | 0.12 | 1.9742 | 2.0058 | 2.3828 |
| 7.034 | 11.717 | 10.26 | 5.5250, 7.1598, 7.1864 | P1 | 0.01 | 0.00 | 1.9636 | 1.9999 | 2.3660 |
| 10.021 | 11.542 | 19.59 | 5.4894, 7.1285, 7.1550 | P1 | 0.01 | 0.00 | 1.9542 | 1.9944 | 2.3522 |

By 10.02 GPa the crystal's lengths have changed by -1.83% on average, and its mean bond lengths by -1.79% for Ga–O, -0.97% for Ir–O and -2.18% for Pb–O. The columns of bonds follow the same pairs of atoms at every pressure, those that at rest are within 1.2 times an atom's nearest distance and under 1 Å longer than the sum of the covalent radii, or else under 1.1 times that sum, counting only a cation's distances to anions.

The Birch–Murnaghan equation of third order is P = (3K/2)(x⁷ − x⁵)[1 + (3/4)(K′ − 4)(x² − 1)], with x = (V₀/V)^(1/3). With V₀ held at 12.201 Å³/atom, a fit to 6 points gives K = 155.9 ± 1.1 GPa and K′ = 5.33 ± 0.29, where the error bars are the standard errors of the fit. It returns the pressures -2.024 0.000 1.997 3.982 7.023 10.033 GPa, and misses none by more than 0.037. The same equation fitted to the energies, with V₀ free, gives V₀ = 12.201 Å³/atom, K = 153.7 GPa and K′ = 6.63. A single crystal under pressure has the same stress everywhere, so K should equal Reuss's bound from the elastic tensor, which is 152.8 GPa.

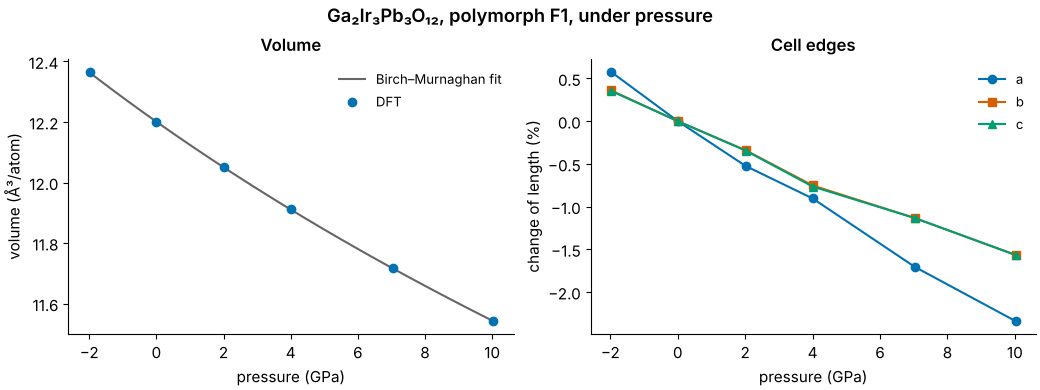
The volume of polymorph F1 against pressure (left), and the change in its cell's edges (right). That is the conventional P1 cell of these runs, whose a, b and c at rest are 5.62, 7.24 and 7.27 Å. At 10.02 GPa the volume is 5.4% smaller than at rest.

### As a strained film

The (0 1 −1) planes are the lattice's most widely spaced, with the normal (0.00, 0.89, -0.46), and are the one orientation tried for a film. That plane is stretched or squeezed equally in all directions, as a substrate would hold it, with a positive misfit for a stretch, while the atoms, the thickness and the tilt of the cell's third axis relax. The cell is bulk crystal, with no surface or interface.

At a misfit of -3.0% the points were:

```
point 1
DAV:  27    -0.440922373975E+03    0.74911E-06   -0.35159E-07 75636   0.667E-03
   1 F= -.44092237E+03 E0= -.44092237E+03  d E =0.000000E+00  mag=     0.0026
  in kB      68.70606     7.94134    58.36016    -1.71777    36.94723    -6.02629
  largest force 110.3 meV/Å
point 2
DAV:   9    -0.440926266172E+03    0.70362E-06   -0.40694E-06 95172   0.243E-02
   1 F= -.44092627E+03 E0= -.44092627E+03  d E =0.000000E+00  mag=     0.0008
  in kB      69.86109    14.08742    64.34254    -3.88999    35.96796    -6.80198
  largest force 17.8 meV/Å
point 3
DAV:   7    -0.440926342730E+03   -0.45638E-06   -0.15166E-06 73332   0.122E-02
   1 F= -.44092634E+03 E0= -.44092634E+03  d E =0.000000E+00  mag=     0.0004
  in kB      71.30049    15.18126    65.00624    -3.51455    35.88417    -6.78206
  largest force 3.1 meV/Å
point 4
DAV:   8    -0.440926368991E+03    0.22763E-06   -0.84430E-07 61680   0.109E-02
   1 F= -.44092637E+03 E0= -.44092637E+03  d E =0.000000E+00  mag=     0.0001
  in kB      70.81097    14.23407    64.25720    -3.47979    35.97966    -6.69974
  largest force 4.4 meV/Å
```

The last point's cell, positions and forces are:

```
  volume of cell :      236.99
      direct lattice vectors                 reciprocal lattice vectors
     5.452327634 -0.008437708  0.003125807     0.183456749  0.047839682  0.043942231
    -1.813701340  7.126369484 -0.186324091     0.000168339  0.142765464  0.091744084
    -0.446598717 -3.987120922  6.205286771    -0.000087359  0.004262673  0.163885541

 POSITION                                       TOTAL-FORCE (eV/Angst)
 -----------------------------------------------------------------------------------
      3.33416      2.28494      3.41385         0.000397      0.003608     -0.000212
     -1.17454      4.99353      2.14269        -0.000022      0.001162      0.000728
     -0.18554      0.58544      2.60688        -0.002053     -0.001052      0.001027
      1.60652      5.72940      1.15357         0.000532     -0.000623     -0.000166
     -0.57785     -0.66926      5.39385        -0.000729     -0.000212     -0.002482
     -1.35862      1.98938      5.88029        -0.001664     -0.003002      0.001301
      0.78093      1.56583      4.71263        -0.002168      0.001988     -0.001307
      0.85184      3.16632      2.19076         0.000219     -0.000127      0.001106
      4.47709      0.60334      0.02005         0.002963      0.002847     -0.001661
      1.55961     -2.74114      4.74809         0.002630     -0.001032     -0.000848
      2.58082     -0.14995      3.74799        -0.001366     -0.000224     -0.000180
      2.15695      1.31031      1.12120        -0.000328     -0.003600      0.000704
     -1.14659      0.83120      4.33752         0.000855      0.001175      0.001641
      5.25463     -0.77686      1.30458         0.001594      0.000655     -0.001246
      0.73037      5.01948      2.90267         0.000073     -0.000629      0.000631
      1.62508      1.44819      2.95321         0.002246     -0.000373     -0.001194
      0.38038      3.03023      5.96133        -0.001089      0.001241      0.000686
      4.35629      2.53014      1.32751        -0.001411     -0.000038     -0.000521
      4.82922     -2.64351      4.19811         0.000715     -0.001368      0.001579
      1.49546     -0.32646      5.98350        -0.001393     -0.000396      0.000413
 -----------------------------------------------------------------------------------
    total drift:                               -0.012525     -0.006210     -0.001311
```

At a misfit of -1.5% the points were:

```
point 1
DAV:  33    -0.441202460239E+03   -0.30355E-06   -0.13165E-07 74268   0.332E-03
   1 F= -.44120246E+03 E0= -.44120246E+03  d E =0.000000E+00  mag=     0.0788
  in kB      31.25626     2.03933    26.36829    -1.10031    17.88908    -3.31147
  largest force 66.8 meV/Å
point 2
DAV:   9    -0.441203561473E+03    0.38915E-07   -0.13824E-06 79356   0.132E-02
   1 F= -.44120356E+03 E0= -.44120356E+03  d E =0.000000E+00  mag=     0.0731
  in kB      31.51510     4.51586    28.83455    -2.13577    17.41614    -3.71058
  largest force 11.4 meV/Å
point 3
DAV:   6    -0.441203580097E+03   -0.31984E-06   -0.86095E-07 67152   0.124E-02
   1 F= -.44120358E+03 E0= -.44120358E+03  d E =0.000000E+00  mag=     0.0710
  in kB      32.24309     5.09218    29.23613    -1.97552    17.40409    -3.72161
  largest force 2.5 meV/Å
```

The last point's cell, positions and forces are:

```
  volume of cell :      240.38
      direct lattice vectors                 reciprocal lattice vectors
     5.536642579 -0.008584077  0.003183093     0.180664150  0.047709697  0.042952131
    -1.841697216  7.058030004 -0.093308747     0.000170333  0.142905055  0.089107052
    -0.453554802 -3.868023544  6.204193325    -0.000090129  0.002124761  0.162499409

 POSITION                                       TOTAL-FORCE (eV/Angst)
 -----------------------------------------------------------------------------------
      3.36316      2.29629      3.46273        -0.000123     -0.000828      0.000085
     -1.17253      4.99117      2.24299        -0.000450      0.000201      0.000079
     -0.18022      0.62300      2.63411         0.000079      0.000611     -0.000092
      1.65408      5.67564      1.24931        -0.000463     -0.000157      0.000595
     -0.58230     -0.60062      5.42171        -0.000132     -0.000354     -0.000256
     -1.37099      2.07001      5.95304         0.000356      0.000368      0.000045
      0.77892      1.63657      4.75640         0.000359      0.000545     -0.000000
      0.85527      3.16652      2.23590         0.000002     -0.000094      0.000565
      4.52720      0.60216      0.03320        -0.000197     -0.000546      0.000359
      1.57526     -2.64489      4.75174        -0.000015     -0.000310     -0.000018
      2.62140     -0.11909      3.79103        -0.000224     -0.000436      0.000287
      2.20311      1.28819      1.16420        -0.000380     -0.000476      0.000505
     -1.15552      0.90261      4.38944        -0.000674     -0.000430      0.000076
      5.34364     -0.73800      1.29521        -0.000084      0.000966     -0.000763
      0.74088      5.00399      2.99460         0.001807      0.001060     -0.000718
      1.64529      1.46308      2.99542        -0.000082      0.000180      0.000502
      0.39150      3.07770      6.05912         0.000108     -0.000793     -0.002354
      4.42267      2.53486      1.37613         0.000548      0.000072      0.000205
      4.90222     -2.56392      4.19426         0.000502     -0.000768      0.000318
      1.50139     -0.26808      6.02183        -0.000939      0.001187      0.000579
 -----------------------------------------------------------------------------------
    total drift:                                0.001430      0.001971     -0.011633
```

At a misfit of +1.5% the points were:

```
point 1
DAV:  36    -0.441222057054E+03    0.16142E-06   -0.32775E-07 75648   0.525E-03
   1 F= -.44122206E+03 E0= -.44122206E+03  d E =0.000000E+00  mag=     0.7577
  in kB     -34.35075   -10.38831   -32.90834     3.41250   -15.32141     4.28571
  largest force 160.3 meV/Å
point 2
DAV:  12    -0.441225844182E+03   -0.38615E-06   -0.52005E-07 63876   0.868E-03
   1 F= -.44122584E+03 E0= -.44122584E+03  d E =0.000000E+00  mag=     0.8112
  in kB     -33.42572   -13.13036   -34.55789     3.72317   -15.32971     6.26093
  largest force 32.6 meV/Å
point 3
DAV:   9    -0.441226002320E+03   -0.59910E-06   -0.99643E-07 62160   0.910E-03
   1 F= -.44122600E+03 E0= -.44122600E+03  d E =0.000000E+00  mag=     0.8137
  in kB     -33.05123   -12.50817   -33.81591     3.36218   -15.27309     6.53907
  largest force 6.0 meV/Å
```

The last point's cell, positions and forces are:

```
  volume of cell :      247.82
      direct lattice vectors                 reciprocal lattice vectors
     5.705297031  0.017477386 -0.010458960     0.175209454  0.046474462  0.041517729
    -1.865458004  6.948944088  0.093874125    -0.000282973  0.142694817  0.084089446
    -0.499692536 -3.654109118  6.199125505     0.000299893 -0.002082435  0.160109746

 POSITION                                       TOTAL-FORCE (eV/Angst)
 -----------------------------------------------------------------------------------
      3.43192      2.32867      3.55332        -0.000180      0.000888      0.000864
     -1.16839      4.99637      2.44005         0.000825     -0.000650      0.000296
     -0.16193      0.70914      2.68204         0.000066     -0.000565      0.000202
      1.76282      5.61089      1.44366         0.000863      0.000853      0.002133
     -0.60345     -0.46492      5.45881        -0.000546     -0.000147     -0.001082
     -1.39031      2.25194      6.10379         0.003043      0.000021      0.000951
      0.78417      1.78555      4.84372        -0.000992     -0.000881     -0.001720
      0.88051      3.19413      2.32538        -0.002416     -0.000404      0.001792
      4.62735      0.62153      0.05203        -0.001338      0.000744     -0.002253
      1.58909     -2.46713      4.74500        -0.000273     -0.000796     -0.001693
      2.65597     -0.06889      3.84349        -0.002274      0.000374     -0.001330
      2.27703      1.26424      1.23123        -0.005485     -0.002217      0.000614
     -1.13952      1.07400      4.50842         0.000191     -0.000150      0.002096
      5.51079     -0.64265      1.27432        -0.000435      0.002612      0.000099
      0.76413      5.00152      3.16971         0.000050     -0.001205     -0.002048
      1.68417      1.50310      3.06939         0.003799      0.000947     -0.000365
      0.41466      3.19006      6.24900         0.003253     -0.001890      0.000954
      4.56741      2.59330      1.45713         0.001696      0.001385     -0.000105
      5.02202     -2.41031      4.18266         0.000762      0.000530     -0.000760
      1.50341     -0.16474      6.07547        -0.000608      0.000551      0.001356
 -----------------------------------------------------------------------------------
    total drift:                               -0.002992     -0.005260      0.000560
```

At a misfit of +3.0% the points were:

```
point 1
DAV:  32    -0.441003419906E+03   -0.11639E-06   -0.23898E-07 75648   0.479E-03
   1 F= -.44100342E+03 E0= -.44100342E+03  d E =0.000000E+00  mag=     0.8654
  in kB     -60.74846   -17.21360   -58.49072     6.90861   -28.87867     9.83460
  largest force 184.2 meV/Å
point 2
DAV:  12    -0.441015977890E+03   -0.56470E-06   -0.16746E-06 78156   0.137E-02
   1 F= -.44101598E+03 E0= -.44101598E+03  d E =0.000000E+00  mag=     0.9514
  in kB     -55.72746   -19.39839   -58.39302     7.97089   -27.47889    14.07881
  largest force 35.7 meV/Å
point 3
DAV:  10    -0.441016427158E+03   -0.39747E-06   -0.66962E-07 71748   0.959E-03
   1 F= -.44101643E+03 E0= -.44101643E+03  d E =0.000000E+00  mag=     0.9679
  in kB     -54.31908   -18.72343   -56.94540     7.62808   -27.35672    14.74171
  largest force 14.7 meV/Å
point 4
DAV:  31    -0.441016442262E+03    0.90212E-06   -0.34855E-07 75648   0.481E-03
   1 F= -.44101644E+03 E0= -.44101644E+03  d E =0.000000E+00  mag=     0.9675
  in kB     -54.27192   -18.66567   -56.88718     7.64096   -27.34934    14.72434
  largest force 13.9 meV/Å
point 5
DAV:   6    -0.441016450933E+03    0.13246E-06   -0.20203E-06 84180   0.149E-02
   1 F= -.44101645E+03 E0= -.44101645E+03  d E =0.000000E+00  mag=     0.9683
  in kB     -54.26709   -18.57367   -56.78012     7.53334   -27.50334    14.65171
  largest force 3.4 meV/Å
```

The last point's cell, positions and forces are:

```
  volume of cell :      252.27
      direct lattice vectors                 reciprocal lattice vectors
     5.789711278  0.048824885 -0.026803927     0.172529591  0.045194999  0.041156556
    -1.856286960  6.916660049  0.186263931    -0.000820309  0.142156583  0.081757705
    -0.543793780 -3.566886671  6.196484397     0.000770964 -0.004077674  0.159102256

 POSITION                                       TOTAL-FORCE (eV/Angst)
 -----------------------------------------------------------------------------------
      3.47688      2.34896      3.59625        -0.000747     -0.000158     -0.000195
     -1.16494      5.00296      2.52899        -0.000603     -0.000014      0.000887
     -0.14225      0.75938      2.69886         0.000129     -0.000087     -0.000024
      1.82657      5.61648      1.54690        -0.000261     -0.000674      0.000144
     -0.62940     -0.39431      5.46932         0.000323     -0.000219     -0.000678
     -1.39351      2.35906      6.18499        -0.000068      0.000079     -0.000166
      0.79450      1.86499      4.88647         0.001610      0.000686     -0.000039
      0.90504      3.22412      2.37347         0.000055      0.000136     -0.000237
      4.67728      0.64358      0.05385        -0.000580      0.000516     -0.000222
      1.58019     -2.39666      4.73099         0.000407      0.000519     -0.000354
      2.62882     -0.05590      3.84311        -0.002379     -0.001116     -0.000004
      2.30214      1.26467      1.25209         0.000190     -0.000065     -0.000426
     -1.10222      1.18898      4.58543         0.002775     -0.000787      0.001698
      5.59006     -0.57652      1.26317        -0.000727     -0.000113     -0.000227
      0.77396      5.01924      3.24732         0.000051      0.000503     -0.000793
      1.70494      1.53115      3.09528         0.000534      0.000526      0.001549
      0.42770      3.26010      6.34303        -0.000853      0.000236     -0.001491
      4.65046      2.65651      1.48742         0.000186      0.000043      0.000746
      5.06390     -2.33768      4.17385        -0.000215     -0.000535     -0.000287
      1.49731     -0.12807      6.08224         0.000172      0.000524      0.000118
 -----------------------------------------------------------------------------------
    total drift:                               -0.011653     -0.010418      0.000536
```

The stress that the unstrained cell keeps does work on any strain, which would favour one sign. So the strain energy is the energy less V₀ σ₀:ε, where ε is the whole strain of the relaxed cell. Together, the points are:

| misfit (%) | energy (meV/atom) | strain energy (meV/atom) | from the elastic tensor (meV/atom) | mean tension in the plane (GPa) | strain along the normal (%) | space group | cell's moment (μB) | largest atom's moment (μB) |
| --- | --- | --- | --- | --- | --- | --- | --- | --- |
| -3.0 | 18.36 | 18.29 | 16.97 | -8.156 | 3.22 | P1 | 0.00 | 0.00 |
| -1.5 | 4.50 | 4.46 | 4.24 | -3.985 | 1.53 | P1 | 0.07 | 0.01 |
| 0.0 | 0.00 | 0.00 | 0.00 | 0.000 | 0.00 | P1 | 0.00 | 0.00 |
| 1.5 | 3.38 | 3.42 | 4.24 | 3.301 | -1.42 | P1 | 0.81 | 0.15 |
| 3.0 | 13.86 | 13.95 | 16.97 | 5.839 | -2.55 | P1 | 0.97 | 0.20 |

The elastic tensor gives this plane a biaxial modulus M of 247.6 GPa, an energy of M e² per volume, and a strain along the normal of -1.00 e. The strain energies depart from that as the response stops being linear.

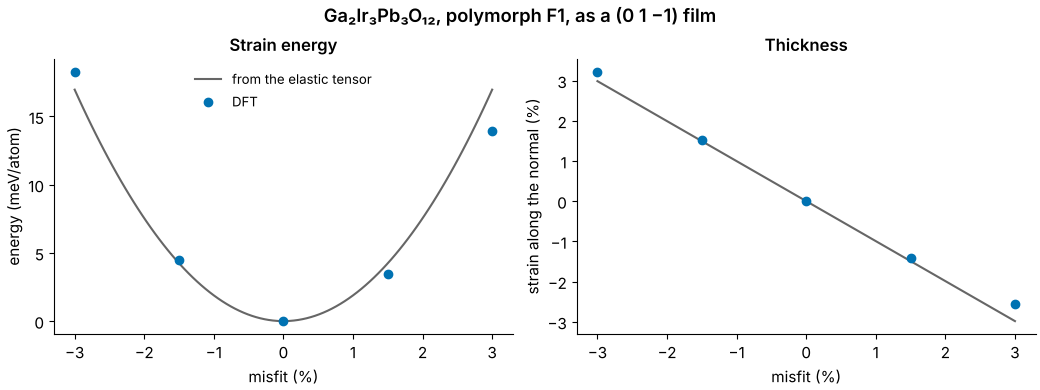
The strain energy of polymorph F1 when its (0 1 −1) plane is stretched or squeezed equally in all directions (left), and its strain along the normal (right). The grey lines are what the elastic tensor predicts.

### How far to trust it

The error bars are those of the fits, and leave out the functional's error and the effect of temperature. These runs follow this polymorph alone, in its own cell and symmetry, so they would miss most transitions.

## Ideal strength of Ga2Ir3Pb3O12, polymorph F1

The ideal strength is the highest stress that a perfect crystal bears before it gives way. A real one fails at its flaws far sooner, but the ideal strength sets the limit, and shows which bonds go first and whether shear or tension is the easier way to fail.

The values are for this polymorph's structure F1-1.

The settings and the unstrained structure are those of the elastic constants: VASP with plane waves up to 600 eV and r²SCAN+rVV10, in a cell of 20 atoms with a 8×7×7 k-mesh. In this calculation the cell at rest has no gap, so every cell's levels are filled by linear tetrahedra, whether or not its distortion opens one. There is no spin–orbit coupling. The atoms were given moments at the start, and these vanished in the unstrained cell. A load is applied in steps, each to the last one's relaxed cell. One strain is imposed, and the other five and the atoms relax until those stresses match the unstrained cell's, to forces under 10 meV/Å, or 20 after eight points. A relaxation starts from a guess in the open learned potential PET-OMat, where that stays near the start. That guess could break a bond too soon, so where the stress falls by over 3% straight after its highest, the step is done again without it. A load ends once its stress has fallen by about 2% from its highest, or after twelve steps, or at a step that doesn't settle. So only the first peak is found, which may be a slip or a change of structure rather than a fracture. The first pull is across the most widely spaced planes. The shear slides the most widely spaced planes along their shortest repeat, in one sense only. The cell keeps whatever symmetry the load leaves it, so a weaker way of failing that breaks that symmetry, or needs a larger cell, would be missed. The numbers of k-points and of points in the Fourier grids stay as they were, so along a stretch the k-mesh gets finer and the grids coarser.

For each point the listings have VASP's last cycle, its energy in eV and its stress, and then the largest force. The stress is in kbar, in the order xx, yy, zz, xy, yz, zx, and is positive in compression. In the tables it is multiplied by −0.1 and resolved on the load. It is the true stress, and the strain is the engineering one. Normal stresses first have the finite basis's offset taken off, which is 0.486 GPa, with tension positive, times the unstrained volume over the cell's own. The unstrained cell keeps a stress of -0.037 -0.039 -0.039 0.001 0.003 0.001 GPa, with tension positive and in the order xx, yy, zz, yz, xz, xy. Indices are the conventional cell's, and Cartesian directions refer to the frame that has x along a and y in the plane of a and b. The unstrained cell's last point was:

```
DAV:  14    -0.441293559828E+03   -0.31978E-08   -0.42237E-09 61284   0.672E-04
   1 F= -.44129356E+03 E0= -.44129356E+03  d E =0.000000E+00  mag=     0.0003
  in kB      -4.48270    -4.46193    -4.46814    -0.00978    -0.01384    -0.02794
```

### The pull across (0 1 −1)

In Cartesian axes the pull is along (0.00, 0.89, -0.46). Each step adds a strain of 3% to the last cell. At step 6 the stress fell when the relaxation started from the guess, so that run is set aside, and from that step on the listings are of runs without one.

Step 1:

```
point 1
DAV:  28    -0.441184051311E+03    0.71204E-06   -0.86773E-07 75900   0.678E-03
   1 F= -.44118405E+03 E0= -.44118405E+03  d E =0.000000E+00  mag=     0.0391
  in kB      -2.04208   -41.88404   -14.12605     1.00142    19.43581     0.82435
  largest force 70.0 meV/Å
point 2
DAV:   9    -0.441185455533E+03    0.86657E-07   -0.14301E-06 74700   0.149E-02
   1 F= -.44118546E+03 E0= -.44118546E+03  d E =0.000000E+00  mag=     0.0257
  in kB      -4.34862   -41.54658   -14.32371    -0.25780    19.51609    -0.15626
  largest force 11.1 meV/Å
point 3
DAV:   7    -0.441185487300E+03    0.90422E-06   -0.16713E-06 65076   0.924E-03
   1 F= -.44118549E+03 E0= -.44118549E+03  d E =0.000000E+00  mag=     0.0196
  in kB      -4.80204   -42.00928   -14.93827    -0.03365    19.46298    -0.02628
  largest force 3.9 meV/Å
```

The last point's cell, positions and forces are:

```
  volume of cell :      246.65
      direct lattice vectors                 reciprocal lattice vectors
     5.570039317  0.001097786 -0.002443328     0.179541562  0.046914577  0.042998635
    -1.840396888  7.148402542 -0.114807191     0.000011174  0.141323164  0.088969140
    -0.469322610 -3.939855430  6.258328160     0.000070300  0.002610848  0.161435983

 POSITION                                       TOTAL-FORCE (eV/Angst)
 -----------------------------------------------------------------------------------
      3.37723      2.30448      3.48355        -0.000641     -0.000043      0.000910
     -1.17521      5.06075      2.25375        -0.000995      0.000300     -0.000161
     -0.17594      0.63187      2.64212         0.000162     -0.000053      0.000037
      1.67151      5.76010      1.23922         0.000352     -0.000588      0.000750
     -0.59670     -0.61375      5.43478        -0.000017     -0.000240     -0.001000
     -1.36717      2.08472      6.00033        -0.000056      0.000027      0.000015
      0.78205      1.65317      4.77667        -0.000281      0.000201      0.000099
      0.86851      3.20358      2.25420        -0.000327     -0.000034      0.000851
      4.55047      0.60169      0.02499        -0.000403     -0.000304      0.000360
      1.58467     -2.70207      4.78539        -0.000497     -0.000310      0.000127
      2.61923     -0.12902      3.79956         0.000560     -0.000539      0.000699
      2.21141      1.29009      1.17064        -0.002163      0.000144     -0.000499
     -1.16012      0.90859      4.41993        -0.000595      0.000995     -0.000447
      5.37443     -0.74464      1.30698        -0.000007      0.000207     -0.000124
      0.74583      5.06031      2.99666         0.002674      0.000834      0.000528
      1.65634      1.47413      3.00720         0.000097     -0.000179      0.001234
      0.39693      3.10201      6.09092         0.002075     -0.001819     -0.002756
      4.45909      2.54935      1.38496        -0.001043      0.002231     -0.000337
      4.92656     -2.60401      4.22503         0.000117      0.000340      0.000293
      1.49059     -0.27655      6.04602         0.000991     -0.001168     -0.000578
 -----------------------------------------------------------------------------------
    total drift:                               -0.007534     -0.000269      0.004477
```

Step 2:

```
point 1
DAV:  33    -0.440862782222E+03   -0.61984E-06   -0.11461E-07 64935   0.314E-03
   1 F= -.44086278E+03 E0= -.44086278E+03  d E =0.000000E+00  mag=     0.0005
  in kB      -1.39952   -77.22282   -24.12278     0.99246    38.07304     0.97197
  largest force 52.7 meV/Å
point 2
DAV:   9    -0.440864164348E+03    0.73419E-06   -0.10845E-06 74025   0.131E-02
   1 F= -.44086416E+03 E0= -.44086416E+03  d E =0.000000E+00  mag=     0.0001
  in kB      -4.55421   -77.01696   -24.04429    -0.29907    37.91756    -0.11982
  largest force 11.9 meV/Å
point 3
DAV:   6    -0.440864211049E+03   -0.79942E-06   -0.14680E-06 67485   0.117E-02
   1 F= -.44086421E+03 E0= -.44086421E+03  d E =0.000000E+00  mag=     0.0000
  in kB      -4.37005   -76.99103   -24.14666    -0.07125    37.89771    -0.02924
  largest force 1.9 meV/Å
```

The last point's cell, positions and forces are:

```
  volume of cell :      249.40
      direct lattice vectors                 reciprocal lattice vectors
     5.519619490  0.008543346 -0.006844556     0.181154657  0.046347618  0.043938130
    -1.813862039  7.304606635 -0.226718004    -0.000103019  0.139708257  0.091306057
    -0.475535340 -4.126368997  6.313259524     0.000192700  0.005067367  0.161723348

 POSITION                                       TOTAL-FORCE (eV/Angst)
 -----------------------------------------------------------------------------------
      3.35875      2.30135      3.45529        -0.001065     -0.000133      0.001359
     -1.17604      5.14133      2.17142        -0.000553      0.000550      0.000689
     -0.18166      0.60373      2.62588         0.000708      0.000059     -0.000100
      1.64667      5.89323      1.13519         0.000419     -0.000015      0.000140
     -0.59854     -0.69233      5.41606         0.000212     -0.000440     -0.001777
     -1.35351      2.01487      5.97256         0.000873     -0.000021      0.000182
      0.78815      1.60505      4.75324        -0.000306      0.001167     -0.000013
      0.87427      3.23789      2.22529        -0.000105      0.000083      0.000895
      4.52012      0.60245      0.00510        -0.000834     -0.000639     -0.000116
      1.57718     -2.85314      4.81744        -0.000120     -0.000627     -0.000179
      2.58629     -0.16523      3.77340         0.000358     -0.000377     -0.000637
      2.16886      1.30156      1.14004        -0.000174     -0.001520      0.000103
     -1.16239      0.83717      4.39266        -0.001031      0.001155      0.000209
      5.32221     -0.78830      1.32824        -0.001012      0.000163     -0.000164
      0.74287      5.12746      2.91270         0.000083      0.000327      0.000106
      1.64564      1.46910      2.98052         0.000607      0.000578     -0.000326
      0.39010      3.07546      6.02812         0.001336     -0.000453     -0.001201
      4.42468      2.55683      1.34809        -0.000005      0.001000     -0.000792
      4.88311     -2.72003      4.26040         0.000189     -0.000787      0.001191
      1.47572     -0.33346      6.03546         0.000420     -0.000070      0.000432
 -----------------------------------------------------------------------------------
    total drift:                                0.008013     -0.015746      0.005000
```

Step 3:

```
point 1
DAV:  30    -0.440337026307E+03    0.85084E-06   -0.37066E-07 75000   0.470E-03
   1 F= -.44033703E+03 E0= -.44033703E+03  d E =0.000000E+00  mag=     0.0002
  in kB      -0.80068  -109.29403   -32.57131     0.97908    55.20941     0.65077
  largest force 64.7 meV/Å
point 2
DAV:  10    -0.440338554169E+03   -0.21047E-06   -0.11073E-06 65865   0.110E-02
   1 F= -.44033855E+03 E0= -.44033855E+03  d E =0.000000E+00  mag=     0.0000
  in kB      -4.41620  -109.39928   -32.81696    -0.29427    54.97648    -0.05576
  largest force 13.3 meV/Å
point 3
DAV:   6    -0.440338601103E+03    0.47925E-06   -0.14338E-06 69690   0.100E-02
   1 F= -.44033860E+03 E0= -.44033860E+03  d E =0.000000E+00  mag=     0.0000
  in kB      -4.74325  -109.82875   -33.27820    -0.01642    54.93085    -0.05161
  largest force 3.6 meV/Å
```

The last point's cell, positions and forces are:

```
  volume of cell :      252.41
      direct lattice vectors                 reciprocal lattice vectors
     5.469075869  0.018384598 -0.013257671     0.182801415  0.045701567  0.044880462
    -1.783924734  7.466879507 -0.337432589    -0.000237582  0.138092737  0.093487283
    -0.485930074 -4.316304513  6.374501817     0.000367614  0.007404953  0.161917071

 POSITION                                       TOTAL-FORCE (eV/Angst)
 -----------------------------------------------------------------------------------
      3.33901      2.30049      3.42753         0.000277      0.000124     -0.000232
     -1.17442      5.22646      2.09445        -0.001472     -0.000391      0.000330
     -0.18831      0.57410      2.61250        -0.000633     -0.000257      0.000047
      1.62753      6.03179      1.03124         0.000718      0.000003      0.000319
     -0.59749     -0.76622      5.39439        -0.001031      0.000417     -0.001638
     -1.34353      1.95066      5.95116        -0.000457     -0.000481      0.000137
      0.79172      1.56595      4.73113        -0.000302      0.000920      0.000034
      0.88123      3.27556      2.19561         0.000541     -0.000737      0.000822
      4.48551      0.60871     -0.01703        -0.000456      0.000488     -0.000666
      1.56530     -3.00428      4.85454         0.000117     -0.000343      0.000135
      2.55120     -0.19973      3.75137        -0.000704      0.000247     -0.000262
      2.12524      1.30760      1.11412         0.002927     -0.001099      0.001819
     -1.16584      0.77149      4.37213        -0.001037      0.000199     -0.000097
      5.27147     -0.83505      1.35337         0.000008     -0.000939      0.000413
      0.74019      5.19511      2.83343        -0.000172     -0.001926      0.001932
      1.63282      1.46424      2.95727        -0.002603     -0.001111     -0.001891
      0.38234      3.05072      5.97284         0.000447      0.002729     -0.001181
      4.38904      2.56439      1.31527         0.000432      0.001800     -0.001558
      4.83787     -2.83420      4.30188         0.000105      0.001549      0.001269
      1.46144     -0.38512      6.02499         0.003295     -0.001191      0.000270
 -----------------------------------------------------------------------------------
    total drift:                               -0.004640     -0.005128     -0.002307
```

Step 4:

```
point 1
DAV:  34    -0.439624630226E+03    0.20554E-06   -0.85931E-08 65070   0.277E-03
   1 F= -.43962463E+03 E0= -.43962463E+03  d E =0.000000E+00  mag=     0.0003
  in kB      -0.16891  -136.88789   -38.89764     1.34229    69.68308     0.17146
  largest force 89.6 meV/Å
point 2
DAV:   9    -0.439627365255E+03    0.10574E-06   -0.58790E-06116295   0.261E-02
   1 F= -.43962737E+03 E0= -.43962737E+03  d E =0.000000E+00  mag=     0.0001
  in kB      -3.89378  -136.34568   -40.00990    -0.30487    69.20645     0.03128
  largest force 28.2 meV/Å
point 3
DAV:   9    -0.439627537508E+03   -0.30735E-06   -0.11255E-06 64830   0.103E-02
   1 F= -.43962754E+03 E0= -.43962754E+03  d E =0.000000E+00  mag=     0.0000
  in kB      -5.06486  -137.01348   -40.96462    -0.09363    68.97958    -0.06978
  largest force 10.9 meV/Å
point 4
DAV:   6    -0.439627539639E+03   -0.98289E-06   -0.68860E-06107085   0.239E-02
   1 F= -.43962754E+03 E0= -.43962754E+03  d E =0.000000E+00  mag=     0.0000
  in kB      -4.49051  -136.56077   -40.36721    -0.10836    68.94572    -0.07076
  largest force 3.3 meV/Å
```

The last point's cell, positions and forces are:

```
  volume of cell :      255.68
      direct lattice vectors                 reciprocal lattice vectors
     5.417143960  0.027896809 -0.020443228     0.184539425  0.045124940  0.045759488
    -1.753907960  7.630613636 -0.451618114    -0.000343237  0.136623356  0.095483433
    -0.496827248 -4.509283424  6.450364025     0.000560832  0.009708612  0.161860248

 POSITION                                       TOTAL-FORCE (eV/Angst)
 -----------------------------------------------------------------------------------
      3.31756      2.29675      3.40607        -0.000370      0.001138      0.000011
     -1.17290      5.30316      2.02206         0.000692     -0.000667      0.000296
     -0.19569      0.53933      2.60040         0.000226      0.000481     -0.000735
      1.61327      6.17177      0.91995        -0.000261      0.000585     -0.000812
     -0.59256     -0.83752      5.37338         0.000958     -0.000350      0.000343
     -1.33819      1.89121      5.94332         0.000603     -0.000158     -0.000548
      0.78436      1.53162      4.71079        -0.001707      0.001856      0.000493
      0.88738      3.31092      2.16502        -0.000052     -0.000876      0.000142
      4.44494      0.62838     -0.04831         0.000490     -0.000577      0.000275
      1.54942     -3.15189      4.90458        -0.000262     -0.000378     -0.000215
      2.51406     -0.23228      3.73954         0.000126     -0.001213     -0.000763
      2.08892      1.31012      1.09649         0.002452     -0.002199     -0.000279
     -1.16533      0.70837      4.36113         0.000615      0.000715      0.000137
      5.22597     -0.89572      1.39193        -0.000194      0.001198     -0.000311
      0.73427      5.25389      2.75967        -0.000975     -0.000600      0.001309
      1.61728      1.45563      2.94073        -0.001532      0.000444     -0.000460
      0.37513      3.02515      5.92818        -0.000456      0.000204      0.001743
      4.34690      2.56505      1.29290         0.000362     -0.000387      0.000008
      4.78772     -2.94784      4.35868         0.000771      0.000056      0.001050
      1.45106     -0.43771      6.01829        -0.001485      0.000729     -0.001686
 -----------------------------------------------------------------------------------
    total drift:                                0.010420      0.010637     -0.000210
```

Step 5:

```
point 1
DAV:  30    -0.438767714973E+03   -0.67434E-07   -0.34286E-07 75348   0.621E-03
   1 F= -.43876771E+03 E0= -.43876771E+03  d E =0.000000E+00  mag=     0.0137
  in kB      -1.70787  -152.82021   -42.61697     0.39353    79.13727    -0.07192
  largest force 136.9 meV/Å
point 2
DAV:  18    -0.438771283172E+03    0.48437E-06   -0.68497E-07 61464   0.901E-03
   1 F= -.43877128E+03 E0= -.43877128E+03  d E =0.000000E+00  mag=     0.0007
  in kB      -4.79207  -152.88589   -44.71624    -0.35604    77.38432    -0.02902
  largest force 26.9 meV/Å
point 3
DAV:   9    -0.438771425118E+03   -0.34472E-06   -0.13620E-06 61392   0.104E-02
   1 F= -.43877143E+03 E0= -.43877143E+03  d E =0.000000E+00  mag=     0.0031
  in kB      -4.37527  -152.48501   -44.81804    -0.08563    77.46931    -0.04399
  largest force 9.2 meV/Å
```

The last point's cell, positions and forces are:

```
  volume of cell :      259.36
      direct lattice vectors                 reciprocal lattice vectors
     5.364121970  0.037242433 -0.024646065     0.186326365  0.044733015  0.046389431
    -1.724107746  7.783201828 -0.580290737    -0.000494881  0.135621131  0.097226890
    -0.503704904 -4.704434533  6.559620102     0.000656294  0.012165671  0.161223236

 POSITION                                       TOTAL-FORCE (eV/Angst)
 -----------------------------------------------------------------------------------
      3.29380      2.28172      3.40511        -0.000509     -0.000380     -0.002447
     -1.16853      5.34343      1.95220         0.000435     -0.000811      0.000786
     -0.20102      0.49178      2.58952        -0.001877      0.002250     -0.000412
      1.61253      6.30819      0.78163        -0.001812      0.001460     -0.001042
     -0.58102     -0.90982      5.36367         0.000351     -0.000624     -0.000602
     -1.33155      1.83426      5.96468         0.000230     -0.001185     -0.000645
      0.76077      1.49398      4.69534         0.001364     -0.000768      0.000162
      0.89355      3.32939      2.13921        -0.002297     -0.003131      0.000049
      3.89204     -4.01841      6.45327         0.000545      0.000215     -0.000040
      1.52833     -3.29157      4.98285        -0.000107     -0.001329      0.003052
      2.47947     -0.26427      3.75016         0.000131     -0.000434     -0.000535
      2.07100      1.31077      1.09416         0.009026      0.001442      0.001426
     -1.16131      0.64285      4.36815        -0.002686      0.003114      0.000927
      5.19483     -0.98656      1.46171         0.000757      0.000570     -0.001673
      0.72468      5.28118      2.69902         0.002446      0.001297     -0.003035
      1.60029      1.43563      2.93790        -0.002897     -0.001830     -0.000129
      0.37786      2.99171      5.90046        -0.002209      0.000876      0.002336
      4.29593      2.55450      1.29231         0.000193     -0.003074      0.002227
      4.73052     -3.05801      4.45161        -0.000741     -0.000309      0.000393
      1.44981     -0.49835      6.02420        -0.000342      0.002649     -0.000797
 -----------------------------------------------------------------------------------
    total drift:                               -0.002205     -0.017766      0.002523
```

Step 6:

```
point 1
DAV:  42    -0.437722404409E+03    0.76961E-07   -0.64908E-07 65190   0.757E-03
   1 F= -.43772240E+03 E0= -.43772240E+03  d E =0.000000E+00  mag=     0.0051
  in kB     -36.21036  -201.39236   -80.58849     0.01763    84.97849    -0.09721
  largest force 542.4 meV/Å
point 2
DAV:  21    -0.437843537313E+03    0.86876E-06   -0.64860E-07 65595   0.613E-03
   1 F= -.43784354E+03 E0= -.43784354E+03  d E =0.000000E+00  mag=     0.0010
  in kB      -0.97474  -143.48921   -35.14158    -1.10370    72.51428     0.05390
  largest force 473.5 meV/Å
point 3
DAV:  13    -0.437851303170E+03   -0.81409E-06   -0.15721E-06 72045   0.114E-02
   1 F= -.43785130E+03 E0= -.43785130E+03  d E =0.000000E+00  mag=    -0.0009
  in kB       2.02470  -141.50441   -36.22330    -1.21539    75.51026    -0.36184
  largest force 236.8 meV/Å
point 4
DAV:  13    -0.437866798888E+03   -0.18828E-06   -0.66204E-07 65625   0.786E-03
   1 F= -.43786680E+03 E0= -.43786680E+03  d E =0.000000E+00  mag=    -0.0128
  in kB      -4.79333  -149.24033   -46.00033     0.11963    77.37402    -0.14739
  largest force 161.6 meV/Å
point 5
DAV:  18    -0.437872267659E+03   -0.52002E-06   -0.64000E-07 65010   0.730E-03
   1 F= -.43787227E+03 E0= -.43787227E+03  d E =0.000000E+00  mag=     0.0000
  in kB      -5.20882  -142.08426   -41.63258    -0.48959    70.92332     0.20612
  largest force 169.3 meV/Å
point 6
DAV:  12    -0.437876689702E+03   -0.68544E-06   -0.77786E-07 64980   0.116E-02
   1 F= -.43787669E+03 E0= -.43787669E+03  d E =0.000000E+00  mag=    -0.0014
  in kB      -3.81366  -138.58796   -41.61366    -0.92110    71.45929     0.35014
  largest force 55.6 meV/Å
point 7
DAV:  16    -0.437878494562E+03   -0.64079E-06   -0.14503E-06 64980   0.929E-03
   1 F= -.43787849E+03 E0= -.43787849E+03  d E =0.000000E+00  mag=     0.0005
  in kB      -3.40364  -135.54943   -41.16039    -0.98416    70.94501     0.29573
  largest force 32.5 meV/Å
point 8
DAV:  12    -0.437878831658E+03    0.28446E-06   -0.89074E-07 64845   0.106E-02
   1 F= -.43787883E+03 E0= -.43787883E+03  d E =0.000000E+00  mag=     0.0027
  in kB      -3.92232  -134.66831   -42.01718    -1.02012    70.35435     0.60665
  largest force 15.3 meV/Å
point 9
DAV:  12    -0.437878876342E+03    0.68341E-06   -0.28456E-06 74205   0.995E-03
   1 F= -.43787888E+03 E0= -.43787888E+03  d E =0.000000E+00  mag=    -0.0006
  in kB      -4.39916  -135.41290   -42.27002    -1.11802    70.46824     0.56430
  largest force 7.0 meV/Å
```

The last point's cell, positions and forces are:

```
  volume of cell :      267.06
      direct lattice vectors                 reciprocal lattice vectors
     5.344761374  0.110506924 -0.048489436     0.186633141  0.043092714  0.046848313
    -1.607104114  7.810677667 -0.782192674    -0.001955210  0.137404647  0.097630204
    -0.595557410 -4.890626832  6.871136010     0.001094489  0.015945900  0.156980924

 POSITION                                       TOTAL-FORCE (eV/Angst)
 -----------------------------------------------------------------------------------
      3.27589      2.22182      3.49367         0.000465     -0.000687     -0.000157
     -1.14613      5.23927      1.90566         0.000682     -0.001953      0.001820
     -0.19559      0.41925      2.61558        -0.000770      0.000839     -0.000826
      1.79553      6.45810      0.43730         0.000591      0.000907      0.000436
     -0.55850     -0.98708      5.42722        -0.000491     -0.000616     -0.000919
     -1.26492      1.70781      6.13339        -0.000610      0.000166      0.001651
      0.72717      1.42451      4.72497         0.000797      0.000636     -0.001334
      0.86057      3.21131      2.23180        -0.001320      0.000030     -0.000033
      3.77770     -4.03256      6.65442         0.000505     -0.000421     -0.002091
      1.38545     -3.40400      5.24709        -0.000337      0.000860     -0.000732
      2.46021     -0.33500      3.84265        -0.000590      0.000352      0.000663
      2.12255      1.29256      1.14967         0.001692      0.001325      0.000745
     -1.15956      0.55453      4.45628         0.000932      0.000023     -0.000371
     -1.70471      6.67685      0.79468        -0.000959      0.000940     -0.006879
      0.69212      5.13739      2.78168         0.000022     -0.001102      0.002825
      1.58929      1.36321      2.99411        -0.001026     -0.000812      0.001149
      0.43617      2.89508      5.97087         0.001842     -0.001369      0.000235
      4.23671      2.53390      1.36283        -0.002004     -0.001518      0.003434
      4.59906     -3.07246      4.70341        -0.000932      0.002109     -0.000302
      1.46371     -0.54635      6.10301         0.001511      0.000290      0.000687
 -----------------------------------------------------------------------------------
    total drift:                               -0.008257      0.004005      0.001439
```

The table follows the longest of each kind of bond that the unstrained crystal has, which are the contacts within 1.2 times an atom's nearest distance and under 1 Å longer than the sum of the covalent radii, or else under 1.1 times that sum, counting only a cation's distances to anions. Together, the steps are:

| strain (%) | stress (GPa) | energy (meV/atom) | volume (Å³/atom) | space group | cell's moment (μB) | largest atom's moment (μB) | longest Ga–O (Å) | longest Ir–O (Å) | longest Pb–O (Å) |
| --- | --- | --- | --- | --- | --- | --- | --- | --- | --- |
| 0.00 | -0.040 | 0.00 | 12.201 | P1 | 0.00 | 0.00 | 2.195 | 2.082 | 2.605 |
| 3.00 | 4.738 | 5.40 | 12.333 | P1 | 0.02 | 0.00 | 2.160 | 2.106 | 2.658 |
| 6.09 | 9.202 | 21.47 | 12.470 | P1 | 0.00 | 0.00 | 2.129 | 2.136 | 2.720 |
| 9.27 | 13.381 | 47.75 | 12.621 | P1 | 0.00 | 0.00 | 2.143 | 2.176 | 2.789 |
| 12.55 | 16.789 | 83.30 | 12.784 | P1 | 0.00 | 0.00 | 2.238 | 2.236 | 2.857 |
| 15.93 | 18.842 | 126.11 | 12.968 | P1 | 0.00 | 0.00 | 2.428 | 2.349 | 2.988 |
| 19.43 | 16.885 | 170.73 | 13.353 | P1 | 0.00 | 0.00 | 2.711 | 2.908 | 3.414 |

In the relaxed steps the other five stresses stay within 0.194 GPa of the unstrained cell's. The first step's rise in stress over its strain is 159.3 GPa, where the elastic tensor, calculated separately, gives 162.4 for a very small one. The work of a step is the mean of stress times volume at its two ends, times its logarithmic strain, summed over the components. Up to step 5 that comes to 125.3 meV per atom, against a rise in energy of 126.1.

The highest stress is 18.84 GPa, at step 5, so the peak lies at a strain between 12.6 and 19.4%. If the curve bends downwards, no step rises by more than the one before it, so the peak is at most 2 × 18.842 − 16.789 = 20.89 GPa. The strength is then 18.84 to 20.89 GPa. At step 6 the bond that has stretched most in proportion, which need not be the longest, is Ir–O, from 2.08 Å at rest to 2.91.

### The pull along [1 0 0]

In Cartesian axes the pull is along (1.00, 0.00, 0.00). Each step adds a strain of 3% to the last cell. At step 4 the stress fell when the relaxation started from the guess, so that run is set aside, and from that step on the listings are of runs without one.

Step 1:

```
point 1
DAV:  35    -0.441187227556E+03    0.16160E-06   -0.33799E-07 75648   0.493E-03
   1 F= -.44118723E+03 E0= -.44118723E+03  d E =0.000000E+00  mag=     0.0002
  in kB     -49.09809    -2.60308    -1.22579    -0.05952     1.24288    -0.04225
  largest force 86.7 meV/Å
point 2
DAV:  13    -0.441189795984E+03    0.47486E-06   -0.93257E-06124872   0.148E-02
   1 F= -.44118980E+03 E0= -.44118980E+03  d E =0.000000E+00  mag=    -0.0001
  in kB     -49.04564    -4.53574    -4.34928     0.26714     0.07117     0.04811
  largest force 18.3 meV/Å
point 3
DAV:   7    -0.441189913292E+03    0.22002E-06   -0.33331E-06 87180   0.161E-02
   1 F= -.44118991E+03 E0= -.44118991E+03  d E =0.000000E+00  mag=     0.0053
  in kB     -49.08109    -4.79101    -4.86093     0.08211     0.01229     0.00082
  largest force 6.8 meV/Å
```

The last point's cell, positions and forces are:

```
  volume of cell :      247.69
      direct lattice vectors                 reciprocal lattice vectors
     5.789637625  0.041031435 -0.000968811     0.172402427  0.046146893  0.042371082
    -1.865199385  6.947766898  0.022351234    -0.001001621  0.143382735  0.086883781
    -0.511687621 -3.720606955  6.134151581     0.000030878 -0.000515161  0.162711840

 POSITION                                       TOTAL-FORCE (eV/Angst)
 -----------------------------------------------------------------------------------
      3.47251      2.29968      3.49892         0.001918     -0.001122     -0.000013
     -1.16502      4.96564      2.34939         0.001225      0.001404      0.001237
     -0.13939      0.69482      2.62474         0.000834      0.001615      0.000355
      1.82452      5.62297      1.36940        -0.000918     -0.000654      0.001792
     -0.61298     -0.51748      5.38159        -0.001400      0.002523     -0.001306
     -1.35703      2.21858      5.99453        -0.000457      0.001154      0.001514
      0.79281      1.71553      4.75695         0.002518     -0.001599     -0.002435
      0.89515      3.16568      2.25245         0.003075      0.000727      0.000655
      4.68907      0.61049      0.02723         0.002512      0.000424      0.000291
      1.61244     -2.51524      4.69413         0.000145      0.000505     -0.001755
      2.70311     -0.08195      3.79651        -0.004832     -0.001013     -0.002496
      2.36100      1.29593      1.20229         0.004112      0.002108      0.002071
     -1.15010      1.02405      4.42684         0.001470      0.000899      0.002156
      5.59107     -0.64066      1.26426         0.000035     -0.002691      0.001118
      0.79283      4.98229      3.06918        -0.001925     -0.002121     -0.000244
      1.72308      1.48561      3.01301        -0.005141     -0.004371     -0.000143
      0.45751      3.14009      6.11189        -0.002129      0.001545      0.001947
      4.64853      2.59156      1.41634        -0.001255      0.001408      0.000935
      5.07674     -2.42697      4.12617        -0.000796      0.001265     -0.002125
      1.51291     -0.22853      5.99880         0.001007     -0.002004     -0.003555
 -----------------------------------------------------------------------------------
    total drift:                               -0.006234     -0.005231     -0.005182
```

Step 2:

```
point 1
DAV:  46    -0.440910825557E+03    0.78529E-07   -0.46267E-07 61368   0.672E-03
   1 F= -.44091083E+03 E0= -.44091083E+03  d E =0.000000E+00  mag=    -0.0007
  in kB     -83.45390    -3.57352    -1.46961     0.37395     1.52060    -0.22054
  largest force 111.6 meV/Å
point 2
DAV:  19    -0.440919570348E+03   -0.55366E-06   -0.10986E-06 63780   0.901E-03
   1 F= -.44091957E+03 E0= -.44091957E+03  d E =0.000000E+00  mag=     0.0004
  in kB     -77.54988    -4.61521    -4.42321     0.13983     0.37978     0.14107
  largest force 46.5 meV/Å
point 3
DAV:  11    -0.440919818317E+03   -0.84396E-06   -0.10550E-06 61440   0.104E-02
   1 F= -.44091982E+03 E0= -.44091982E+03  d E =0.000000E+00  mag=    -0.0006
  in kB     -77.37054    -4.34013    -4.43751    -0.06578    -0.02187    -0.02313
  largest force 4.9 meV/Å
```

The last point's cell, positions and forces are:

```
  volume of cell :      252.47
      direct lattice vectors                 reciprocal lattice vectors
     5.964129181  0.121615685  0.003143891     0.166754662  0.043747054  0.042408322
    -1.827378111  6.910807766  0.056506407    -0.002965952  0.143206032  0.086905674
    -0.573425701 -3.690536319  6.061817211    -0.000058838 -0.001357612  0.164134930

 POSITION                                       TOTAL-FORCE (eV/Angst)
 -----------------------------------------------------------------------------------
      3.57880      2.29603      3.51424        -0.001216      0.001927     -0.000603
     -1.14001      4.94622      2.36208         0.000609     -0.001463      0.001979
     -0.08183      0.74946      2.58273         0.001439     -0.000565     -0.000605
      1.97309      5.63856      1.40903        -0.001098     -0.000149      0.001008
     -0.64764     -0.48660      5.29978         0.000292     -0.004829     -0.000986
     -1.29672      2.31825      5.97919        -0.001101      0.000789      0.000211
      0.83139      1.74684      4.72313         0.001629      0.000992     -0.000972
      0.96448      3.18297      2.22287        -0.002777     -0.000743      0.000066
      4.81399      0.63905      0.02622         0.000387      0.000718     -0.000936
      1.63123     -2.47274      4.63396        -0.001505      0.000910     -0.001948
      2.68614     -0.08598      3.75964        -0.000534     -0.001028      0.000397
      2.50266      1.34544      1.21055        -0.002958      0.002255     -0.002319
     -1.08170      1.12058      4.43100         0.001486      0.002335      0.002551
      5.76763     -0.53633      1.25342         0.000083      0.002149     -0.001672
      0.84506      4.98730      3.05776         0.001865      0.000384     -0.003177
      1.79177      1.50730      2.99265        -0.000390     -0.000618      0.002531
      0.54611      3.17726      6.08508         0.001844     -0.001167      0.000824
      4.82363      2.68416      1.41281         0.000524     -0.001351      0.000746
      5.16039     -2.34899      4.07069         0.002420     -0.001662      0.001560
      1.51345     -0.24039      5.93982        -0.001001      0.001117      0.001347
 -----------------------------------------------------------------------------------
    total drift:                                0.000326      0.005138      0.005212
```

Step 3:

```
point 1
DAV:  31    -0.440582848613E+03    0.95718E-06   -0.12087E-07 75648   0.282E-03
   1 F= -.44058285E+03 E0= -.44058285E+03  d E =0.000000E+00  mag=     1.0000
  in kB     -92.99525    -0.56129    -3.99891     0.01171     2.25781     2.52623
  largest force 289.4 meV/Å
point 2
DAV:  13    -0.440605960134E+03    0.32642E-06   -0.19667E-06 85872   0.102E-02
   1 F= -.44060596E+03 E0= -.44060596E+03  d E =0.000000E+00  mag=     1.0000
  in kB     -90.25399    -5.45177    -5.49292     2.32410     1.42429    -0.37560
  largest force 147.9 meV/Å
point 3
DAV:  13    -0.440610991806E+03   -0.26296E-06   -0.40912E-07 66300   0.587E-03
   1 F= -.44061099E+03 E0= -.44061099E+03  d E =0.000000E+00  mag=     1.0000
  in kB     -87.01285    -3.69674    -4.08885    -0.09593    -0.46425     0.24491
  largest force 29.8 meV/Å
point 4
DAV:   8    -0.440611435478E+03    0.14174E-06   -0.32172E-06 89028   0.196E-02
   1 F= -.44061144E+03 E0= -.44061144E+03  d E =0.000000E+00  mag=     1.0000
  in kB     -85.56119    -3.84331    -4.04985    -0.03619     0.02251     0.05251
  largest force 11.2 meV/Å
point 5
DAV:   8    -0.440611555264E+03   -0.95432E-06   -0.57664E-06112344   0.179E-02
   1 F= -.44061156E+03 E0= -.44061156E+03  d E =0.000000E+00  mag=     1.0000
  in kB     -84.74580    -4.15443    -4.17478    -0.10223     0.02906     0.01966
  largest force 6.1 meV/Å
```

The last point's cell, positions and forces are:

```
  volume of cell :      257.74
      direct lattice vectors                 reciprocal lattice vectors
     6.145689954  0.234616260 -0.031663611     0.161392308  0.040556906  0.043658875
    -1.756030422  6.890645237  0.090395211    -0.004998016  0.142705144  0.087314528
    -0.693096921 -3.688276187  5.988371966     0.000928810 -0.001939706  0.165903118

 POSITION                                       TOTAL-FORCE (eV/Angst)
 -----------------------------------------------------------------------------------
      3.69373      2.31649      3.45888         0.000587     -0.000663      0.000310
     -1.08880      4.94724      2.34548         0.002050      0.002316     -0.001518
     -0.02963      0.81611      2.54597        -0.000176      0.000812     -0.000907
      2.05559      5.64077      1.43778        -0.001546     -0.000614     -0.000387
     -0.69739     -0.45833      5.22160         0.001704      0.001413      0.001326
     -1.26976      2.43659      5.89785        -0.001277      0.000067     -0.000496
      0.86964      1.77822      4.68969        -0.001859     -0.000791      0.000149
      1.01032      3.21493      2.18674         0.002675      0.000464      0.003125
      4.93219      0.63840      0.02031         0.001716     -0.000616      0.001196
      1.64750     -2.41533      4.56947        -0.000970     -0.001146      0.002172
      2.68501     -0.06522      3.72572         0.001699      0.000278      0.001786
      2.54710      1.37116      1.19192        -0.002662     -0.001335      0.001382
     -1.05664      1.16647      4.37846        -0.002321      0.000228     -0.000371
     -0.11928     -0.59560      1.22821         0.001151      0.000602      0.000898
      0.91177      5.02096      3.03599        -0.003895     -0.002558     -0.003935
      1.85042      1.54618      2.97190        -0.000857      0.001544     -0.004835
      0.59497      3.19921      6.04648         0.001105      0.003923     -0.002028
      5.01328      2.85753      1.33112         0.000648      0.000483     -0.001115
      3.48828      4.59853      4.09211         0.001809     -0.002526      0.002594
      1.46811     -0.23450      5.90002         0.000420     -0.001881      0.000655
 -----------------------------------------------------------------------------------
    total drift:                               -0.010073      0.003541     -0.012468
```

Step 4:

```
point 1
DAV:  28    -0.440030375782E+03    0.74309E-06   -0.27748E-07 75648   0.502E-03
   1 F= -.44003038E+03 E0= -.44003038E+03  d E =0.000000E+00  mag=     1.0000
  in kB    -161.21309   -29.81636   -34.25076     0.45409     1.13994    -2.69162
  largest force 576.5 meV/Å
point 2
DAV:  17    -0.440208357294E+03   -0.47764E-06   -0.38783E-07 75648   0.667E-03
   1 F= -.44020836E+03 E0= -.44020836E+03  d E =0.000000E+00  mag=     1.0002
  in kB     -93.82759     2.01739    -2.04390     3.79637    -2.20441     0.76635
  largest force 577.2 meV/Å
point 3
DAV:  14    -0.440221529120E+03   -0.83091E-07   -0.92713E-07 75720   0.874E-03
   1 F= -.44022153E+03 E0= -.44022153E+03  d E =0.000000E+00  mag=     1.0004
  in kB     -72.35727     2.74592     1.98649     7.75978    -1.09214    -4.94783
  largest force 650.0 meV/Å
point 4
DAV:  14    -0.440261252989E+03    0.63426E-06   -0.76105E-07 75540   0.857E-03
   1 F= -.44026125E+03 E0= -.44026125E+03  d E =0.000000E+00  mag=     1.0005
  in kB     -75.72522    -1.69138    -3.36038    -0.48317     1.04391     0.35363
  largest force 144.3 meV/Å
point 5
DAV:  13    -0.440260264352E+03    0.20605E-06   -0.57822E-07 71892   0.672E-03
   1 F= -.44026026E+03 E0= -.44026026E+03  d E =0.000000E+00  mag=     1.0002
  in kB     -81.43358    -5.86031    -5.65035    -2.81418     0.22242     1.21491
  largest force 159.8 meV/Å
point 6
DAV:  13    -0.440265928397E+03   -0.49991E-06   -0.53846E-07 67116   0.704E-03
   1 F= -.44026593E+03 E0= -.44026593E+03  d E =0.000000E+00  mag=     1.0006
  in kB     -76.35700    -3.15078    -3.59060    -0.87579    -0.37427     0.37299
  largest force 71.4 meV/Å
point 7
DAV:   9    -0.440266256921E+03   -0.75745E-06   -0.23477E-06 84252   0.130E-02
   1 F= -.44026626E+03 E0= -.44026626E+03  d E =0.000000E+00  mag=     1.0003
  in kB     -76.64203    -3.80774    -3.74333    -1.09573     0.48843     0.29601
  largest force 70.5 meV/Å
point 8
DAV:  12    -0.440266823290E+03   -0.48747E-06   -0.26617E-07 61392   0.559E-03
   1 F= -.44026682E+03 E0= -.44026682E+03  d E =0.000000E+00  mag=     1.0005
  in kB     -75.08181    -4.51721    -4.40657    -1.02478    -0.06492     0.50965
  largest force 29.5 meV/Å
point 9
DAV:   8    -0.440266876869E+03   -0.98207E-07   -0.22260E-06 74232   0.170E-02
   1 F= -.44026688E+03 E0= -.44026688E+03  d E =0.000000E+00  mag=     1.0006
  in kB     -75.42279    -3.91309    -3.89898    -0.84098    -0.01418     0.29335
  largest force 22.5 meV/Å
point 10
DAV:   6    -0.440266941950E+03   -0.42531E-06   -0.39201E-06 97896   0.173E-02
   1 F= -.44026694E+03 E0= -.44026694E+03  d E =0.000000E+00  mag=     1.0005
  in kB     -75.54963    -4.37560    -4.43128    -0.95466    -0.01559     0.41956
  largest force 3.5 meV/Å
```

The last point's cell, positions and forces are:

```
  volume of cell :      265.10
      direct lattice vectors                 reciprocal lattice vectors
     6.336977627  0.410415525 -0.106524725     0.156249665  0.035932489  0.045978842
    -1.620901585  6.907135000  0.110371966    -0.007687229  0.141565751  0.088120221
    -0.886122309 -3.743735972  5.937036533     0.002946404 -0.001987051  0.167620980

 POSITION                                       TOTAL-FORCE (eV/Angst)
 -----------------------------------------------------------------------------------
      3.81675      2.37911      3.36907         0.001444     -0.001108      0.001233
     -0.99948      4.93218      2.27766        -0.001019     -0.000528     -0.000648
      0.05394      0.86896      2.49589        -0.001358     -0.000153     -0.000968
      2.07511      5.65659      1.42296        -0.002167     -0.001746      0.001398
     -0.78535     -0.40734      5.19800        -0.001017      0.000144     -0.000129
     -1.27428      2.60156      5.79104        -0.000607     -0.001118      0.000800
      0.86690      1.82257      4.63247         0.000631      0.000620      0.000451
      1.06871      3.27046      2.15142        -0.000111      0.000083     -0.000191
      5.04515      0.62379     -0.00038         0.001315     -0.000864     -0.000218
      1.62262     -2.34423      4.51860        -0.000207      0.000471     -0.000169
      2.66982     -0.03984      3.67006         0.000263      0.000459      0.001471
      2.64213      1.44617      1.17301         0.001719      0.000773      0.000283
     -1.03974      1.19140      4.30774        -0.000940      0.000907     -0.001737
      0.00566     -0.53004      1.20287         0.001442      0.002152     -0.001055
      0.96561      5.09593      2.98225         0.003383     -0.000715      0.000178
      1.91594      1.60795      2.93851         0.000221      0.001175     -0.000047
      1.50460      6.98518      0.05772        -0.002761     -0.002054      0.000341
      5.26981      3.10442      1.18712         0.000154      0.001558     -0.000669
      3.68216      4.63739      4.07375        -0.001436     -0.000668     -0.000666
      1.39102     -0.21706      5.87158         0.001048      0.000612      0.000342
 -----------------------------------------------------------------------------------
    total drift:                                0.022635      0.007164      0.009058
```

The table follows the longest of each kind of bond that the unstrained crystal has, which are the contacts within 1.2 times an atom's nearest distance and under 1 Å longer than the sum of the covalent radii, or else under 1.1 times that sum, counting only a cation's distances to anions. Together, the steps are:

| strain (%) | stress (GPa) | energy (meV/atom) | volume (Å³/atom) | space group | cell's moment (μB) | largest atom's moment (μB) | longest Ga–O (Å) | longest Ir–O (Å) | longest Pb–O (Å) |
| --- | --- | --- | --- | --- | --- | --- | --- | --- | --- |
| 0.00 | -0.037 | 0.00 | 12.201 | P1 | 0.00 | 0.00 | 2.195 | 2.082 | 2.605 |
| 3.00 | 4.430 | 5.18 | 12.384 | P1 | 0.01 | 0.00 | 2.337 | 2.089 | 2.638 |
| 6.10 | 7.268 | 18.69 | 12.624 | P1 | 0.00 | 0.00 | 2.654 | 2.104 | 2.687 |
| 9.33 | 8.015 | 34.10 | 12.887 | P1 | 1.00 | 0.25 | 2.884 | 2.118 | 2.883 |
| 12.74 | 7.108 | 51.33 | 13.255 | P1 | 1.00 | 0.28 | 3.143 | 2.096 | 3.107 |

In the relaxed steps the other five stresses stay within 0.097 GPa of the unstrained cell's. The first step's rise in stress over its strain is 148.9 GPa, where the elastic tensor, calculated separately, gives 158.8 for a very small one. The work of a step is the mean of stress times volume at its two ends, times its logarithmic strain, summed over the components. Up to step 3 that comes to 36.5 meV per atom, against a rise in energy of 34.1.

The highest stress is 8.01 GPa, at step 3, so the peak lies at a strain between 6.1 and 12.7%. If the curve bends downwards, no step rises by more than the one before it, so the peak is at most 2 × 7.268 − 4.430 = 10.11 GPa. The strength is then 8.01 to 10.11 GPa. At step 4 the bond that has stretched most in proportion, which need not be the longest, is Ga–O, from 1.98 Å at rest to 2.89.

### The shear on (0 1 −1) along [1 0 0]

In Cartesian axes the plane's normal is (0.00, 0.89, -0.46), and the side that it faces slides along (1.00, 0.00, 0.00). Each step adds a strain of 4% to the last cell. At step 4 the stress fell when the relaxation started from the guess, so that run is set aside, and from that step on the listings are of runs without one.

Step 1:

```
point 1
DAV:  33    -0.441224747860E+03    0.50985E-06   -0.39183E-07 75648   0.622E-03
   1 F= -.44122475E+03 E0= -.44122475E+03  d E =0.000000E+00  mag=     0.8092
  in kB      -0.81743    -4.98398    -3.96789   -21.52114     1.53282    11.57062
  largest force 127.2 meV/Å
point 2
DAV:  12    -0.441229046431E+03   -0.28705E-06   -0.87588E-07 64788   0.880E-03
   1 F= -.44122905E+03 E0= -.44122905E+03  d E =0.000000E+00  mag=     0.8777
  in kB      -3.74018    -4.76575    -4.69201   -20.66938     0.43811    11.12207
  largest force 39.0 meV/Å
point 3
DAV:  11    -0.441229468561E+03   -0.45773E-06   -0.65897E-07 61368   0.808E-03
   1 F= -.44122947E+03 E0= -.44122947E+03  d E =0.000000E+00  mag=     0.9003
  in kB      -4.41307    -4.23667    -4.39355   -20.29426    -0.03872    10.65751
  largest force 7.5 meV/Å
```

The last point's cell, positions and forces are:

```
  volume of cell :      245.73
      direct lattice vectors                 reciprocal lattice vectors
     5.672343132  0.015162097  0.032360993     0.175932989  0.040296221  0.044397450
    -1.606553608  7.001626772  0.011412249    -0.000873696  0.142482672  0.086386914
    -0.699059531 -3.744247204  6.168522033    -0.000921354 -0.000475004  0.161720649

 POSITION                                       TOTAL-FORCE (eV/Angst)
 -----------------------------------------------------------------------------------
      3.43836      2.29980      3.53341        -0.001279     -0.000576     -0.000866
     -1.03012      4.99778      2.35194         0.002429     -0.002179      0.001038
     -0.15230      0.69633      2.64485         0.002005      0.000779      0.001417
      1.94231      5.64061      1.38335         0.000770      0.000637      0.004380
     -0.68063     -0.51552      5.40928        -0.001676     -0.001310      0.001571
     -1.34189      2.22089      6.02178         0.001550      0.002090      0.000487
      0.79371      1.72409      4.79308        -0.000089     -0.000134     -0.001943
      0.95728      3.19304      2.26972        -0.004655     -0.000827     -0.000375
      4.61342      0.61327      0.07028        -0.002026     -0.000789     -0.002495
      1.43465     -2.53200      4.72519         0.001798     -0.000544     -0.003221
      2.59736     -0.10947      3.82829        -0.001320     -0.001895     -0.000401
      2.29040      1.28292      1.21166        -0.005550     -0.000305     -0.000142
     -1.13801      1.03552      4.44851        -0.006785     -0.000183      0.003106
      5.43598     -0.66487      1.30919         0.000878     -0.001093      0.001612
      0.89645      5.00882      3.08763         0.000290      0.001779     -0.002204
      1.69494      1.48395      3.03836         0.006135      0.004111     -0.000770
      0.45851      3.15456      6.15016         0.006321     -0.000355     -0.000451
      4.60991      2.59785      1.45514         0.002410      0.005214      0.000126
      4.85747     -2.46673      4.20433        -0.001613     -0.001681     -0.001097
      1.41916     -0.23642      6.03917         0.000405     -0.002740      0.000230
 -----------------------------------------------------------------------------------
    total drift:                               -0.014938     -0.003804     -0.012805
```

Step 2:

```
point 1
DAV:  31    -0.441037965951E+03   -0.69683E-06   -0.27343E-07 75648   0.511E-03
   1 F= -.44103797E+03 E0= -.44103797E+03  d E =0.000000E+00  mag=     0.9868
  in kB      -0.19161    -4.44893    -3.21754   -35.33769     1.44672    18.39494
  largest force 104.6 meV/Å
point 2
DAV:  12    -0.441042198909E+03   -0.88093E-06   -0.11105E-06 67980   0.931E-03
   1 F= -.44104220E+03 E0= -.44104220E+03  d E =0.000000E+00  mag=     0.9926
  in kB      -3.39070    -4.83265    -4.50719   -33.81234     0.45042    17.90104
  largest force 37.6 meV/Å
point 3
DAV:  12    -0.441042822124E+03   -0.84680E-06   -0.70905E-07 62100   0.707E-03
   1 F= -.44104282E+03 E0= -.44104282E+03  d E =0.000000E+00  mag=     0.9942
  in kB      -4.54073    -4.12721    -4.50506   -32.76917    -0.34336    17.09536
  largest force 21.7 meV/Å
point 4
DAV:   8    -0.441042894723E+03   -0.44956E-06   -0.16328E-06 65052   0.129E-02
   1 F= -.44104289E+03 E0= -.44104289E+03  d E =0.000000E+00  mag=     0.9941
  in kB      -4.38665    -4.36901    -4.31919   -32.79893    -0.02734    17.05975
  largest force 4.0 meV/Å
```

The last point's cell, positions and forces are:

```
  volume of cell :      248.90
      direct lattice vectors                 reciprocal lattice vectors
     5.747504705  0.041820169  0.082815429     0.173086243  0.032838585  0.046038408
    -1.343743400  7.016783246  0.046966511    -0.002264559  0.141508114  0.085704655
    -0.921013623 -3.718153016  6.114756892    -0.002326806 -0.001531653  0.162256992

 POSITION                                       TOTAL-FORCE (eV/Angst)
 -----------------------------------------------------------------------------------
      3.50650      2.29129      3.58099        -0.000891     -0.000251     -0.001517
     -0.86872      5.02393      2.37096         0.000210     -0.000226      0.000324
     -0.10708      0.75242      2.63058        -0.000589     -0.000309      0.000542
      2.20533      5.66445      1.45762        -0.000175      0.000469     -0.001163
     -0.77633     -0.46560      5.35544         0.000442     -0.000359     -0.000245
     -1.27457      2.34263      6.01525        -0.000552     -0.000501     -0.000495
      0.83969      1.76565      4.79766        -0.000302      0.001175      0.000551
      1.08188      3.22474      2.27691         0.000994     -0.000280      0.000394
      4.66372      0.63087      0.12341        -0.000623      0.000428      0.000978
      1.29721     -2.50717      4.68874         0.000296     -0.000334      0.000959
      2.51086     -0.14500      3.82683         0.000098      0.000628     -0.001139
      2.34188      1.29278      1.22741         0.003951     -0.000429      0.000517
     -1.06755      1.14421      4.46507         0.001750      0.002916      0.001004
      5.47734     -0.60397      1.35445         0.000772      0.000167      0.000168
      1.05590      5.03396      3.10730        -0.000914     -0.002177     -0.001068
      1.74679      1.49533      3.04849        -0.001197     -0.000392      0.000301
      0.54807      3.20532      6.16149        -0.000017     -0.000354     -0.000078
      4.76742      2.68362      1.51299        -0.001330     -0.000309      0.000600
      4.76633     -2.43720      4.23061        -0.000871     -0.000251     -0.000806
      1.34331     -0.26278      6.01716        -0.001053      0.000387      0.000174
 -----------------------------------------------------------------------------------
    total drift:                                0.008266     -0.000604      0.007914
```

Step 3:

```
point 1
DAV:  31    -0.440764327580E+03   -0.43133E-06   -0.11499E-07 75648   0.288E-03
   1 F= -.44076433E+03 E0= -.44076433E+03  d E =0.000000E+00  mag=     0.9999
  in kB      -1.64750    -2.44626    -3.21953   -44.24674     2.12473    24.23701
  largest force 195.2 meV/Å
point 2
DAV:  13    -0.440766885266E+03   -0.10953E-06   -0.62140E-07 74352   0.681E-03
   1 F= -.44076689E+03 E0= -.44076689E+03  d E =0.000000E+00  mag=     1.0000
  in kB      -4.40137    -4.89936    -4.13077   -45.00905    -0.71996    23.41283
  largest force 125.0 meV/Å
point 3
DAV:  12    -0.440769493980E+03   -0.64646E-06   -0.65149E-07 71328   0.833E-03
   1 F= -.44076949E+03 E0= -.44076949E+03  d E =0.000000E+00  mag=     1.0000
  in kB      -4.64497    -4.65142    -4.22319   -43.28298    -0.07908    22.33822
  largest force 43.2 meV/Å
point 4
DAV:   9    -0.440769840016E+03    0.13333E-06   -0.13715E-06 68880   0.104E-02
   1 F= -.44076984E+03 E0= -.44076984E+03  d E =0.000000E+00  mag=     1.0000
  in kB      -4.18731    -3.97785    -4.37565   -43.03851     0.02858    22.60650
  largest force 30.0 meV/Å
point 5
DAV:   7    -0.440769924357E+03   -0.65994E-06   -0.11017E-06 61440   0.774E-03
   1 F= -.44076992E+03 E0= -.44076992E+03  d E =0.000000E+00  mag=     1.0000
  in kB      -4.36979    -4.33622    -4.29457   -43.11428    -0.03225    22.42324
  largest force 2.1 meV/Å
```

The last point's cell, positions and forces are:

```
  volume of cell :      251.71
      direct lattice vectors                 reciprocal lattice vectors
     5.823786085  0.061402912  0.118962896     0.170452629  0.025774591  0.048231122
    -1.086800918  7.033167928  0.082333738    -0.003224128  0.140687604  0.085219883
    -1.155086199 -3.695423428  6.056991682    -0.003303964 -0.002418619  0.162992764

 POSITION                                       TOTAL-FORCE (eV/Angst)
 -----------------------------------------------------------------------------------
      3.56712      2.28731      3.59016         0.000171      0.000050     -0.000254
     -0.69966      5.05023      2.36605         0.000251     -0.000066     -0.000316
     -0.06794      0.79863      2.62164         0.000235      0.000418      0.000066
      2.43597      5.67256      1.52544         0.000353     -0.000100     -0.000510
     -0.88210     -0.41424      5.31844        -0.000075      0.000328     -0.000373
     -1.24552      2.48249      5.95869         0.000602     -0.000048     -0.000071
      0.86836      1.79586      4.79680        -0.000484      0.000211      0.000199
      1.20054      3.25443      2.28298         0.000314     -0.000638     -0.000157
      4.69449      0.63586      0.17670        -0.000203     -0.000295      0.000302
      1.16924     -2.47718      4.64999         0.000833     -0.000559     -0.000258
      2.44927     -0.17033      3.82824        -0.000779     -0.000682     -0.000618
      2.36991      1.29257      1.23508        -0.000191      0.000495     -0.000590
     -1.04064      1.21362      4.44885         0.000555      0.001106      0.000054
      5.53578     -0.54303      1.38334         0.000135     -0.000205     -0.000005
      1.21893      5.05999      3.12222        -0.001271      0.000201      0.001695
      1.79265      1.50577      3.05721         0.000696      0.000083      0.001035
      0.60671      3.24207      6.16007         0.001692     -0.000880     -0.000175
      4.93205      2.77234      1.54912        -0.001512      0.000506     -0.000106
      4.68568     -2.43865      4.26030        -0.000813     -0.000087     -0.001430
      1.24785     -0.28117      6.00297        -0.000509      0.000163      0.001514
 -----------------------------------------------------------------------------------
    total drift:                                0.005125      0.001745      0.005255
```

Step 4:

```
point 1
DAV:  30    -0.440346201088E+03   -0.14060E-06   -0.16366E-07 75648   0.326E-03
   1 F= -.44034620E+03 E0= -.44034620E+03  d E =0.000000E+00  mag=     1.0008
  in kB      -4.06423     9.86376    -0.28304   -74.15610    -6.77634    43.70339
  largest force 565.6 meV/Å
point 2
DAV:  17    -0.440424153750E+03    0.68237E-06   -0.47702E-07 75540   0.598E-03
   1 F= -.44042415E+03 E0= -.44042415E+03  d E =0.000000E+00  mag=     1.0001
  in kB       0.73885    -0.53518    -2.41206   -45.94549     0.89261    24.16354
  largest force 295.2 meV/Å
point 3
DAV:  12    -0.440443671115E+03   -0.65460E-06   -0.67123E-06119484   0.261E-02
   1 F= -.44044367E+03 E0= -.44044367E+03  d E =0.000000E+00  mag=     1.0004
  in kB       1.67136    -6.20683    -4.71066   -43.14350     0.83586    21.99394
  largest force 282.1 meV/Å
point 4
DAV:  13    -0.440454636901E+03   -0.39320E-06   -0.53599E-07 73476   0.651E-03
   1 F= -.44045464E+03 E0= -.44045464E+03  d E =0.000000E+00  mag=     1.0002
  in kB      -4.07779    -4.72930    -3.78050   -44.35891    -0.77240    22.80252
  largest force 80.7 meV/Å
point 5
DAV:  11    -0.440459494846E+03   -0.21749E-06   -0.21571E-06 80520   0.163E-02
   1 F= -.44045949E+03 E0= -.44045949E+03  d E =0.000000E+00  mag=     1.0001
  in kB      -3.75813    -3.59600    -3.79999   -40.54294     0.31668    21.46131
  largest force 115.8 meV/Å
point 6
DAV:  13    -0.440461220030E+03   -0.22301E-06   -0.13555E-06 74160   0.109E-02
   1 F= -.44046122E+03 E0= -.44046122E+03  d E =0.000000E+00  mag=     1.0001
  in kB      -4.35123    -3.45771    -3.54116   -35.56188    -0.37299    18.51184
  largest force 54.7 meV/Å
point 7
DAV:   9    -0.440461871508E+03    0.53009E-06   -0.32926E-06 87708   0.130E-02
   1 F= -.44046187E+03 E0= -.44046187E+03  d E =0.000000E+00  mag=     1.0001
  in kB      -4.41008    -4.87666    -4.38851   -36.89354    -0.03178    19.10828
  largest force 26.1 meV/Å
point 8
DAV:   9    -0.440461979500E+03   -0.25376E-06   -0.11075E-06 61572   0.104E-02
   1 F= -.44046198E+03 E0= -.44046198E+03  d E =0.000000E+00  mag=     1.0001
  in kB      -4.27636    -4.21642    -4.27084   -37.23975    -0.13253    19.26038
  largest force 10.5 meV/Å
point 9
DAV:   6    -0.440462000024E+03    0.14640E-06   -0.17411E-06 74928   0.129E-02
   1 F= -.44046200E+03 E0= -.44046200E+03  d E =0.000000E+00  mag=     1.0001
  in kB      -4.11929    -4.13511    -3.97134   -37.15257    -0.04896    19.17989
  largest force 4.5 meV/Å
```

The last point's cell, positions and forces are:

```
  volume of cell :      256.92
      direct lattice vectors                 reciprocal lattice vectors
     5.994044949  0.073028589  0.139146041     0.165408867  0.019176852  0.051250879
    -0.849813291  7.048550045  0.105318248    -0.003693135  0.140149834  0.085535104
    -1.423981209 -3.683601045  5.974121700    -0.003787508 -0.002917369  0.164687009

 POSITION                                       TOTAL-FORCE (eV/Angst)
 -----------------------------------------------------------------------------------
      3.67891      2.26930      3.55917         0.000157     -0.000121     -0.000353
     -0.56249      5.06866      2.32297         0.000588      0.000267      0.000141
     -0.00259      0.85523      2.58538        -0.000171      0.000160      0.000664
      2.56942      5.60598      1.55745         0.000469      0.000293     -0.000601
     -1.00737     -0.35031      5.25997        -0.000397     -0.000020     -0.000450
     -1.22648      2.64380      5.84592        -0.001513      0.000401     -0.000901
      0.87416      1.80997      4.76186         0.000875      0.000345     -0.000283
      1.29429      3.26845      2.27460         0.001360      0.000040      0.001390
      4.78945      0.54539      0.21674         0.003980     -0.000737      0.002023
      1.07186     -2.43899      4.60958         0.000611      0.000845     -0.000204
      2.42293     -0.19860      3.81698        -0.000951     -0.000897     -0.001271
      2.46659      1.28648      1.25137         0.000860     -0.000684     -0.000509
     -1.03684      1.26084      4.36520         0.000211      0.000376     -0.000384
     -0.18766     -0.51956      1.24097        -0.002879      0.000848     -0.001722
      1.35637      5.08402      3.10816         0.000215     -0.000618      0.001708
      1.86452      1.51349      3.05737        -0.002527     -0.001180      0.001349
      0.64999      3.25377      6.12231        -0.001111      0.000711     -0.001563
      5.19144      2.88211      1.51800        -0.000911     -0.001213      0.000763
      3.80193      4.56900      4.36457         0.000404      0.001052      0.000281
      1.12781     -0.29401      5.98763         0.000729      0.000133     -0.000078
 -----------------------------------------------------------------------------------
    total drift:                               -0.014378      0.005768     -0.005043
```

The table follows the longest of each kind of bond that the unstrained crystal has, which are the contacts within 1.2 times an atom's nearest distance and under 1 Å longer than the sum of the covalent radii, or else under 1.1 times that sum, counting only a cation's distances to anions. Together, the steps are:

| strain (%) | stress (GPa) | energy (meV/atom) | volume (Å³/atom) | space group | cell's moment (μB) | largest atom's moment (μB) | longest Ga–O (Å) | longest Ir–O (Å) | longest Pb–O (Å) |
| --- | --- | --- | --- | --- | --- | --- | --- | --- | --- |
| 0.00 | 0.000 | 0.00 | 12.201 | P1 | 0.00 | 0.00 | 2.195 | 2.082 | 2.605 |
| 4.04 | 2.292 | 3.20 | 12.287 | P1 | 0.90 | 0.16 | 2.350 | 2.097 | 2.677 |
| 8.14 | 3.697 | 12.53 | 12.445 | P1 | 0.99 | 0.21 | 2.645 | 2.107 | 2.811 |
| 12.28 | 4.860 | 26.18 | 12.585 | P1 | 1.00 | 0.24 | 2.843 | 2.099 | 2.975 |
| 16.72 | 4.181 | 41.58 | 12.846 | P1 | 1.00 | 0.26 | 3.040 | 2.073 | 3.169 |

In the relaxed steps the other five stresses stay within 0.026 GPa of the unstrained cell's. The first step's rise in stress over its strain is 56.8 GPa, where the elastic tensor, calculated separately, gives 65.1 for a very small one. The work of a step is the mean of stress times volume at its two ends, times its logarithmic strain, summed over the components. Up to step 3 that comes to 26.3 meV per atom, against a rise in energy of 26.2.

The highest stress is 4.86 GPa, at step 3, so the peak lies at a strain between 8.1 and 16.7%. If the curve bends downwards, no step rises by more than the one before it, so the peak is at most 2 × 4.860 − 3.697 = 6.02 GPa. The strength is then 4.86 to 6.02 GPa. At step 4 the bond that has stretched most in proportion, which need not be the longest, is Ga–O, from 2.19 Å at rest to 3.04. By the last relaxed step a new bond has formed, Pb–O, from 3.19 Å at rest to 2.64, so the structure is rearranging and not only stretching. A contact that was no bond at rest counts as a new one once it comes from beyond 1.25 to within 1.15 times its atom's nearest distance at rest, or from beyond 1.5 to within 1.2, if it is then under 1 Å longer than the sum of the covalent radii.

### All the loads

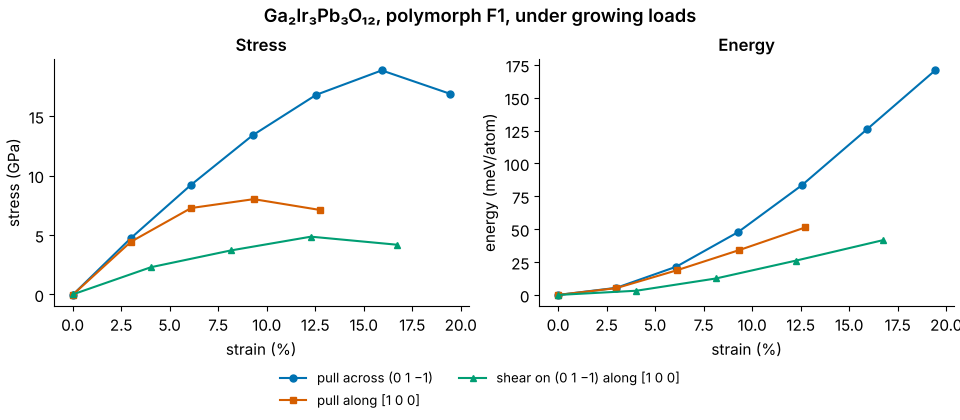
The stress (left) and the energy (right) of polymorph F1 along each load, with the other strains and the atoms relaxed at every step. A curve's peak, which lies near its highest point, is its ideal strength.

The unstrained cell has no moments, but in 5 of these cells an atom has over 0.2 μB, and the most is 0.28. These strengths are for a perfect crystal at 0 K, with its symmetry kept, and along these loads alone. The weakest direction may be another, and vibrations and flaws would lower them all. Their ranges come from the steps' size alone, and leave out the k-mesh and the functional's error.

## Vibrations at the zone centre, in DFT: polymorph F1 of Ga2Ir3Pb3O12

The state of this polymorph that was run is F1-1.

### The relaxed cell

Frequencies are curvatures of the energy at its minimum, and a low one moves a lot with a small error in the structure. So the cell and the atoms were relaxed again with the settings that give the forces: r²SCAN+rVV10 in our DFT code, with projector-augmented waves up to 500 eV and a mesh of 7×6×6 k-points through Γ. All the runs here are without spin polarisation or spin–orbit coupling, so what follows holds for the unpolarised crystal only. Our DFT code's steps follow, between which the energy can also shift slightly as the basis follows the cell. The aim was forces under 0.004 eV/Å and stresses under 0.01 GPa.

| Step | Energy above the lowest (meV/atom) | Largest force component (eV/Å) | Pressure (GPa) |
| --- | --- | --- | --- |
| 1 | 0.164 | 0.0540 | -0.632 |
| 2 | 0.034 | 0.0364 | 0.025 |
| 3 | 0.010 | 0.0220 | 0.070 |
| 4 | 0.009 | 0.0421 | -0.017 |
| 5 | 0.003 | 0.0170 | -0.003 |
| 6 | 0.001 | 0.0058 | -0.001 |
| 7 | 0.000 | 0.0013 | 0.001 |
| 8 | 0.029 | 0.0013 | 0.002 |

The volume went from 12.204 to 12.157 Å³ per atom. The total energy at rest is -4299.0938 eV per atom, which compares only with runs of the same build and settings. The space group is P1 and the point group 1. The primitive cell that it returned, averaged over that symmetry, has these vectors, as rows in Å. They fix the Cartesian axes x, y and z of every tensor below:

```
 5.6134  -0.0035  -0.0010
-1.8607   6.9908  -0.0013
-0.4681  -3.7531   6.1980
```

| Atom | Fractional coordinates in the primitive cell |
| --- | --- |
| O1 | 0.86202 0.63451 0.56580 |
| O2 | 0.12577 0.91567 0.37749 |
| O3 | 0.11224 0.32429 0.42849 |
| O4 | 0.62703 0.92177 0.21694 |
| O5 | 0.09910 0.39511 0.87790 |
| O6 | 0.10922 0.82941 0.97200 |
| O7 | 0.42029 0.65939 0.77362 |
| O8 | 0.39944 0.65094 0.36744 |
| O9 | 0.84547 0.09091 0.00711 |
| O10 | 0.36124 0.04682 0.76621 |
| O11 | 0.62939 0.31880 0.61725 |
| O12 | 0.51200 0.28675 0.19398 |
| Ga1 | 0.02764 0.52504 0.71703 |
| Ga2 | 0.98712 0.01177 0.20738 |
| Ir1 | 0.50019 0.98110 0.49729 |
| Ir2 | 0.49432 0.47449 0.48934 |
| Ir3 | 0.47898 0.98012 0.99240 |
| Pb1 | 0.97974 0.48721 0.22922 |
| Pb2 | 0.94285 0.00758 0.67553 |
| Pb3 | 0.51253 0.49390 0.97597 |

On the 7×6×6 k-mesh, r²SCAN+rVV10 gives this structure no gap. The levels are filled as a metal's, with a Gaussian smearing of 0.1 eV, and the frequencies can depend on both that width and the mesh. The response to an electric field wasn't calculated, as that is done here only for gaps above 0.3 eV.

### Displaced cells and force constants

Each atom that symmetry doesn't relate to an earlier one was moved by 0.015 Å, in as many directions as its site's symmetry needs, and in both senses unless symmetry turns one into the other. That takes 120 cells, where there would be 120 without symmetry. Our DFT code returned these energies in eV (at zero smearing) and forces along x, y and z in eV/Å, with the shifts in Å:

```
at rest; energy -85981.876595
O1 0.00033 -0.00056 0.00015
O2 -0.00003 0.00071 -0.00032
O3 0.00045 -0.00017 0.00016
O4 -0.00069 0.00000 -0.00005
O5 0.00024 0.00063 -0.00033
O6 0.00011 0.00025 -0.00031
O7 -0.00015 0.00021 -0.00008
O8 -0.00033 0.00025 -0.00018
O9 -0.00025 0.00011 -0.00033
O10 -0.00041 0.00037 -0.00051
O11 -0.00034 -0.00088 -0.00008
O12 0.00096 0.00079 -0.00032
Ga1 0.00064 -0.00029 0.00049
Ga2 0.00018 -0.00013 0.00017
Ir1 0.00051 -0.00123 -0.00007
Ir2 -0.00131 0.00069 0.00029
Ir3 0.00015 -0.00124 0.00096
Pb1 0.00041 0.00012 -0.00011
Pb2 -0.00006 0.00032 -0.00037
Pb3 -0.00041 0.00001 0.00082

O1 moved by 0.01500 -0.00001 0.00000; energy -85981.874664
O1 -0.23335 -0.01328 -0.05247
O2 0.00250 0.00031 0.00249
O3 0.04282 0.00134 -0.00840
O4 -0.00010 0.00056 0.00036
O5 0.00339 0.00158 -0.01306
O6 -0.00116 0.00279 0.02250
O7 0.00802 0.00301 0.00752
O8 0.00205 0.00026 -0.00272
O9 -0.00612 -0.00490 -0.00182
O10 0.00369 0.00681 0.00331
O11 -0.00452 -0.00439 -0.00205
O12 0.01320 0.00370 -0.01603
Ga1 0.02996 -0.01925 0.02171
Ga2 0.00824 -0.00158 -0.00362
Ir1 -0.00832 -0.00647 0.00098
Ir2 0.12945 0.04932 0.05138
Ir3 -0.00230 -0.00350 -0.00437
Pb1 0.00370 0.00330 -0.00399
Pb2 0.01007 -0.01821 -0.00170
Pb3 -0.00121 -0.00142 -0.00001

O1 moved by -0.01500 0.00001 0.00000; energy -85981.874957
O1 0.24348 0.02046 0.05562
O2 -0.00255 0.00118 -0.00321
O3 -0.04184 -0.00254 0.00831
O4 -0.00128 -0.00054 -0.00044
O5 -0.00304 -0.00043 0.01242
O6 0.00117 -0.00224 -0.02326
O7 -0.00824 -0.00281 -0.00756
O8 -0.00278 0.00027 0.00206
O9 0.00579 0.00523 0.00131
O10 -0.00441 -0.00603 -0.00424
O11 0.00400 0.00304 0.00194
O12 -0.01172 -0.00220 0.01580
Ga1 -0.02729 0.01610 -0.01890
Ga2 -0.00794 0.00131 0.00398
Ir1 0.00937 0.00399 -0.00115
Ir2 -0.14316 -0.05353 -0.05486
Ir3 0.00258 0.00090 0.00607
Pb1 -0.00264 -0.00282 0.00320
Pb2 -0.00994 0.01920 0.00113
Pb3 0.00045 0.00147 0.00173

O1 moved by -0.00386 0.01450 0.00000; energy -85981.874849
O1 0.04407 -0.23059 0.00584
O2 -0.01005 0.00586 -0.00665
O3 -0.01114 0.00058 0.01626
O4 -0.00143 0.00129 -0.00047
O5 0.00410 0.01017 0.01155
O6 -0.00192 -0.00701 -0.01183
O7 -0.00529 -0.00024 -0.00143
O8 -0.00348 -0.00091 0.00214
O9 -0.00205 -0.00128 0.00264
O10 -0.00067 0.00338 -0.00069
O11 0.02823 0.04228 0.00289
O12 0.01024 0.00014 -0.00233
Ga1 -0.03507 0.05171 -0.02555
Ga2 -0.00310 -0.01033 0.00001
Ir1 0.01553 -0.00145 0.00263
Ir2 -0.01171 0.08032 0.00837
Ir3 0.00605 -0.00006 0.00061
Pb1 0.00064 0.01040 -0.00318
Pb2 -0.01993 0.04680 -0.00436
Pb3 -0.00305 -0.00109 0.00352

O1 moved by 0.00386 -0.01450 0.00000; energy -85981.874823
O1 -0.04586 0.23047 -0.01116
O2 0.00982 -0.00424 0.00593
O3 0.01280 -0.00099 -0.01618
O4 0.00002 -0.00130 0.00038
O5 -0.00363 -0.00880 -0.01217
O6 0.00215 0.00752 0.01104
O7 0.00499 0.00075 0.00130
O8 0.00291 0.00144 -0.00238
O9 0.00148 0.00140 -0.00330
O10 -0.00001 -0.00259 -0.00030
O11 -0.02975 -0.04563 -0.00300
O12 -0.00822 0.00150 0.00138
Ga1 0.04042 -0.05667 0.03057
Ga2 0.00347 0.00998 0.00037
Ir1 -0.01464 -0.00065 -0.00267
Ir2 0.00842 -0.07874 -0.00716
Ir3 -0.00574 -0.00241 0.00124
Pb1 -0.00003 -0.00994 0.00319
Pb2 0.01917 -0.04218 0.00479
Pb3 0.00223 0.00107 -0.00190

O1 moved by -0.00097 -0.00775 0.01280; energy -85981.875272
O1 -0.02461 0.12345 -0.13116
O2 0.00222 -0.00046 0.00706
O3 0.00076 0.00286 -0.01460
O4 -0.00178 -0.00105 0.00085
O5 -0.00471 -0.00598 0.00202
O6 0.01554 0.00850 0.03789
O7 -0.00032 -0.00204 -0.00138
O8 0.00621 0.00200 -0.00084
O9 0.00381 0.00420 -0.00204
O10 0.00089 0.00058 -0.00139
O11 -0.01998 -0.03897 -0.00859
O12 -0.00072 -0.00171 0.00789
Ga1 0.03301 -0.04637 0.03888
Ga2 0.00516 0.00187 -0.00480
Ir1 -0.00495 0.00267 0.00000
Ir2 0.00221 -0.03558 0.04072
Ir3 -0.00724 0.00031 0.00522
Pb1 -0.01230 -0.00114 0.02420
Pb2 0.00540 -0.01651 0.00311
Pb3 0.00139 0.00334 -0.00305

O1 moved by 0.00097 0.00775 -0.01280; energy -85981.875316
O1 0.01941 -0.12035 0.13104
O2 -0.00212 0.00205 -0.00778
O3 0.00011 -0.00300 0.01515
O4 0.00042 0.00105 -0.00093
O5 0.00516 0.00728 -0.00282
O6 -0.01484 -0.00776 -0.03781
O7 -0.00024 0.00245 0.00126
O8 -0.00697 -0.00159 0.00046
O9 -0.00429 -0.00393 0.00149
O10 -0.00171 0.00016 0.00041
O11 0.01904 0.03633 0.00817
O12 0.00270 0.00314 -0.00890
Ga1 -0.02804 0.04177 -0.03557
Ga2 -0.00476 -0.00222 0.00502
Ir1 0.00576 -0.00504 -0.00014
Ir2 -0.00379 0.03741 -0.04014
Ir3 0.00735 -0.00297 -0.00336
Pb1 0.01438 0.00150 -0.02665
Pb2 -0.00539 0.01700 -0.00362
Pb3 -0.00217 -0.00331 0.00470

O2 moved by 0.01500 -0.00001 0.00000; energy -85981.875271
O1 0.00289 -0.01023 -0.00287
O2 -0.18776 0.05059 -0.05076
O3 -0.00092 -0.01379 -0.00478
O4 0.01841 -0.00462 0.00441
O5 0.00348 0.00747 0.00760
O6 -0.01090 0.00106 -0.00421
O7 -0.00067 -0.00047 0.00013
O8 0.00973 -0.00320 0.00384
O9 0.00321 0.00480 0.00225
O10 -0.00281 0.00015 0.00358
O11 -0.00249 -0.00212 0.00011
O12 0.00270 0.00035 -0.00039
Ga1 0.00026 -0.00028 0.00353
Ga2 0.03635 -0.02436 0.02163
Ir1 0.09381 -0.01060 0.02211
Ir2 0.00381 0.00349 0.00261
Ir3 0.00608 0.00129 -0.00103
Pb1 0.00364 0.00208 -0.00132
Pb2 0.02520 0.00150 -0.00442
Pb3 -0.00402 -0.00311 -0.00203

O2 moved by -0.01500 0.00001 0.00000; energy -85981.875166
O1 -0.00215 0.00899 0.00330
O2 0.17925 -0.05090 0.04661
O3 0.00191 0.01332 0.00499
O4 -0.02041 0.00479 -0.00480
O5 -0.00309 -0.00617 -0.00839
O6 0.01077 -0.00064 0.00409
O7 0.00031 0.00090 -0.00027
O8 -0.00987 0.00364 -0.00391
O9 -0.00370 -0.00439 -0.00293
O10 0.00186 0.00081 -0.00495
O11 0.00180 0.00006 -0.00032
O12 -0.00069 0.00135 -0.00028
Ga1 0.00107 -0.00032 -0.00255
Ga2 -0.03666 0.02641 -0.02307
Ir1 -0.08306 0.00820 -0.01832
Ir2 -0.00649 -0.00204 -0.00208
Ir3 -0.00574 -0.00408 0.00306
Pb1 -0.00282 -0.00180 0.00103
Pb2 -0.02546 -0.00127 0.00502
Pb3 0.00317 0.00314 0.00376

O2 moved by -0.00386 0.01450 0.00000; energy -85981.875178
O1 -0.00082 0.00682 0.00250
O2 0.09805 -0.15797 0.09574
O3 -0.01003 0.04203 0.00980
O4 -0.00986 0.00104 -0.00147
O5 -0.00146 -0.00523 -0.00542
O6 0.01082 -0.00204 -0.02201
O7 0.00434 0.00227 0.00003
O8 -0.01218 0.01087 -0.00289
O9 0.00249 0.00679 0.00277
O10 -0.00444 -0.00036 -0.01006
O11 0.00288 -0.00168 -0.00012
O12 -0.00219 -0.00016 -0.00037
Ga1 0.00365 0.00101 -0.00181
Ga2 -0.04193 0.07406 -0.04963
Ir1 -0.01290 0.03401 -0.00677
Ir2 -0.01085 -0.00290 -0.00203
Ir3 -0.01290 -0.00955 -0.00022
Pb1 0.00079 -0.00631 -0.00303
Pb2 -0.00245 0.00488 -0.00477
Pb3 -0.00103 0.00242 -0.00025

O2 moved by 0.00386 -0.01450 0.00000; energy -85981.875375
O1 0.00130 -0.00800 -0.00217
O2 -0.09431 0.15479 -0.09037
O3 0.01061 -0.04127 -0.00920
O4 0.00820 -0.00107 0.00133
O5 0.00187 0.00648 0.00483
O6 -0.01048 0.00246 0.02137
O7 -0.00459 -0.00185 -0.00020
O8 0.01231 -0.01107 0.00250
O9 -0.00301 -0.00663 -0.00361
O10 0.00367 0.00127 0.00910
O11 -0.00355 -0.00012 -0.00001
O12 0.00412 0.00175 -0.00024
Ga1 -0.00232 -0.00162 0.00268
Ga2 0.03804 -0.06922 0.04433
Ir1 0.01366 -0.03652 0.00626
Ir2 0.00825 0.00436 0.00258
Ir3 0.01314 0.00705 0.00220
Pb1 0.00018 0.00576 0.00268
Pb2 0.00267 -0.00416 0.00399
Pb3 0.00022 -0.00240 0.00194

O2 moved by -0.00097 -0.00775 0.01280; energy -85981.874828
O1 0.00270 -0.00756 0.00420
O2 -0.05279 0.14228 -0.19304
O3 0.00447 -0.01831 -0.01127
O4 0.00414 -0.00127 -0.00121
O5 0.00164 0.00613 0.00291
O6 -0.01696 -0.01043 0.04971
O7 -0.00353 0.00045 0.00052
O8 0.00533 0.00078 -0.00015
O9 -0.00207 -0.00463 0.00652
O10 0.01548 -0.00821 0.02533
O11 -0.00124 -0.00031 0.00012
O12 0.00329 0.00248 -0.00011
Ga1 -0.00175 -0.00578 -0.00379
Ga2 0.03557 -0.06716 0.05499
Ir1 0.01123 -0.02893 0.04309
Ir2 0.00248 -0.00068 0.00278
Ir3 0.01761 0.01064 -0.00142
Pb1 -0.00184 -0.00168 0.00409
Pb2 -0.02349 -0.00334 0.01775
Pb3 -0.00026 -0.00448 -0.00103

O2 moved by 0.00097 0.00775 -0.01280; energy -85981.874816
O1 -0.00227 0.00630 -0.00381
O2 0.05901 -0.14674 0.19426
O3 -0.00363 0.01805 0.01175
O4 -0.00570 0.00129 0.00109
O5 -0.00121 -0.00491 -0.00366
O6 0.01762 0.01126 -0.05170
O7 0.00333 0.00000 -0.00070
O8 -0.00595 -0.00033 -0.00035
O9 0.00166 0.00483 -0.00725
O10 -0.01537 0.00871 -0.02510
O11 0.00051 -0.00147 -0.00032
O12 -0.00144 -0.00095 -0.00050
Ga1 0.00302 0.00521 0.00477
Ga2 -0.04038 0.07316 -0.05874
Ir1 -0.01020 0.02664 -0.04295
Ir2 -0.00497 0.00207 -0.00219
Ir3 -0.01760 -0.01307 0.00320
Pb1 0.00265 0.00190 -0.00434
Pb2 0.02147 0.00353 -0.01622
Pb3 -0.00053 0.00450 0.00270

O3 moved by 0.01500 -0.00001 0.00000; energy -85981.875083
O1 0.04268 -0.00123 0.00326
O2 -0.00156 -0.01027 -0.00240
O3 -0.20754 -0.04348 -0.02386
O4 0.00664 0.00884 0.00448
O5 -0.00237 0.00252 -0.00216
O6 -0.00229 -0.00372 -0.00147
O7 -0.00278 -0.00164 0.00145
O8 0.00519 -0.00555 0.00202
O9 -0.00173 -0.00128 0.01112
O10 -0.00060 0.00181 0.00078
O11 0.00806 0.00487 -0.00373
O12 0.00443 0.00394 0.00465
Ga1 0.00846 0.01241 0.00355
Ga2 0.01789 -0.00009 -0.00971
Ir1 -0.00153 -0.00519 0.00129
Ir2 0.11798 0.04555 0.00924
Ir3 -0.00407 -0.00150 -0.00261
Pb1 0.00775 0.00160 0.00426
Pb2 0.00409 -0.00604 -0.00238
Pb3 0.00131 -0.00157 0.00220

O3 moved by -0.01500 0.00001 0.00000; energy -85981.875059
O1 -0.04197 0.00101 -0.00253
O2 0.00128 0.01189 0.00171
O3 0.19910 0.03693 0.02046
O4 -0.00805 -0.00891 -0.00467
O5 0.00290 -0.00126 0.00139
O6 0.00244 0.00411 0.00075
O7 0.00238 0.00196 -0.00163
O8 -0.00560 0.00575 -0.00223
O9 0.00145 0.00149 -0.01156
O10 -0.00021 -0.00105 -0.00178
O11 -0.00905 -0.00665 0.00369
O12 -0.00232 -0.00201 -0.00543
Ga1 -0.00766 -0.01262 -0.00120
Ga2 -0.01730 0.00019 0.01021
Ir1 0.00257 0.00284 -0.00140
Ir2 -0.11079 -0.03947 -0.00690
Ir3 0.00428 -0.00118 0.00461
Pb1 -0.00722 -0.00109 -0.00472
Pb2 -0.00420 0.00654 0.00168
Pb3 -0.00204 0.00153 -0.00049

O3 moved by -0.00386 0.01450 0.00000; energy -85981.875236
O1 -0.00900 0.00100 0.00369
O2 -0.01254 0.04123 0.00173
O3 0.01450 -0.17575 -0.07483
O4 0.00484 0.00513 0.00271
O5 0.00104 0.00083 -0.01070
O6 -0.00130 0.00224 0.00434
O7 0.01246 0.00418 0.01108
O8 0.00798 0.01109 -0.00261
O9 0.00364 -0.00096 0.00550
O10 -0.00104 0.00111 -0.00062
O11 -0.00139 -0.00348 0.00023
O12 -0.00111 0.00066 -0.00077
Ga1 -0.00510 0.01504 0.00642
Ga2 -0.00429 0.04560 0.03756
Ir1 0.01029 -0.00090 0.00425
Ir2 -0.00956 0.05939 0.01023
Ir3 0.00205 -0.00513 -0.00272
Pb1 -0.01012 0.00815 -0.00117
Pb2 -0.00363 -0.00900 0.00289
Pb3 0.00227 -0.00044 0.00275

O3 moved by 0.00386 -0.01450 0.00000; energy -85981.875346
O1 0.00903 -0.00214 -0.00329
O2 0.01289 -0.04079 -0.00241
O3 -0.01223 0.17708 0.08071
O4 -0.00637 -0.00519 -0.00284
O5 -0.00062 0.00053 0.00987
O6 0.00155 -0.00174 -0.00503
O7 -0.01270 -0.00391 -0.01111
O8 -0.00820 -0.00977 0.00214
O9 -0.00413 0.00124 -0.00596
O10 0.00023 -0.00037 -0.00041
O11 0.00084 0.00172 -0.00037
O12 0.00309 0.00092 0.00008
Ga1 0.00624 -0.01563 -0.00504
Ga2 0.00434 -0.04887 -0.04170
Ir1 -0.00937 -0.00162 -0.00450
Ir2 0.00645 -0.05807 -0.01007
Ir3 -0.00174 0.00260 0.00470
Pb1 0.01019 -0.00626 0.00001
Pb2 0.00357 0.00977 -0.00372
Pb3 -0.00306 0.00048 -0.00107

O3 moved by -0.00097 -0.00775 0.01280; energy -85981.875706
O1 -0.01059 0.01114 -0.01025
O2 0.00287 -0.01160 -0.00850
O3 0.01677 0.02748 -0.12589
O4 -0.00142 -0.00029 -0.00065
O5 0.00032 -0.00813 0.02342
O6 0.00100 0.00436 0.00096
O7 0.01427 0.01498 0.01797
O8 -0.00431 -0.00805 -0.00147
O9 0.01351 -0.00203 0.02378
O10 -0.00091 0.00038 -0.00069
O11 -0.00482 -0.00193 0.00024
O12 -0.00875 -0.00436 -0.00030
Ga1 -0.00074 -0.01166 0.00718
Ga2 -0.00657 0.01100 0.03173
Ir1 -0.00339 0.00052 0.00247
Ir2 -0.01508 -0.02712 0.04349
Ir3 0.00290 -0.00582 0.00005
Pb1 0.00765 -0.00034 0.00863
Pb2 0.00349 0.00877 -0.00599
Pb3 -0.00620 0.00271 -0.00620

O3 moved by 0.00097 0.00775 -0.01280; energy -85981.875643
O1 0.01113 -0.01249 0.01042
O2 -0.00296 0.01325 0.00772
O3 -0.01312 -0.03000 0.12484
O4 0.00007 0.00031 0.00058
O5 0.00004 0.00912 -0.02352
O6 -0.00079 -0.00388 -0.00166
O7 -0.01435 -0.01418 -0.01780
O8 0.00370 0.00910 0.00122
O9 -0.01443 0.00210 -0.02488
O10 0.00009 0.00034 -0.00035
O11 0.00411 0.00012 -0.00042
O12 0.01095 0.00595 -0.00032
Ga1 0.00073 0.01167 -0.00392
Ga2 0.00681 -0.01158 -0.03113
Ir1 0.00450 -0.00297 -0.00257
Ir2 0.01173 0.02835 -0.04313
Ir3 -0.00251 0.00340 0.00179
Pb1 -0.00741 0.00194 -0.01000
Pb2 -0.00362 -0.00786 0.00534
Pb3 0.00532 -0.00270 0.00778

O4 moved by 0.01500 -0.00001 0.00000; energy -85981.874924
O1 0.00094 -0.00114 -0.00146
O2 0.01968 -0.00361 0.00464
O3 0.00786 0.00770 0.00460
O4 -0.23221 -0.02002 0.01633
O5 -0.00214 0.00459 0.00212
O6 0.00445 -0.00015 -0.00011
O7 0.00022 -0.00022 -0.00106
O8 0.00134 0.00180 -0.00003
O9 -0.00158 0.02624 -0.02053
O10 -0.02196 -0.00043 -0.00660
O11 -0.00113 0.00171 -0.00566
O12 -0.00024 -0.00170 0.00554
Ga1 0.00175 -0.00011 -0.00034
Ga2 0.06735 0.01831 0.00142
Ir1 0.06564 -0.00912 -0.00789
Ir2 -0.00319 0.00149 0.00002
Ir3 0.09054 -0.01977 0.00975
Pb1 0.00091 -0.00309 -0.00053
Pb2 -0.00302 0.00068 0.00175
Pb3 0.00480 -0.00317 -0.00199

O4 moved by -0.01500 0.00001 0.00000; energy -85981.874839
O1 -0.00024 0.00005 0.00175
O2 -0.01915 0.00475 -0.00475
O3 -0.00683 -0.00780 -0.00414
O4 0.22449 0.01543 -0.01701
O5 0.00257 -0.00344 -0.00288
O6 -0.00402 0.00088 -0.00075
O7 -0.00050 0.00064 0.00088
O8 -0.00189 -0.00136 -0.00032
O9 0.00097 -0.02569 0.01970
O10 0.02199 0.00112 0.00581
O11 0.00044 -0.00345 0.00553
O12 0.00215 0.00349 -0.00623
Ga1 -0.00045 -0.00043 0.00135
Ga2 -0.05878 -0.01544 -0.00156
Ir1 -0.06657 0.00612 0.00973
Ir2 0.00044 -0.00011 0.00064
Ir3 -0.09169 0.01853 -0.00920
Pb1 -0.00011 0.00340 0.00032
Pb2 0.00281 -0.00004 -0.00264
Pb3 -0.00560 0.00337 0.00373

O4 moved by -0.00386 0.01450 0.00000; energy -85981.875263
O1 0.00075 0.00104 0.00030
O2 -0.00956 0.00170 -0.00340
O3 0.00713 0.00524 0.00386
O4 0.04225 -0.16757 0.07868
O5 0.00378 -0.00090 -0.00024
O6 0.00084 -0.00146 0.00076
O7 -0.00257 0.00378 0.00640
O8 0.00406 0.00724 -0.00735
O9 0.00139 0.01515 -0.01673
O10 0.00274 -0.00190 -0.01443
O11 -0.00448 -0.00108 0.01778
O12 0.00089 0.00453 -0.01017
Ga1 -0.00131 -0.00118 -0.00348
Ga2 0.00363 0.01121 0.00167
Ir1 -0.01446 0.04866 -0.02154
Ir2 -0.00280 -0.00040 -0.00124
Ir3 -0.03041 0.07554 -0.03080
Pb1 0.00158 -0.00519 0.00238
Pb2 -0.00167 -0.00080 -0.00099
Pb3 -0.00177 0.00636 -0.00149

O4 moved by 0.00386 -0.01450 0.00000; energy -85981.875338
O1 -0.00002 -0.00213 0.00003
O2 0.00951 -0.00014 0.00279
O3 -0.00624 -0.00565 -0.00352
O4 -0.04086 0.16538 -0.07342
O5 -0.00326 0.00217 -0.00046
O6 -0.00058 0.00193 -0.00131
O7 0.00220 -0.00310 -0.00628
O8 -0.00496 -0.00740 0.00717
O9 -0.00148 -0.01457 0.01574
O10 -0.00361 0.00267 0.01335
O11 0.00382 -0.00056 -0.01770
O12 0.00093 -0.00234 0.00918
Ga1 0.00247 0.00053 0.00442
Ga2 -0.00351 -0.01160 -0.00149
Ir1 0.01543 -0.05134 0.02118
Ir2 0.00002 0.00163 0.00208
Ir3 0.02836 -0.07508 0.02797
Pb1 -0.00078 0.00546 -0.00261
Pb2 0.00144 0.00142 0.00024
Pb3 0.00110 -0.00730 0.00260

O4 moved by -0.00097 -0.00775 0.01280; energy -85981.874531
O1 0.00033 -0.00158 0.00116
O2 0.00491 0.00098 -0.00076
O3 -0.00080 -0.00123 -0.00097
O4 0.04108 0.16152 -0.23075
O5 -0.00042 0.00078 -0.00063
O6 -0.00525 -0.00008 -0.00038
O7 0.00477 -0.00661 0.00081
O8 -0.00614 0.00027 0.00600
O9 0.00014 -0.02980 0.01974
O10 0.00297 -0.01110 0.02052
O11 -0.00119 -0.00718 -0.00347
O12 -0.00327 0.00479 0.00157
Ga1 0.00137 -0.00043 0.00016
Ga2 -0.01813 -0.00816 0.01273
Ir1 -0.01948 -0.04022 0.07954
Ir2 0.00246 0.00013 -0.00276
Ir3 -0.00534 -0.06213 0.08813
Pb1 0.00026 0.00292 0.00186
Pb2 0.00402 -0.00173 0.00073
Pb3 -0.00231 -0.00115 0.00674

O4 moved by 0.00097 0.00775 -0.01280; energy -85981.874402
O1 0.00030 0.00045 -0.00084
O2 -0.00531 0.00065 -0.00024
O3 0.00151 0.00076 0.00116
O4 -0.03519 -0.16570 0.23064
O5 0.00091 0.00048 -0.00010
O6 0.00551 0.00050 -0.00005
O7 -0.00534 0.00707 -0.00121
O8 0.00519 -0.00003 -0.00633
O9 -0.00022 0.03094 -0.02081
O10 -0.00466 0.01253 -0.02133
O11 0.00060 0.00513 0.00352
O12 0.00537 -0.00308 -0.00248
Ga1 -0.00006 -0.00013 0.00080
Ga2 0.01950 0.00829 -0.01221
Ir1 0.01684 0.03483 -0.07239
Ir2 -0.00522 0.00137 0.00352
Ir3 0.00236 0.06523 -0.09328
Pb1 0.00057 -0.00265 -0.00208
Pb2 -0.00403 0.00224 -0.00113
Pb3 0.00135 0.00112 -0.00520

O5 moved by 0.01500 -0.00001 0.00000; energy -85981.875387
O1 0.00356 0.00440 -0.00251
O2 0.00332 -0.00015 0.00110
O3 -0.00219 -0.00007 0.00033
O4 -0.00303 0.00302 0.00083
O5 -0.14886 -0.00014 -0.04328
O6 0.00043 -0.01001 -0.00510
O7 0.00660 0.01538 -0.00093
O8 0.00371 0.00099 0.00113
O9 -0.00164 0.00197 -0.00397
O10 0.00446 -0.00447 -0.00058
O11 0.01772 -0.00054 0.00900
O12 0.00301 -0.00012 -0.00042
Ga1 0.02089 -0.02140 0.01574
Ga2 -0.00181 -0.00332 0.00088
Ir1 0.00024 -0.00445 0.00467
Ir2 -0.00677 0.00524 0.00382
Ir3 0.00371 -0.00434 -0.00454
Pb1 -0.00152 0.00282 -0.00370
Pb2 0.00881 0.00048 0.00166
Pb3 0.08935 0.01469 0.02585

O5 moved by -0.01500 0.00001 0.00000; energy -85981.875625
O1 -0.00288 -0.00530 0.00269
O2 -0.00323 0.00154 -0.00171
O3 0.00309 -0.00039 0.00021
O4 0.00168 -0.00301 -0.00091
O5 0.14156 -0.00066 0.04047
O6 -0.00005 0.01051 0.00446
O7 -0.00699 -0.01478 0.00074
O8 -0.00430 -0.00046 -0.00144
O9 0.00126 -0.00174 0.00334
O10 -0.00511 0.00504 -0.00045
O11 -0.01874 -0.00108 -0.00945
O12 -0.00097 0.00181 -0.00021
Ga1 -0.01934 0.02157 -0.01505
Ga2 0.00214 0.00301 -0.00060
Ir1 0.00058 0.00207 -0.00487
Ir2 0.00402 -0.00399 -0.00321
Ir3 -0.00350 0.00186 0.00635
Pb1 0.00213 -0.00255 0.00367
Pb2 -0.00866 0.00012 -0.00219
Pb3 -0.08270 -0.01357 -0.02186

O5 moved by -0.00386 0.01450 0.00000; energy -85981.875118
O1 0.00055 0.00798 -0.00071
O2 0.00567 -0.00316 0.00359
O3 0.00296 0.00043 -0.00912
O4 0.00377 -0.00129 -0.00011
O5 0.03956 -0.20056 0.04904
O6 -0.00438 0.03382 0.01450
O7 0.02272 0.02250 -0.00810
O8 0.00219 -0.00357 -0.00042
O9 0.00424 0.00963 -0.00477
O10 -0.00705 0.00544 0.00352
O11 -0.01247 -0.00262 -0.00751
O12 -0.00308 -0.00337 0.00014
Ga1 -0.03066 0.08565 -0.04993
Ga2 0.00668 0.00315 -0.00215
Ir1 -0.00909 0.01278 -0.00190
Ir2 -0.00545 -0.00096 0.00357
Ir3 -0.00847 -0.00321 -0.00147
Pb1 0.00215 0.00491 -0.00024
Pb2 0.00763 0.02139 0.01859
Pb3 -0.01747 0.01105 -0.00655

O5 moved by 0.00386 -0.01450 0.00000; energy -85981.875055
O1 0.00025 -0.00900 0.00101
O2 -0.00582 0.00460 -0.00421
O3 -0.00205 -0.00076 0.00939
O4 -0.00520 0.00127 0.00003
O5 -0.03549 0.19594 -0.04149
O6 0.00447 -0.03238 -0.01471
O7 -0.02243 -0.02164 0.00778
O8 -0.00286 0.00411 0.00006
O9 -0.00508 -0.00987 0.00417
O10 0.00666 -0.00495 -0.00471
O11 0.01166 0.00071 0.00729
O12 0.00502 0.00490 -0.00078
Ga1 0.02863 -0.07851 0.04454
Ga2 -0.00627 -0.00339 0.00245
Ir1 0.01019 -0.01521 0.00182
Ir2 0.00276 0.00230 -0.00297
Ir3 0.00864 0.00069 0.00337
Pb1 -0.00129 -0.00464 0.00001
Pb2 -0.00796 -0.02306 -0.02109
Pb3 0.01614 -0.01113 0.00800

O5 moved by -0.00097 -0.00775 0.01280; energy -85981.875418
O1 -0.01126 0.00155 0.00732
O2 0.00310 0.00020 -0.00054
O3 -0.00178 -0.00986 0.02238
O4 -0.00046 0.00071 0.00011
O5 -0.02395 0.13286 -0.11457
O6 0.00101 -0.01052 -0.00828
O7 -0.02191 -0.02668 0.00073
O8 -0.00627 -0.00279 0.00018
O9 -0.00532 -0.00565 0.00767
O10 0.00116 0.00111 -0.00352
O11 0.01194 0.00048 0.00471
O12 0.00669 0.00526 -0.00104
Ga1 0.02374 -0.07076 0.05955
Ga2 -0.00431 -0.00279 -0.00537
Ir1 0.00486 -0.00430 -0.00066
Ir2 0.00762 0.00816 -0.00079
Ir3 0.00165 -0.00208 0.00626
Pb1 -0.00124 -0.00301 -0.00124
Pb2 0.00191 -0.00625 0.00781
Pb3 0.01282 -0.00564 0.01927

O5 moved by 0.00097 0.00775 -0.01280; energy -85981.875257
O1 0.01194 -0.00257 -0.00703
O2 -0.00308 0.00112 -0.00012
O3 0.00287 0.00981 -0.02272
O4 -0.00089 -0.00077 -0.00021
O5 0.02901 -0.14005 0.11744
O6 -0.00083 0.01099 0.00774
O7 0.02208 0.02762 -0.00081
O8 0.00548 0.00323 -0.00037
O9 0.00460 0.00559 -0.00819
O10 -0.00203 -0.00028 0.00248
O11 -0.01288 -0.00231 -0.00495
O12 -0.00464 -0.00355 0.00051
Ga1 -0.02627 0.07861 -0.06326
Ga2 0.00467 0.00268 0.00572
Ir1 -0.00388 0.00199 0.00056
Ir2 -0.01036 -0.00685 0.00143
Ir3 -0.00139 -0.00057 -0.00444
Pb1 0.00171 0.00274 0.00224
Pb2 -0.00194 0.00697 -0.00830
Pb3 -0.01418 0.00559 -0.01774

O6 moved by 0.01500 -0.00001 0.00000; energy -85981.874739
O1 -0.00063 -0.00298 0.01661
O2 -0.01081 0.00893 -0.01665
O3 -0.00197 -0.00231 -0.00027
O4 0.00342 0.00184 -0.00480
O5 0.00035 -0.00370 -0.00200
O6 -0.25409 -0.01804 0.08568
O7 0.02958 -0.00313 -0.01663
O8 -0.00128 -0.00054 -0.00183
O9 0.05672 -0.01798 0.00236
O10 -0.00002 -0.00063 0.00310
O11 0.00023 0.00224 0.00137
O12 -0.00172 -0.00452 -0.00664
Ga1 0.01786 -0.00766 -0.01838
Ga2 0.04489 -0.00271 -0.04577
Ir1 0.01051 -0.00258 0.00403
Ir2 0.00096 0.00350 0.00461
Ir3 0.11150 0.04602 -0.00365
Pb1 0.00478 0.00035 -0.00051
Pb2 -0.00401 0.00520 -0.00026
Pb3 -0.00629 -0.00131 -0.00038

O6 moved by -0.01500 0.00001 0.00000; energy -85981.874697
O1 0.00170 0.00183 -0.01587
O2 0.01085 -0.00735 0.01564
O3 0.00277 0.00190 0.00056
O4 -0.00505 -0.00189 0.00491
O5 -0.00013 0.00537 0.00127
O6 0.24688 0.01089 -0.09072
O7 -0.02890 0.00318 0.01556
O8 0.00059 0.00097 0.00143
O9 -0.05727 0.01882 -0.00295
O10 -0.00078 0.00121 -0.00389
O11 -0.00096 -0.00395 -0.00150
O12 0.00343 0.00597 0.00571
Ga1 -0.01657 0.00692 0.01895
Ga2 -0.04690 0.00357 0.05120
Ir1 -0.00932 0.00023 -0.00422
Ir2 -0.00356 -0.00213 -0.00375
Ir3 -0.10224 -0.04254 0.00592
Pb1 -0.00393 -0.00001 0.00035
Pb2 0.00368 -0.00444 -0.00073
Pb3 0.00569 0.00146 0.00209

O6 moved by -0.00386 0.01450 0.00000; energy -85981.875659
O1 0.00309 -0.00651 0.00144
O2 0.00361 -0.00331 -0.00973
O3 -0.00274 0.00138 0.00530
O4 -0.00223 -0.00231 -0.00024
O5 -0.00960 0.03184 0.00551
O6 0.05075 -0.11821 -0.08914
O7 -0.02448 -0.00100 0.01301
O8 -0.00130 0.00051 -0.00021
O9 -0.02646 0.01459 -0.00106
O10 0.00518 0.00574 -0.00331
O11 -0.00035 0.00135 0.00144
O12 0.00391 -0.00006 -0.00299
Ga1 -0.00126 0.02479 0.01565
Ga2 -0.02459 0.02363 0.04164
Ir1 0.00252 -0.00019 0.00122
Ir2 -0.00254 -0.00400 -0.00664
Ir3 0.02121 0.06171 0.01430
Pb1 -0.00140 -0.01096 0.00105
Pb2 0.00195 -0.01441 0.00986
Pb3 0.00473 -0.00456 0.00286

O6 moved by 0.00386 -0.01450 0.00000; energy -85981.875605
O1 -0.00236 0.00548 -0.00095
O2 -0.00359 0.00493 0.00887
O3 0.00360 -0.00167 -0.00487
O4 0.00094 0.00230 0.00020
O5 0.01031 -0.03142 -0.00638
O6 -0.05002 0.12086 0.09052
O7 0.02450 0.00154 -0.01331
O8 0.00066 -0.00001 -0.00011
O9 0.02498 -0.01421 0.00037
O10 -0.00581 -0.00475 0.00195
O11 -0.00041 -0.00317 -0.00168
O12 -0.00178 0.00175 0.00242
Ga1 0.00270 -0.02686 -0.01771
Ga2 0.02439 -0.02443 -0.04004
Ir1 -0.00152 -0.00224 -0.00133
Ir2 -0.00016 0.00532 0.00723
Ir3 -0.02110 -0.06441 -0.01219
Pb1 0.00224 0.01126 -0.00136
Pb2 -0.00199 0.01514 -0.01043
Pb3 -0.00558 0.00460 -0.00123

O6 moved by -0.00097 -0.00775 0.01280; energy -85981.875378
O1 0.01836 -0.00183 0.03225
O2 -0.00329 -0.01907 0.04682
O3 0.00165 0.00333 0.00115
O4 -0.00044 0.00182 0.00155
O5 0.00140 -0.00346 -0.00435
O6 0.10045 0.00752 -0.17786
O7 -0.02183 0.00309 0.00589
O8 0.00118 0.00118 0.00132
O9 -0.00459 0.00398 -0.02022
O10 -0.00494 -0.00772 0.00358
O11 -0.00048 -0.00101 0.00000
O12 0.00706 0.00423 -0.00007
Ga1 -0.00551 0.00803 0.02787
Ga2 -0.04464 0.01049 0.06370
Ir1 -0.00905 -0.00409 -0.00636
Ir2 -0.01331 -0.00625 -0.00180
Ir3 -0.02175 -0.02530 0.03921
Pb1 0.00191 0.00866 -0.00339
Pb2 -0.00108 0.01521 -0.01239
Pb3 -0.00111 0.00118 0.00307

O6 moved by 0.00097 0.00775 -0.01280; energy -85981.875404
O1 -0.01826 0.00057 -0.03262
O2 0.00329 0.02000 -0.04618
O3 -0.00081 -0.00366 -0.00076
O4 -0.00097 -0.00186 -0.00156
O5 -0.00101 0.00492 0.00367
O6 -0.09722 -0.00747 0.17409
O7 0.02191 -0.00285 -0.00599
O8 -0.00181 -0.00065 -0.00165
O9 0.00423 -0.00395 0.01966
O10 0.00446 0.00895 -0.00482
O11 -0.00023 -0.00079 -0.00020
O12 -0.00516 -0.00268 -0.00051
Ga1 0.00701 -0.00962 -0.02755
Ga2 0.04168 -0.00877 -0.06037
Ir1 0.00986 0.00167 0.00623
Ir2 0.01080 0.00765 0.00232
Ir3 0.02177 0.02263 -0.03716
Pb1 -0.00111 -0.00834 0.00322
Pb2 0.00118 -0.01465 0.01157
Pb3 0.00039 -0.00111 -0.00142

O7 moved by 0.01500 -0.00001 0.00000; energy -85981.875389
O1 0.00843 -0.00374 -0.00132
O2 -0.00055 0.00524 -0.00164
O3 -0.00209 0.01221 0.02423
O4 -0.00039 -0.00247 0.00450
O5 0.00705 0.02577 -0.01041
O6 0.02871 -0.01706 -0.03378
O7 -0.15675 0.01800 0.09499
O8 -0.00145 -0.00039 0.00421
O9 0.00368 0.00063 0.00726
O10 -0.00157 0.00010 -0.00449
O11 0.00157 -0.00333 -0.00338
O12 -0.02068 -0.01835 -0.01672
Ga1 0.00750 -0.00334 0.00272
Ga2 -0.00591 -0.00323 0.00049
Ir1 0.00423 0.00000 -0.00046
Ir2 0.07192 -0.00407 -0.05136
Ir3 0.05064 -0.00280 -0.01442
Pb1 -0.00582 0.00462 -0.00492
Pb2 -0.00125 -0.00304 -0.00148
Pb3 0.01273 -0.00474 0.00593

O7 moved by -0.01500 0.00001 0.00000; energy -85981.875430
O1 -0.00783 0.00257 0.00138
O2 0.00042 -0.00374 0.00103
O3 0.00305 -0.01246 -0.02382
O4 -0.00111 0.00228 -0.00452
O5 -0.00655 -0.02454 0.00960
O6 -0.02975 0.01809 0.03436
O7 0.16214 -0.01439 -0.09232
O8 0.00076 0.00091 -0.00440
O9 -0.00408 -0.00032 -0.00780
O10 0.00082 0.00081 0.00334
O11 -0.00211 0.00107 0.00308
O12 0.02232 0.01977 0.01580
Ga1 -0.01090 0.00112 -0.00258
Ga2 0.00634 0.00288 -0.00032
Ir1 -0.00304 -0.00241 0.00026
Ir2 -0.07395 0.00481 0.04964
Ir3 -0.05085 -0.00039 0.01606
Pb1 0.00659 -0.00416 0.00461
Pb2 0.00113 0.00362 0.00074
Pb3 -0.01343 0.00449 -0.00419

O7 moved by -0.00386 0.01450 0.00000; energy -85981.874917
O1 0.00118 0.00054 -0.00169
O2 -0.00055 0.00147 0.00139
O3 -0.00070 0.00035 0.01253
O4 -0.00123 0.00403 -0.00721
O5 0.01297 0.02008 -0.01160
O6 -0.01051 0.00260 0.01031
O7 0.05675 -0.21598 -0.10720
O8 0.00422 -0.00166 -0.01325
O9 -0.00045 0.00254 0.00021
O10 -0.00311 0.00665 0.00921
O11 -0.00497 0.00374 0.00472
O12 -0.00648 -0.00531 0.02837
Ga1 -0.00081 0.01310 -0.00206
Ga2 0.00346 -0.00130 -0.00137
Ir1 -0.00055 -0.00420 0.00302
Ir2 -0.01891 0.06326 0.02392
Ir3 -0.02412 0.09998 0.05112
Pb1 0.00152 0.00161 0.00877
Pb2 0.00029 -0.00576 -0.00425
Pb3 -0.00802 0.01427 -0.00497

O7 moved by 0.00386 -0.01450 0.00000; energy -85981.874922
O1 -0.00025 -0.00159 0.00198
O2 0.00052 0.00002 -0.00198
O3 0.00144 -0.00047 -0.01218
O4 -0.00021 -0.00385 0.00664
O5 -0.01270 -0.01888 0.01109
O6 0.01060 -0.00228 -0.01094
O7 -0.05628 0.21385 0.09938
O8 -0.00477 0.00197 0.01246
O9 0.00004 -0.00228 -0.00073
O10 0.00197 -0.00549 -0.00985
O11 0.00483 -0.00556 -0.00517
O12 0.00829 0.00713 -0.02847
Ga1 0.00151 -0.01385 0.00287
Ga2 -0.00305 0.00102 0.00174
Ir1 0.00160 0.00170 -0.00324
Ir2 0.01613 -0.06247 -0.02267
Ir3 0.02329 -0.09772 -0.04331
Pb1 -0.00073 -0.00119 -0.00901
Pb2 -0.00040 0.00638 0.00341
Pb3 0.00817 -0.01645 0.00797

O7 moved by -0.00097 -0.00775 0.01280; energy -85981.874895
O1 0.00481 -0.00003 0.00089
O2 0.00054 -0.00039 -0.00022
O3 0.00280 0.00722 0.01283
O4 -0.00122 0.00387 0.00718
O5 -0.00877 -0.02216 0.00399
O6 -0.01398 0.01049 0.01048
O7 0.07945 0.04414 -0.23280
O8 -0.00443 0.00470 0.00971
O9 -0.00368 0.00015 -0.00080
O10 0.00503 -0.01056 -0.00798
O11 0.00296 -0.00857 0.00236
O12 -0.00561 0.02868 0.01033
Ga1 -0.00184 -0.00845 0.00906
Ga2 0.00038 -0.00177 -0.00333
Ir1 -0.00134 0.00194 -0.00136
Ir2 -0.04704 -0.01766 0.10618
Ir3 -0.01143 -0.02335 0.06193
Pb1 -0.00117 0.00002 -0.00463
Pb2 -0.00162 0.00424 0.00255
Pb3 0.00616 -0.01250 0.01361

O7 moved by 0.00097 0.00775 -0.01280; energy -85981.874865
O1 -0.00401 -0.00119 -0.00055
O2 -0.00057 0.00191 -0.00038
O3 -0.00203 -0.00767 -0.01249
O4 0.00003 -0.00364 -0.00681
O5 0.00915 0.02326 -0.00490
O6 0.01398 -0.00995 -0.01138
O7 -0.08423 -0.03921 0.23797
O8 0.00396 -0.00425 -0.01077
O9 0.00337 0.00017 0.00029
O10 -0.00612 0.01142 0.00723
O11 -0.00388 0.00735 -0.00260
O12 0.00766 -0.02725 -0.01150
Ga1 0.00271 0.00773 -0.00815
Ga2 -0.00017 0.00144 0.00367
Ir1 0.00240 -0.00438 0.00136
Ir2 0.04857 0.01687 -0.11175
Ir3 0.01186 0.02009 -0.05979
Pb1 0.00193 0.00044 0.00426
Pb2 0.00149 -0.00354 -0.00330
Pb3 -0.00609 0.01042 -0.01044

O8 moved by 0.01500 -0.00001 0.00000; energy -85981.875208
O1 0.00285 -0.00336 0.00646
O2 0.00959 -0.00906 0.00094
O3 0.00594 0.00965 0.00183
O4 0.00083 0.00509 -0.00358
O5 0.00420 0.00435 -0.00474
O6 -0.00082 -0.00101 0.00061
O7 -0.00130 0.00462 -0.00246
O8 -0.17084 0.04376 -0.04407
O9 0.00150 0.00261 -0.00085
O10 -0.00127 -0.00415 -0.00041
O11 -0.02119 -0.01643 -0.00652
O12 0.01211 0.00037 -0.00917
Ga1 -0.00031 0.00078 0.00468
Ga2 -0.00248 0.00067 -0.00794
Ir1 0.05287 -0.01113 0.01001
Ir2 0.05273 -0.02490 0.03261
Ir3 -0.00196 -0.00926 -0.00389
Pb1 0.05664 0.00890 0.01592
Pb2 0.00128 0.00084 0.00756
Pb3 -0.00038 -0.00235 0.00298

O8 moved by -0.01500 0.00001 0.00000; energy -85981.875388
O1 -0.00197 0.00196 -0.00612
O2 -0.01000 0.01107 -0.00158
O3 -0.00487 -0.00995 -0.00149
O4 -0.00241 -0.00509 0.00328
O5 -0.00381 -0.00302 0.00395
O6 0.00104 0.00151 -0.00122
O7 0.00091 -0.00410 0.00227
O8 0.17470 -0.04024 0.04632
O9 -0.00203 -0.00231 0.00029
O10 0.00051 0.00479 -0.00041
O11 0.02061 0.01472 0.00668
O12 -0.00990 0.00104 0.00834
Ga1 0.00160 -0.00127 -0.00365
Ga2 0.00289 -0.00099 0.00824
Ir1 -0.05244 0.00872 -0.01084
Ir2 -0.05537 0.02451 -0.03158
Ir3 0.00228 0.00659 0.00570
Pb1 -0.06009 -0.01002 -0.01832
Pb2 -0.00134 -0.00021 -0.00832
Pb3 -0.00031 0.00229 -0.00156

O8 moved by -0.00386 0.01450 0.00000; energy -85981.874163
O1 -0.00021 -0.00088 -0.00010
O2 -0.00613 0.01370 0.00596
O3 -0.00637 0.00607 -0.00480
O4 0.00057 0.00657 0.00580
O5 -0.00002 -0.00402 -0.00486
O6 -0.00041 0.00061 0.00049
O7 -0.00046 -0.00297 0.00426
O8 0.08294 -0.32082 -0.02032
O9 0.00059 -0.00053 -0.00220
O10 0.00206 0.00150 -0.00782
O11 -0.00414 0.02503 0.00208
O12 -0.01135 0.01545 0.00637
Ga1 0.00040 0.00285 0.00048
Ga2 0.00097 0.00049 0.00052
Ir1 -0.03591 0.13351 0.03240
Ir2 -0.02123 0.10886 -0.02472
Ir3 -0.00172 0.00166 0.00184
Pb1 -0.00151 0.00528 0.00216
Pb2 0.00440 -0.00195 0.00216
Pb3 -0.00249 0.00961 0.00029

O8 moved by 0.00386 -0.01450 0.00000; energy -85981.874053
O1 0.00104 0.00011 0.00049
O2 0.00552 -0.01166 -0.00638
O3 0.00731 -0.00684 0.00543
O4 -0.00166 -0.00627 -0.00590
O5 0.00064 0.00517 0.00404
O6 0.00057 -0.00017 -0.00108
O7 0.00023 0.00324 -0.00461
O8 -0.08684 0.32044 0.01052
O9 -0.00111 0.00081 0.00143
O10 -0.00290 -0.00056 0.00656
O11 0.00425 -0.02669 -0.00121
O12 0.01405 -0.01408 -0.00754
Ga1 0.00090 -0.00328 0.00061
Ga2 -0.00061 -0.00070 -0.00026
Ir1 0.03539 -0.12441 -0.02753
Ir2 0.02174 -0.11826 0.02947
Ir3 0.00221 -0.00436 0.00012
Pb1 0.00204 -0.00542 -0.00252
Pb2 -0.00431 0.00244 -0.00268
Pb3 0.00154 -0.00951 0.00101

O8 moved by -0.00097 -0.00775 0.01280; energy -85981.875447
O1 -0.00178 0.00172 -0.00091
O2 0.00435 -0.00555 -0.00439
O3 0.00483 -0.00734 0.00038
O4 -0.00134 -0.01049 -0.00022
O5 0.00071 0.00242 0.00314
O6 -0.00083 -0.00011 0.00021
O7 0.00399 -0.00961 0.00237
O8 -0.05138 0.14236 -0.11080
O9 -0.00119 -0.00048 -0.00071
O10 -0.00376 0.00616 0.00432
O11 0.00255 -0.01339 -0.01395
O12 0.00384 0.00969 -0.00228
Ga1 0.00162 0.00250 -0.00130
Ga2 -0.00013 0.00066 -0.00092
Ir1 0.01286 -0.03492 0.04859
Ir2 0.01254 -0.07389 0.07795
Ir3 0.00007 -0.00298 -0.00454
Pb1 0.00878 -0.00328 0.00884
Pb2 0.00327 -0.00046 0.00130
Pb3 0.00098 -0.00300 -0.00711

O8 moved by 0.00097 0.00775 -0.01280; energy -85981.875296
O1 0.00261 -0.00279 0.00118
O2 -0.00452 0.00694 0.00384
O3 -0.00392 0.00676 -0.00004
O4 0.00028 0.01120 0.00003
O5 -0.00022 -0.00117 -0.00418
O6 0.00105 0.00062 -0.00085
O7 -0.00417 0.00959 -0.00230
O8 0.04680 -0.13581 0.10948
O9 0.00067 0.00074 0.00004
O10 0.00278 -0.00519 -0.00528
O11 -0.00320 0.01143 0.01357
O12 -0.00173 -0.00759 0.00187
Ga1 -0.00011 -0.00300 0.00242
Ga2 0.00038 -0.00098 0.00119
Ir1 -0.01150 0.03229 -0.04952
Ir2 -0.01262 0.06876 -0.07505
Ir3 0.00027 0.00025 0.00629
Pb1 -0.00779 0.00350 -0.00906
Pb2 -0.00335 0.00118 -0.00201
Pb3 -0.00172 0.00324 0.00837

O9 moved by 0.01500 -0.00001 0.00000; energy -85981.874551
O1 -0.00548 -0.00392 0.00240
O2 0.00330 0.00440 0.00005
O3 -0.00120 0.00341 0.01859
O4 -0.00185 0.00125 0.00064
O5 -0.00121 0.00511 -0.00362
O6 0.05713 -0.01174 -0.00822
O7 0.00379 0.00106 -0.00337
O8 0.00142 0.00159 -0.00030
O9 -0.24625 -0.01731 0.00906
O10 -0.00139 0.00199 -0.00367
O11 -0.00110 -0.00246 -0.00043
O12 0.02032 0.00950 0.00662
Ga1 0.00747 -0.00253 0.00032
Ga2 0.01251 -0.00438 0.01223
Ir1 0.00156 -0.00294 0.00087
Ir2 -0.00099 0.00233 -0.00155
Ir3 0.14888 0.01776 -0.02066
Pb1 0.00755 -0.00524 -0.01003
Pb2 -0.00037 0.00351 0.00078
Pb3 -0.00409 -0.00138 0.00025

O9 moved by -0.01500 0.00001 0.00000; energy -85981.874844
O1 0.00642 0.00290 -0.00206
O2 -0.00360 -0.00313 -0.00066
O3 0.00198 -0.00379 -0.01826
O4 0.00072 -0.00101 -0.00101
O5 0.00168 -0.00375 0.00285
O6 -0.05687 0.01117 0.00738
O7 -0.00395 -0.00049 0.00336
O8 -0.00211 -0.00111 -0.00001
O9 0.26003 0.02470 -0.01037
O10 0.00081 -0.00123 0.00256
O11 0.00036 0.00078 0.00022
O12 -0.01936 -0.00789 -0.00699
Ga1 -0.00632 0.00190 0.00056
Ga2 -0.01156 0.00299 -0.01053
Ir1 -0.00042 0.00049 -0.00075
Ir2 -0.00196 -0.00112 0.00205
Ir3 -0.16289 -0.02537 0.02236
Pb1 -0.00665 0.00548 0.00979
Pb2 0.00043 -0.00276 -0.00193
Pb3 0.00325 0.00124 0.00141

O9 moved by -0.00386 0.01450 0.00000; energy -85981.875415
O1 -0.00301 -0.00234 0.00219
O2 0.00351 0.00770 -0.00065
O3 -0.00050 -0.00260 -0.00801
O4 0.02449 0.02101 -0.01935
O5 0.00250 0.00988 0.00044
O6 -0.03177 0.01274 0.01059
O7 -0.00077 0.00248 0.00226
O8 0.00159 -0.00015 -0.00069
O9 0.04296 -0.15318 0.03520
O10 -0.00342 -0.00255 0.00054
O11 0.00195 0.00058 0.00063
O12 -0.00694 0.01200 0.00957
Ga1 0.00065 -0.00565 -0.00145
Ga2 -0.01848 0.03478 -0.02408
Ir1 -0.00313 -0.00364 -0.00082
Ir2 -0.00600 -0.00239 0.00124
Ir3 0.00333 0.04924 -0.00954
Pb1 -0.00760 0.01916 0.00951
Pb2 0.00017 0.00785 -0.00776
Pb3 0.00047 -0.00493 0.00015

O9 moved by 0.00386 -0.01450 0.00000; energy -85981.875369
O1 0.00371 0.00119 -0.00192
O2 -0.00361 -0.00615 0.00002
O3 0.00136 0.00218 0.00812
O4 -0.02639 -0.02148 0.01994
O5 -0.00185 -0.00830 -0.00117
O6 0.03309 -0.01249 -0.01143
O7 0.00030 -0.00219 -0.00259
O8 -0.00225 0.00062 0.00031
O9 -0.04658 0.15501 -0.04161
O10 0.00250 0.00327 -0.00151
O11 -0.00263 -0.00233 -0.00079
O12 0.00872 -0.01038 -0.00995
Ga1 0.00068 0.00502 0.00242
Ga2 0.02088 -0.03795 0.02806
Ir1 0.00405 0.00114 0.00059
Ir2 0.00325 0.00376 -0.00064
Ir3 -0.00226 -0.05127 0.01185
Pb1 0.00840 -0.01722 -0.00842
Pb2 -0.00009 -0.00738 0.00722
Pb3 -0.00128 0.00496 0.00147

O9 moved by -0.00097 -0.00775 0.01280; energy -85981.874909
O1 0.00197 0.00331 -0.00185
O2 -0.00055 -0.00030 0.00880
O3 0.01118 0.00812 0.03070
O4 -0.03174 -0.03117 0.01819
O5 -0.00369 -0.00976 0.00461
O6 0.00820 -0.00410 -0.02444
O7 0.00584 0.00097 0.00052
O8 -0.00213 -0.00151 -0.00130
O9 0.03320 0.12509 -0.18299
O10 0.00275 0.00246 0.00209
O11 -0.00206 -0.00091 0.00042
O12 -0.01029 0.00008 -0.00475
Ga1 0.00187 0.00455 -0.00235
Ga2 0.02057 -0.03133 0.03813
Ir1 -0.00975 -0.00318 0.00043
Ir2 -0.00577 -0.00314 0.00109
Ir3 -0.02498 -0.03639 0.06381
Pb1 0.00051 -0.00730 0.00823
Pb2 0.00435 -0.01866 0.03689
Pb3 0.00052 0.00318 0.00376

O9 moved by 0.00097 0.00775 -0.01280; energy -85981.874954
O1 -0.00136 -0.00450 0.00224
O2 0.00022 0.00182 -0.00964
O3 -0.00984 -0.00827 -0.02986
O4 0.02933 0.02984 -0.01756
O5 0.00430 0.01131 -0.00544
O6 -0.00799 0.00484 0.02376
O7 -0.00603 -0.00048 -0.00070
O8 0.00162 0.00210 0.00103
O9 -0.03769 -0.12050 0.18206
O10 -0.00351 -0.00174 -0.00310
O11 0.00138 -0.00092 -0.00061
O12 0.01220 0.00172 0.00418
Ga1 -0.00058 -0.00526 0.00327
Ga2 -0.01716 0.02671 -0.03395
Ir1 0.01093 0.00082 -0.00095
Ir2 0.00316 0.00452 -0.00051
Ir3 0.02509 0.03335 -0.06239
Pb1 0.00033 0.00750 -0.00870
Pb2 -0.00301 0.02033 -0.04104
Pb3 -0.00139 -0.00319 -0.00211

O10 moved by 0.01500 -0.00001 0.00000; energy -85981.875165
O1 0.00432 0.00003 0.00234
O2 -0.00247 -0.00406 0.01443
O3 0.00025 -0.00088 -0.00087
O4 -0.02296 -0.00258 0.00124
O5 0.00487 -0.00498 -0.00156
O6 0.00058 0.00604 -0.00223
O7 -0.00134 -0.00279 0.00456
O8 -0.00122 0.00254 -0.00266
O9 -0.00144 -0.00336 0.00139
O10 -0.18377 0.01752 0.00515
O11 0.00360 -0.00297 -0.00008
O12 -0.00045 0.00776 -0.00416
Ga1 0.00093 -0.00108 -0.00442
Ga2 -0.00653 0.00288 0.00160
Ir1 0.08583 0.00056 -0.02513
Ir2 -0.00416 0.00280 0.00069
Ir3 0.08414 -0.01946 -0.00106
Pb1 -0.00152 -0.00025 0.00027
Pb2 0.03627 -0.00146 0.00649
Pb3 0.00508 0.00372 0.00399

O10 moved by -0.01500 0.00001 0.00000; energy -85981.875253
O1 -0.00377 -0.00143 -0.00220
O2 0.00220 0.00556 -0.01553
O3 0.00064 0.00054 0.00119
O4 0.02098 0.00253 -0.00129
O5 -0.00470 0.00667 0.00104
O6 -0.00019 -0.00553 0.00170
O7 0.00106 0.00311 -0.00476
O8 0.00055 -0.00212 0.00232
O9 0.00077 0.00335 -0.00171
O10 0.18536 -0.01641 -0.00305
O11 -0.00442 0.00129 -0.00017
O12 0.00235 -0.00602 0.00351
Ga1 0.00035 0.00041 0.00539
Ga2 0.00707 -0.00300 -0.00117
Ir1 -0.08241 -0.00232 0.02232
Ir2 0.00162 -0.00146 -0.00012
Ir3 -0.08319 0.01559 0.00389
Pb1 0.00234 0.00049 -0.00054
Pb2 -0.04055 0.00252 -0.00843
Pb3 -0.00605 -0.00376 -0.00242

O10 moved by -0.00386 0.01450 0.00000; energy -85981.875381
O1 0.00551 0.00391 0.00305
O2 0.00019 0.00096 -0.01432
O3 0.00189 0.00111 0.00120
O4 0.00411 -0.00181 -0.01521
O5 -0.00568 0.00617 0.00292
O6 -0.00093 0.00375 -0.00618
O7 -0.00012 0.00674 -0.00996
O8 -0.00437 -0.00046 0.00632
O9 0.00163 -0.00146 0.00031
O10 0.06246 -0.14431 0.08020
O11 0.00285 0.00415 -0.00564
O12 -0.00149 -0.00237 0.00469
Ga1 -0.00017 -0.00494 0.00466
Ga2 0.00297 -0.00179 -0.00227
Ir1 -0.02616 0.04988 -0.01702
Ir2 -0.00090 -0.00451 -0.00146
Ir3 -0.03072 0.07298 -0.01614
Pb1 -0.00181 0.00220 -0.00661
Pb2 -0.01131 0.01470 -0.00327
Pb3 0.00204 -0.00491 -0.00531

O10 moved by 0.00386 -0.01450 0.00000; energy -85981.875442
O1 -0.00481 -0.00498 -0.00279
O2 -0.00037 0.00029 0.01369
O3 -0.00098 -0.00148 -0.00093
O4 -0.00569 0.00184 0.01533
O5 0.00597 -0.00476 -0.00344
O6 0.00103 -0.00329 0.00574
O7 -0.00006 -0.00672 0.01015
O8 0.00381 0.00096 -0.00700
O9 -0.00205 0.00181 -0.00087
O10 -0.06512 0.14774 -0.08648
O11 -0.00316 -0.00543 0.00527
O12 0.00373 0.00403 -0.00560
Ga1 0.00141 0.00426 -0.00369
Ga2 -0.00245 0.00161 0.00261
Ir1 0.02725 -0.05204 0.01750
Ir2 -0.00201 0.00593 0.00224
Ir3 0.03295 -0.07945 0.02231
Pb1 0.00262 -0.00186 0.00635
Pb2 0.01075 -0.01400 0.00252
Pb3 -0.00283 0.00553 0.00706

O10 moved by -0.00097 -0.00775 0.01280; energy -85981.874331
O1 0.00002 -0.00239 -0.00211
O2 0.00371 -0.00591 0.02461
O3 0.00080 -0.00051 -0.00020
O4 -0.00356 -0.01238 0.01999
O5 0.00241 0.00240 -0.00261
O6 0.00358 -0.00444 0.00684
O7 -0.00327 0.00479 0.00121
O8 0.00203 -0.00606 -0.00238
O9 -0.00367 0.00195 0.00152
O10 0.00269 0.15175 -0.26190
O11 -0.00399 0.00335 0.00644
O12 0.00736 -0.00117 0.01146
Ga1 -0.00117 -0.00104 -0.00031
Ga2 -0.00212 0.00162 0.00162
Ir1 -0.00968 -0.04218 0.09055
Ir2 -0.00194 0.00161 0.00364
Ir3 0.00296 -0.07464 0.07942
Pb1 0.00227 -0.00237 0.00082
Pb2 0.00267 -0.00869 0.01422
Pb3 -0.00108 -0.00572 0.00715

O10 moved by 0.00097 0.00775 -0.01280; energy -85981.874339
O1 0.00074 0.00129 0.00242
O2 -0.00422 0.00750 -0.02622
O3 0.00007 0.00019 0.00046
O4 0.00342 0.01198 -0.02031
O5 -0.00178 -0.00134 0.00189
O6 -0.00328 0.00472 -0.00734
O7 0.00289 -0.00426 -0.00106
O8 -0.00270 0.00683 0.00184
O9 0.00316 -0.00155 -0.00224
O10 -0.01069 -0.14674 0.26277
O11 0.00368 -0.00495 -0.00655
O12 -0.00520 0.00302 -0.01151
Ga1 0.00236 0.00038 0.00115
Ga2 0.00257 -0.00189 -0.00125
Ir1 0.01481 0.04259 -0.09927
Ir2 -0.00058 -0.00031 -0.00294
Ir3 -0.00042 0.06488 -0.07038
Pb1 -0.00152 0.00258 -0.00103
Pb2 -0.00348 0.00913 -0.01500
Pb3 0.00017 0.00595 -0.00544

O11 moved by 0.01500 -0.00001 0.00000; energy -85981.875629
O1 -0.00398 0.02824 -0.00555
O2 -0.00213 0.00339 0.00015
O3 0.00921 0.00106 -0.00386
O4 -0.00150 -0.00446 -0.00393
O5 0.01865 -0.00711 0.01118
O6 0.00072 0.00047 -0.00026
O7 0.00160 -0.00420 0.00145
O8 -0.02099 -0.00952 -0.00428
O9 -0.00099 0.00230 -0.00109
O10 0.00367 0.00446 -0.00205
O11 -0.13808 0.04024 -0.02887
O12 0.00019 0.00372 -0.00390
Ga1 -0.00452 -0.01291 -0.00748
Ga2 0.00009 0.00316 0.00158
Ir1 0.05343 -0.00323 0.01376
Ir2 0.08214 -0.03676 0.03092
Ir3 0.00091 -0.00060 0.00198
Pb1 0.00125 -0.00553 0.00146
Pb2 -0.00059 -0.00326 0.00069
Pb3 0.00090 0.00054 -0.00193

O11 moved by -0.01500 0.00001 0.00000; energy -85981.875506
O1 0.00450 -0.02943 0.00582
O2 0.00216 -0.00212 -0.00082
O3 -0.00790 -0.00119 0.00395
O4 0.00007 0.00455 0.00373
O5 -0.01780 0.00815 -0.01140
O6 -0.00047 0.00010 -0.00029
O7 -0.00207 0.00497 -0.00129
O8 0.02080 0.01032 0.00414
O9 0.00047 -0.00205 0.00042
O10 -0.00435 -0.00389 0.00128
O11 0.13641 -0.04592 0.02907
O12 0.00184 -0.00225 0.00333
Ga1 0.00749 0.01315 0.00909
Ga2 0.00024 -0.00336 -0.00123
Ir1 -0.05246 0.00062 -0.01414
Ir2 -0.08644 0.04099 -0.03191
Ir3 -0.00062 -0.00190 -0.00032
Pb1 -0.00047 0.00567 -0.00183
Pb2 0.00051 0.00404 -0.00132
Pb3 -0.00192 -0.00045 0.00368

O11 moved by -0.00386 0.01450 0.00000; energy -85981.874138
O1 -0.00181 0.03557 -0.01536
O2 -0.00052 -0.00095 -0.00046
O3 0.00375 -0.00168 -0.00019
O4 0.00208 0.00144 -0.00551
O5 -0.00433 0.00113 -0.00281
O6 0.00292 0.00323 0.00166
O7 -0.00297 0.00554 -0.00717
O8 -0.01005 0.02474 -0.00151
O9 -0.00161 0.00059 0.00037
O10 -0.00360 0.00347 0.00701
O11 0.07918 -0.30708 0.02033
O12 0.00311 0.00016 0.00483
Ga1 -0.00943 0.00742 0.00241
Ga2 -0.00030 -0.00255 0.00022
Ir1 -0.00732 0.09370 0.01666
Ir2 -0.04165 0.13073 -0.01827
Ir3 -0.00039 -0.00361 -0.00281
Pb1 -0.00082 0.00371 0.00328
Pb2 -0.00459 -0.00044 -0.00587
Pb3 -0.00165 0.00488 0.00316

O11 moved by 0.00386 -0.01450 0.00000; energy -85981.874325
O1 0.00313 -0.03560 0.01542
O2 0.00049 0.00259 -0.00007
O3 -0.00299 0.00113 0.00064
O4 -0.00331 -0.00168 0.00559
O5 0.00452 0.00039 0.00173
O6 -0.00276 -0.00278 -0.00224
O7 0.00223 -0.00498 0.00693
O8 0.00926 -0.02407 0.00020
O9 0.00114 -0.00037 -0.00105
O10 0.00258 -0.00287 -0.00807
O11 -0.07439 0.30364 -0.01233
O12 -0.00112 0.00195 -0.00533
Ga1 0.01188 -0.00699 -0.00097
Ga2 0.00064 0.00231 -0.00015
Ir1 0.00761 -0.10542 -0.02022
Ir2 0.03343 -0.12039 0.01512
Ir3 0.00069 0.00087 0.00433
Pb1 0.00153 -0.00350 -0.00359
Pb2 0.00482 0.00065 0.00534
Pb3 0.00062 -0.00488 -0.00130

O11 moved by -0.00097 -0.00775 0.01280; energy -85981.875279
O1 0.00100 -0.02298 0.00241
O2 0.00084 0.00113 -0.00009
O3 -0.00623 -0.00024 0.00097
O4 -0.00665 0.01441 0.00848
O5 0.00687 -0.00241 0.00123
O6 -0.00029 0.00029 -0.00014
O7 -0.00181 0.00196 0.00767
O8 0.00344 -0.01082 -0.01310
O9 0.00038 -0.00003 0.00029
O10 0.00032 -0.00721 -0.00053
O11 -0.03623 0.15860 -0.12757
O12 0.00583 -0.01111 -0.00227
Ga1 0.00124 -0.00570 0.00977
Ga2 0.00267 -0.00049 -0.00150
Ir1 0.00795 -0.04783 0.03830
Ir2 0.02340 -0.06835 0.06769
Ir3 -0.00073 -0.00027 0.00021
Pb1 -0.00013 0.00212 -0.00590
Pb2 0.00263 0.00355 0.00296
Pb3 -0.00448 -0.00462 0.01111

O11 moved by 0.00097 0.00775 -0.01280; energy -85981.875032
O1 0.00005 0.02246 -0.00193
O2 -0.00092 0.00036 -0.00055
O3 0.00716 -0.00014 -0.00054
O4 0.00544 -0.01454 -0.00875
O5 -0.00624 0.00379 -0.00211
O6 0.00055 0.00017 -0.00050
O7 0.00166 -0.00152 -0.00826
O8 -0.00407 0.01138 0.01271
O9 -0.00083 0.00026 -0.00092
O10 -0.00143 0.00748 -0.00029
O11 0.03992 -0.16623 0.12815
O12 -0.00400 0.01343 0.00124
Ga1 0.00023 0.00546 -0.00859
Ga2 -0.00234 0.00015 0.00175
Ir1 -0.00712 0.04558 -0.03818
Ir2 -0.03009 0.07492 -0.06865
Ir3 0.00100 -0.00263 0.00157
Pb1 0.00073 -0.00180 0.00557
Pb2 -0.00266 -0.00299 -0.00369
Pb3 0.00296 0.00439 -0.00805

O12 moved by 0.01500 -0.00001 0.00000; energy -85981.875573
O1 0.01285 0.01243 0.00673
O2 0.00171 -0.00206 0.00096
O3 0.00361 -0.00148 -0.01165
O4 -0.00190 -0.00038 -0.00557
O5 0.00230 -0.00307 0.00425
O6 -0.00252 0.00236 0.00793
O7 -0.02174 -0.01345 -0.01749
O8 0.01095 -0.00981 -0.00201
O9 0.02004 -0.00266 -0.01401
O10 -0.00182 -0.00282 0.00507
O11 -0.00117 0.00119 0.00686
O12 -0.13054 0.06146 0.10056
Ga1 -0.00030 0.00561 -0.00321
Ga2 -0.00247 0.00245 -0.00251
Ir1 -0.00242 0.00051 -0.00652
Ir2 0.04648 -0.00416 -0.04038
Ir3 0.06931 -0.02917 -0.03401
Pb1 0.00069 -0.00995 0.00673
Pb2 -0.00294 -0.00874 0.00145
Pb3 -0.00012 0.00175 -0.00321

O12 moved by -0.01500 0.00001 0.00000; energy -85981.875633
O1 -0.01206 -0.01331 -0.00674
O2 -0.00168 0.00355 -0.00143
O3 -0.00312 0.00109 0.01247
O4 0.00049 0.00030 0.00514
O5 -0.00168 0.00424 -0.00488
O6 0.00262 -0.00216 -0.00872
O7 0.02127 0.01328 0.01754
O8 -0.01106 0.01063 0.00219
O9 -0.01960 0.00302 0.01278
O10 0.00099 0.00332 -0.00570
O11 0.00047 -0.00274 -0.00693
O12 0.13200 -0.06027 -0.10133
Ga1 0.00166 -0.00612 0.00410
Ga2 0.00293 -0.00234 0.00267
Ir1 0.00313 -0.00312 0.00620
Ir2 -0.04959 0.00619 0.04165
Ir3 -0.06982 0.02666 0.03512
Pb1 0.00113 0.01021 -0.00701
Pb2 0.00275 0.00925 -0.00193
Pb3 -0.00081 -0.00169 0.00479

O12 moved by -0.00386 0.01450 0.00000; energy -85981.874578
O1 0.00022 -0.00372 -0.00400
O2 -0.00093 0.00040 0.00066
O3 0.00239 0.00078 -0.00200
O4 -0.00281 0.00288 0.00701
O5 -0.00116 -0.00277 0.00069
O6 -0.00427 -0.00254 -0.00028
O7 -0.01300 -0.00748 0.02757
O8 -0.00374 0.01789 0.01936
O9 0.00317 0.01432 0.01096
O10 0.00651 -0.00034 -0.00428
O11 0.00277 -0.00125 -0.01549
O12 0.09217 -0.22505 -0.13316
Ga1 0.00309 0.00382 0.00779
Ga2 0.00310 -0.00017 -0.00740
Ir1 -0.00500 -0.00730 0.00243
Ir2 -0.02325 0.06826 0.02379
Ir3 -0.06033 0.13677 0.06345
Pb1 0.00194 -0.00041 -0.00493
Pb2 -0.00021 -0.00091 0.00508
Pb3 -0.00066 0.00680 0.00274

O12 moved by 0.00386 -0.01450 0.00000; energy -85981.874913
O1 0.00092 0.00274 0.00443
O2 0.00090 0.00112 -0.00123
O3 -0.00161 -0.00114 0.00226
O4 0.00159 -0.00283 -0.00763
O5 0.00173 0.00412 -0.00147
O6 0.00453 0.00313 -0.00033
O7 0.01278 0.00787 -0.02849
O8 0.00253 -0.01674 -0.01901
O9 -0.00346 -0.01400 -0.01161
O10 -0.00752 0.00094 0.00399
O11 -0.00342 0.00003 0.01557
O12 -0.09270 0.23284 0.14147
Ga1 -0.00216 -0.00455 -0.00701
Ga2 -0.00283 -0.00015 0.00789
Ir1 0.00592 0.00462 -0.00252
Ir2 0.01993 -0.06649 -0.02286
Ir3 0.06395 -0.14779 -0.07087
Pb1 -0.00087 0.00095 0.00487
Pb2 0.00000 0.00154 -0.00602
Pb3 -0.00024 -0.00622 -0.00148

O12 moved by -0.00097 -0.00775 0.01280; energy -85981.875002
O1 -0.01551 -0.00671 0.00529
O2 0.00009 0.00147 -0.00089
O3 0.00301 0.00041 0.00458
O4 0.00588 -0.00862 -0.00506
O5 0.00056 0.00366 -0.00247
O6 -0.00230 -0.00253 -0.00454
O7 -0.00294 0.02870 0.01148
O8 -0.00821 -0.00315 -0.01037
O9 0.00003 0.00331 -0.00141
O10 -0.00721 0.00482 0.01371
O11 -0.00495 0.00306 0.00717
O12 0.06615 0.01092 -0.26681
Ga1 -0.00073 -0.00234 0.00360
Ga2 -0.00265 -0.00390 -0.00070
Ir1 0.00462 0.00488 0.00176
Ir2 -0.01824 -0.01727 0.16762
Ir3 -0.01357 -0.02198 0.07320
Pb1 -0.00025 0.00313 0.00011
Pb2 -0.00085 0.00450 -0.00181
Pb3 -0.00294 -0.00236 0.00552

O12 moved by 0.00097 0.00775 -0.01280; energy -85981.874668
O1 0.01632 0.00554 -0.00487
O2 -0.00011 0.00008 0.00030
O3 -0.00209 -0.00062 -0.00418
O4 -0.00700 0.00872 0.00453
O5 -0.00001 -0.00227 0.00164
O6 0.00248 0.00294 0.00379
O7 0.00231 -0.02775 -0.01129
O8 0.00783 0.00297 0.00957
O9 -0.00006 -0.00302 0.00098
O10 0.00627 -0.00445 -0.01547
O11 0.00419 -0.00417 -0.00711
O12 -0.06017 -0.01261 0.25628
Ga1 0.00168 0.00168 -0.00250
Ga2 0.00289 0.00344 0.00087
Ir1 -0.00373 -0.00753 -0.00177
Ir2 0.01174 0.02091 -0.15488
Ir3 0.01351 0.01962 -0.07229
Pb1 0.00118 -0.00256 -0.00049
Pb2 0.00073 -0.00378 0.00108
Pb3 0.00203 0.00285 -0.00422

Ga1 moved by 0.01500 -0.00001 0.00000; energy -85981.875378
O1 0.02847 -0.03076 0.01822
O2 -0.00044 0.00367 -0.00131
O3 0.00866 -0.00404 -0.00289
O4 0.00040 -0.00168 -0.00012
O5 0.02021 -0.02488 0.01526
O6 0.01732 0.00264 -0.00498
O7 0.01123 0.00234 -0.00083
O8 -0.00125 -0.00024 0.00046
O9 0.00660 0.00194 0.00272
O10 -0.00009 -0.00037 -0.00300
O11 -0.00718 -0.01402 -0.00784
O12 -0.00005 0.00324 -0.00038
Ga1 -0.16708 0.07045 -0.03489
Ga2 0.00185 -0.01008 -0.01069
Ir1 -0.00759 0.02191 0.00559
Ir2 0.07695 -0.01406 -0.01346
Ir3 -0.01047 0.02239 0.02988
Pb1 -0.01233 0.00384 0.00830
Pb2 -0.00044 -0.01914 -0.00663
Pb3 0.03523 -0.01315 0.00657

Ga1 moved by -0.01500 0.00001 0.00000; energy -85981.875311
O1 -0.02877 0.03211 -0.01955
O2 0.00037 -0.00229 0.00072
O3 -0.00744 0.00342 0.00210
O4 -0.00180 0.00165 0.00005
O5 -0.02001 0.02576 -0.01565
O6 -0.01713 -0.00239 0.00405
O7 -0.00719 -0.00018 0.00160
O8 0.00067 0.00080 -0.00079
O9 -0.00719 -0.00171 -0.00339
O10 -0.00067 0.00112 0.00198
O11 0.00481 0.01122 0.00716
O12 0.00191 -0.00166 -0.00037
Ga1 0.16665 -0.07332 0.03841
Ga2 -0.00135 0.00988 0.01102
Ir1 0.00861 -0.02447 -0.00574
Ir2 -0.07965 0.01586 0.01299
Ir3 0.01063 -0.02471 -0.02777
Pb1 0.01320 -0.00363 -0.00845
Pb2 0.00034 0.01987 0.00590
Pb3 -0.03599 0.01267 -0.00431

Ga1 moved by -0.00386 0.01450 0.00000; energy -85981.874519
O1 -0.02610 0.05946 -0.02773
O2 0.00012 0.00126 -0.00546
O3 0.01055 0.01932 -0.00034
O4 -0.00081 -0.00039 -0.00069
O5 -0.02412 0.07982 -0.04101
O6 -0.01148 0.02430 0.02618
O7 -0.00474 0.01274 -0.00132
O8 0.00092 0.00368 0.00488
O9 -0.00419 -0.00628 0.00066
O10 -0.00121 -0.00426 -0.00364
O11 -0.01147 0.00612 -0.00312
O12 0.00690 0.00588 0.00126
Ga1 0.11362 -0.25039 0.07192
Ga2 -0.01075 0.00695 0.01718
Ir1 0.00054 0.00286 -0.00027
Ir2 -0.04574 -0.02979 -0.01022
Ir3 0.02632 0.01152 0.01188
Pb1 0.01451 0.00520 -0.03877
Pb2 -0.00792 0.05665 0.01210
Pb3 -0.02494 -0.00464 -0.01352

Ga1 moved by 0.00386 -0.01450 0.00000; energy -85981.874595
O1 0.02280 -0.05602 0.02427
O2 -0.00013 0.00016 0.00486
O3 -0.00951 -0.01971 0.00052
O4 -0.00056 0.00038 0.00058
O5 0.02775 -0.08631 0.04651
O6 0.01142 -0.02232 -0.02409
O7 0.00432 -0.01241 0.00109
O8 -0.00155 -0.00324 -0.00521
O9 0.00364 0.00646 -0.00140
O10 0.00037 0.00494 0.00259
O11 0.01063 -0.00809 0.00289
O12 -0.00495 -0.00425 -0.00194
Ga1 -0.11108 0.25229 -0.07591
Ga2 0.01114 -0.00708 -0.01681
Ir1 0.00044 -0.00513 0.00010
Ir2 0.04273 0.03103 0.01099
Ir3 -0.02592 -0.01413 -0.00986
Pb1 -0.01363 -0.00501 0.03842
Pb2 0.00773 -0.05628 -0.01291
Pb3 0.02435 0.00472 0.01527

Ga1 moved by -0.00097 -0.00775 0.01280; energy -85981.874576
O1 0.02312 -0.04325 0.03544
O2 0.00259 -0.00147 -0.00223
O3 -0.00383 -0.00453 0.00887
O4 -0.00157 -0.00316 -0.00230
O5 0.02501 -0.08103 0.06157
O6 -0.01322 -0.00187 0.02029
O7 0.00259 -0.00835 0.00866
O8 0.00275 -0.00062 -0.00406
O9 0.00032 0.00140 -0.00537
O10 -0.00422 0.00555 0.00217
O11 -0.00030 -0.00257 0.01146
O12 -0.00513 0.00330 0.00508
Ga1 -0.05760 0.17866 -0.20968
Ga2 -0.00441 0.01741 0.02275
Ir1 0.00043 -0.00009 0.00191
Ir2 0.00369 0.00822 0.00207
Ir3 0.01492 0.00225 -0.00474
Pb1 -0.00613 -0.02896 0.05727
Pb2 0.00282 -0.03917 -0.02150
Pb3 0.01817 -0.00174 0.01231

Ga1 moved by 0.00097 0.00775 -0.01280; energy -85981.874609
O1 -0.02614 0.04612 -0.03738
O2 -0.00263 0.00291 0.00158
O3 0.00612 0.00361 -0.01078
O4 0.00019 0.00313 0.00221
O5 -0.02092 0.07401 -0.05750
O6 0.01332 0.00312 -0.02037
O7 -0.00306 0.00875 -0.00877
O8 -0.00343 0.00109 0.00369
O9 -0.00088 -0.00121 0.00471
O10 0.00342 -0.00482 -0.00320
O11 -0.00039 0.00070 -0.01161
O12 0.00705 -0.00170 -0.00575
Ga1 0.05778 -0.17499 0.21050
Ga2 0.00482 -0.01764 -0.02249
Ir1 0.00058 -0.00213 -0.00196
Ir2 -0.00620 -0.00691 -0.00134
Ir3 -0.01475 -0.00498 0.00649
Pb1 0.00692 0.02945 -0.05811
Pb2 -0.00296 0.03977 0.02074
Pb3 -0.01884 0.00172 -0.01068

Ga2 moved by 0.01500 -0.00001 0.00000; energy -85981.874700
O1 0.00842 -0.00178 0.00582
O2 0.03671 -0.03188 0.02848
O3 0.01795 -0.00034 -0.00660
O4 0.05815 0.01880 -0.00464
O5 -0.00173 0.00679 -0.00198
O6 0.04698 -0.01354 -0.05757
O7 -0.00621 0.00195 0.00083
O8 -0.00298 0.00033 -0.00061
O9 0.01173 -0.01648 0.01179
O10 -0.00712 0.00138 -0.00311
O11 -0.00042 -0.00138 0.00253
O12 -0.00174 0.00324 -0.00231
Ga1 0.00230 -0.01119 -0.01147
Ga2 -0.24127 0.04943 0.00876
Ir1 0.02536 0.00363 -0.01746
Ir2 -0.00472 0.00546 0.00876
Ir3 0.07137 -0.01281 0.02740
Pb1 -0.00133 -0.01791 -0.00773
Pb2 -0.01297 0.00241 0.00805
Pb3 0.00153 0.01386 0.01104

Ga2 moved by -0.01500 0.00001 0.00000; energy -85981.874819
O1 -0.00777 0.00068 -0.00553
O2 -0.03631 0.03142 -0.02762
O3 -0.01724 -0.00068 0.00624
O4 -0.06799 -0.02219 0.00519
O5 0.00221 -0.00556 0.00136
O6 -0.04481 0.01280 0.05260
O7 0.00604 -0.00153 -0.00100
O8 0.00239 0.00014 0.00027
O9 -0.01233 0.01783 -0.01339
O10 0.00648 -0.00061 0.00220
O11 -0.00026 -0.00036 -0.00269
O12 0.00365 -0.00146 0.00173
Ga1 -0.00089 0.01063 0.01234
Ga2 0.24846 -0.04348 -0.00391
Ir1 -0.02461 -0.00633 0.01734
Ir2 0.00190 -0.00405 -0.00803
Ir3 -0.07168 0.01040 -0.02637
Pb1 0.00226 0.01804 0.00754
Pb2 0.01285 -0.00174 -0.00880
Pb3 -0.00235 -0.01396 -0.00950

Ga2 moved by -0.00386 0.01450 0.00000; energy -85981.874546
O1 -0.00318 -0.01077 -0.00550
O2 -0.03182 0.07134 -0.04667
O3 -0.00399 0.04857 0.04538
O4 -0.00036 0.01059 0.00269
O5 -0.00228 0.00151 -0.00174
O6 -0.01446 0.02712 0.03816
O7 -0.00148 -0.00218 -0.00352
O8 0.00121 0.00103 0.00141
O9 -0.00790 0.04140 -0.01691
O10 0.00419 -0.00081 0.00184
O11 0.00283 -0.00235 -0.00183
O12 0.00394 0.00080 -0.00344
Ga1 -0.00938 0.00702 0.02534
Ga2 0.10629 -0.25265 -0.00521
Ir1 -0.02953 -0.00277 -0.00877
Ir2 0.01926 0.01105 0.01321
Ir3 -0.04460 -0.02713 -0.01088
Pb1 -0.01197 0.05857 0.00279
Pb2 0.01712 0.01006 -0.03336
Pb3 0.00612 0.00960 0.00700

Ga2 moved by 0.00386 -0.01450 0.00000; energy -85981.874582
O1 0.00379 0.00964 0.00576
O2 0.03605 -0.07515 0.05150
O3 0.00523 -0.04575 -0.04069
O4 -0.00050 -0.01035 -0.00270
O5 0.00282 -0.00023 0.00109
O6 0.01513 -0.02610 -0.03956
O7 0.00128 0.00261 0.00339
O8 -0.00178 -0.00054 -0.00177
O9 0.00543 -0.03827 0.01291
O10 -0.00499 0.00158 -0.00279
O11 -0.00351 0.00056 0.00169
O12 -0.00207 0.00080 0.00275
Ga1 0.01071 -0.00748 -0.02438
Ga2 -0.10928 0.25035 -0.00035
Ir1 0.03059 0.00028 0.00846
Ir2 -0.02194 -0.00960 -0.01249
Ir3 0.04472 0.02434 0.01276
Pb1 0.01264 -0.05775 -0.00290
Pb2 -0.01728 -0.00944 0.03271
Pb3 -0.00703 -0.00953 -0.00543

Ga2 moved by -0.00097 -0.00775 0.01280; energy -85981.874663
O1 -0.00268 0.00417 -0.00372
O2 0.03241 -0.07160 0.05870
O3 -0.00909 0.00734 0.02884
O4 -0.01223 -0.00797 0.01303
O5 0.00263 -0.00295 -0.00590
O6 -0.04098 0.01296 0.06267
O7 0.00223 -0.00015 -0.00268
O8 -0.00744 -0.00171 -0.00341
O9 0.00918 -0.03609 0.02756
O10 -0.00029 -0.00103 -0.00076
O11 -0.00083 0.00050 -0.00090
O12 -0.00233 -0.00697 -0.00364
Ga1 -0.00351 0.01060 0.01905
Ga2 -0.00527 0.12621 -0.23677
Ir1 0.02749 -0.00017 0.01522
Ir2 0.01211 0.00388 0.00079
Ir3 0.00984 0.01850 0.00432
Pb1 0.00408 -0.02999 -0.01892
Pb2 -0.01518 -0.02321 0.04991
Pb3 -0.00013 -0.00233 -0.00343

Ga2 moved by 0.00097 0.00775 -0.01280; energy -85981.874515
O1 0.00335 -0.00520 0.00410
O2 -0.02734 0.06679 -0.05498
O3 0.01002 -0.00758 -0.02896
O4 0.01073 0.00802 -0.01331
O5 -0.00216 0.00420 0.00517
O6 0.04444 -0.01408 -0.06617
O7 -0.00242 0.00055 0.00249
O8 0.00689 0.00216 0.00308
O9 -0.01256 0.04049 -0.03210
O10 -0.00049 0.00177 -0.00016
O11 0.00013 -0.00223 0.00075
O12 0.00423 0.00868 0.00303
Ga1 0.00489 -0.01116 -0.01821
Ga2 0.00058 -0.12258 0.23973
Ir1 -0.02656 -0.00230 -0.01555
Ir2 -0.01497 -0.00259 -0.00020
Ir3 -0.00977 -0.02139 -0.00244
Pb1 -0.00329 0.03031 0.01888
Pb2 0.01494 0.02365 -0.05034
Pb3 -0.00064 0.00248 0.00515

Ir1 moved by 0.01500 -0.00001 0.00000; energy -85981.873138
O1 -0.00836 0.01247 0.00120
O2 0.08323 0.01001 0.02275
O3 -0.00151 0.00941 0.00121
O4 0.06614 0.00246 -0.01620
O5 0.00007 -0.00924 -0.00127
O6 0.01004 0.00498 -0.00770
O7 0.00345 0.00006 -0.00207
O8 0.05261 -0.02230 0.00477
O9 0.00071 -0.00328 -0.01432
O10 0.08253 -0.00528 -0.01000
O11 0.05277 0.00506 0.01676
O12 -0.00175 -0.00558 0.00046
Ga1 -0.00748 -0.00236 -0.00146
Ga2 0.02494 -0.02443 0.01863
Ir1 -0.45057 0.00788 -0.01280
Ir2 -0.00289 -0.00117 -0.01980
Ir3 -0.03962 0.01386 0.00429
Pb1 0.00317 0.02641 0.01330
Pb2 0.12886 -0.00715 0.01136
Pb3 0.00365 -0.01180 -0.00913

Ir1 moved by -0.01500 0.00001 0.00000; energy -85981.873237
O1 0.00930 -0.01404 -0.00097
O2 -0.09368 -0.00951 -0.02767
O3 0.00258 -0.00985 -0.00090
O4 -0.06607 -0.00174 0.01367
O5 0.00042 0.01081 0.00065
O6 -0.00979 -0.00447 0.00723
O7 -0.00382 0.00035 0.00194
O8 -0.05267 0.02362 -0.00394
O9 -0.00126 0.00363 0.01393
O10 -0.08572 0.00526 0.01226
O11 -0.05312 -0.00753 -0.01658
O12 0.00380 0.00720 -0.00115
Ga1 0.00876 0.00187 0.00252
Ga2 -0.02501 0.02448 -0.01885
Ir1 0.45803 -0.00791 0.01234
Ir2 0.00001 0.00280 0.01997
Ir3 0.03994 -0.01660 -0.00258
Pb1 -0.00279 -0.02642 -0.01383
Pb2 -0.12437 0.00623 -0.00886
Pb3 -0.00454 0.01181 0.01078

Ir1 moved by -0.00386 0.01450 0.00000; energy -85981.873237
O1 -0.00230 -0.00570 0.00283
O2 -0.03195 0.03080 -0.01906
O3 -0.00300 -0.00349 0.00116
O4 -0.02523 0.04745 -0.00988
O5 -0.00290 0.01628 0.00387
O6 -0.00383 -0.00033 -0.00127
O7 0.00000 -0.00246 0.00253
O8 -0.02259 0.12597 0.03361
O9 -0.00216 -0.00181 -0.00081
O10 -0.02028 0.05318 -0.01466
O11 -0.01550 0.10144 0.00457
O12 0.00348 -0.00293 0.00323
Ga1 0.02531 0.01050 0.00999
Ga2 -0.00131 0.00603 -0.00340
Ir1 0.12295 -0.42818 -0.03120
Ir2 -0.01670 0.02905 0.00199
Ir3 0.02057 0.00774 -0.01420
Pb1 0.02939 0.01292 0.00939
Pb2 -0.03606 0.01189 -0.01133
Pb3 -0.01792 -0.00834 0.03260

Ir1 moved by 0.00386 -0.01450 0.00000; energy -85981.873241
O1 0.00326 0.00461 -0.00246
O2 0.03160 -0.02985 0.01839
O3 0.00371 0.00280 -0.00084
O4 0.02345 -0.04754 0.01030
O5 0.00330 -0.01519 -0.00496
O6 0.00400 0.00077 0.00080
O7 -0.00045 0.00275 -0.00262
O8 0.02351 -0.13865 -0.03970
O9 0.00167 0.00208 0.00013
O10 0.02016 -0.05217 0.01319
O11 0.01530 -0.09346 -0.00078
O12 -0.00144 0.00476 -0.00400
Ga1 -0.02370 -0.01052 -0.00880
Ga2 0.00190 -0.00606 0.00341
Ir1 -0.12536 0.42994 0.03287
Ir2 0.01406 -0.02739 -0.00156
Ir3 -0.02011 -0.01025 0.01597
Pb1 -0.02919 -0.01315 -0.01000
Pb2 0.03724 -0.01193 0.01150
Pb3 0.01710 0.00846 -0.03086

Ir1 moved by -0.00097 -0.00775 0.01280; energy -85981.873493
O1 0.00456 0.00209 0.00019
O2 0.01601 -0.01879 0.04832
O3 0.00377 0.00371 0.00454
O4 -0.00650 -0.04518 0.06705
O5 0.00592 -0.00630 -0.00324
O6 0.00374 0.00159 -0.00291
O7 -0.00136 0.00423 -0.00082
O8 0.01028 -0.03666 0.04676
O9 0.00133 0.00134 0.00332
O10 -0.02914 -0.04893 0.09483
O11 0.00921 -0.03512 0.04592
O12 -0.00520 0.00497 -0.00057
Ga1 -0.00590 -0.00429 -0.00113
Ga2 -0.01868 -0.00983 0.00530
Ir1 0.01504 0.19571 -0.34441
Ir2 -0.00574 -0.02055 -0.01387
Ir3 0.00331 -0.00896 0.03029
Pb1 -0.00690 -0.00083 -0.00307
Pb2 0.00599 -0.00930 0.00927
Pb3 0.00027 0.03109 0.01421

Ir1 moved by 0.00097 0.00775 -0.01280; energy -85981.873752
O1 -0.00381 -0.00323 0.00006
O2 -0.01671 0.01994 -0.04876
O3 -0.00295 -0.00410 -0.00423
O4 0.00932 0.04825 -0.07530
O5 -0.00560 0.00761 0.00238
O6 -0.00347 -0.00121 0.00253
O7 0.00096 -0.00398 0.00064
O8 -0.01097 0.03790 -0.04665
O9 -0.00171 -0.00126 -0.00385
O10 0.02382 0.04658 -0.08632
O11 -0.00974 0.03273 -0.04633
O12 0.00716 -0.00320 0.00001
Ga1 0.00736 0.00384 0.00215
Ga2 0.01941 0.00989 -0.00528
Ir1 -0.01436 -0.19784 0.34210
Ir2 0.00341 0.02195 0.01427
Ir3 -0.00318 0.00659 -0.02841
Pb1 0.00751 0.00099 0.00278
Pb2 -0.00538 0.00954 -0.00925
Pb3 -0.00109 -0.03099 -0.01258

Ir2 moved by 0.01500 -0.00001 0.00000; energy -85981.872102
O1 0.14278 0.02808 0.03192
O2 0.00500 -0.00744 -0.00069
O3 0.10932 0.01954 0.00581
O4 -0.00257 -0.00186 0.00308
O5 -0.00509 -0.00508 0.00616
O6 0.00222 -0.00039 -0.01462
O7 0.07211 0.00145 -0.04833
O8 0.05410 -0.00700 0.01392
O9 0.00039 -0.00446 -0.00828
O10 -0.00326 0.00015 -0.00166
O11 0.08505 -0.01864 0.02876
O12 0.04845 -0.00910 -0.02004
Ga1 0.07908 -0.02547 -0.00220
Ga2 -0.00322 0.02009 0.02784
Ir1 -0.00094 -0.01768 -0.01564
Ir2 -0.63579 -0.02402 -0.01196
Ir3 0.00300 -0.00649 0.00163
Pb1 0.06381 0.00096 -0.00992
Pb2 -0.00145 0.04025 0.00873
Pb3 -0.01300 0.01710 0.00547

Ir2 moved by -0.01500 0.00001 0.00000; energy -85981.871602
O1 -0.12984 -0.02366 -0.02706
O2 -0.00528 0.00958 0.00012
O3 -0.11943 -0.02482 -0.00687
O4 0.00107 0.00202 -0.00328
O5 0.00570 0.00629 -0.00719
O6 -0.00229 0.00087 0.01404
O7 -0.07377 -0.00100 0.05111
O8 -0.05399 0.00873 -0.01420
O9 -0.00055 0.00485 0.00774
O10 0.00252 0.00055 0.00062
O11 -0.08354 0.01421 -0.02678
O12 -0.04762 0.01011 0.01938
Ga1 -0.07753 0.02437 0.00458
Ga2 0.00337 -0.02078 -0.02814
Ir1 0.00198 0.01498 0.01505
Ir2 0.63134 0.02649 0.00546
Ir3 -0.00296 0.00327 0.00005
Pb1 -0.06280 0.00016 0.00819
Pb2 0.00140 -0.03910 -0.00910
Pb3 0.01224 -0.01714 -0.00375

Ir2 moved by -0.00386 0.01450 0.00000; energy -85981.872810
O1 0.01565 0.08547 0.01119
O2 0.00123 0.00009 -0.00328
O3 0.01206 0.06394 0.01254
O4 0.00067 -0.00028 -0.00206
O5 0.00625 0.00173 0.00637
O6 0.00222 -0.00349 -0.00662
O7 -0.02327 0.06182 0.03014
O8 -0.04039 0.11552 -0.02388
O9 0.00123 -0.00124 -0.00399
O10 0.00229 -0.00424 -0.00172
O11 -0.05622 0.11430 -0.01875
O12 -0.01590 0.06970 0.02260
Ga1 -0.03384 -0.02800 -0.01175
Ga2 0.00563 0.00614 0.00386
Ir1 -0.00114 0.03044 -0.00364
Ir2 0.13567 -0.49839 0.01798
Ir3 -0.00867 -0.00135 0.01673
Pb1 -0.02701 -0.01630 -0.01884
Pb2 0.00837 0.01159 0.00525
Pb3 0.01518 -0.00747 -0.03214

Ir2 moved by 0.00386 -0.01450 0.00000; energy -85981.872612
O1 -0.01362 -0.08672 -0.01086
O2 -0.00147 0.00154 0.00274
O3 -0.01127 -0.06397 -0.01195
O4 -0.00179 0.00033 0.00183
O5 -0.00545 -0.00031 -0.00732
O6 -0.00205 0.00406 0.00610
O7 0.02272 -0.06097 -0.03031
O8 0.03515 -0.10290 0.01877
O9 -0.00184 0.00163 0.00350
O10 -0.00331 0.00501 0.00087
O11 0.06225 -0.12523 0.02356
O12 0.01869 -0.06732 -0.02334
Ga1 0.03539 0.02770 0.01305
Ga2 -0.00527 -0.00644 -0.00375
Ir1 0.00191 -0.03337 0.00332
Ir2 -0.14120 0.49617 -0.01691
Ir3 0.00869 -0.00199 -0.01576
Pb1 0.02691 0.01657 0.01812
Pb2 -0.00824 -0.01101 -0.00575
Pb3 -0.01620 0.00720 0.03408

Ir2 moved by -0.00097 -0.00775 0.01280; energy -85981.871321
O1 0.01000 -0.03320 0.04385
O2 0.00005 0.00155 0.00318
O3 -0.02185 -0.02786 0.04304
O4 -0.00111 -0.00099 -0.00387
O5 0.00139 0.00502 -0.00443
O6 0.00201 -0.00286 0.00095
O7 -0.04828 -0.02192 0.10842
O8 0.03461 -0.06958 0.07495
O9 -0.00238 0.00217 0.00434
O10 -0.00116 0.00155 0.00295
O11 0.04327 -0.07167 0.07164
O12 -0.03237 -0.02292 0.15001
Ga1 -0.00810 0.00727 0.00150
Ga2 0.00508 0.00543 0.00139
Ir1 -0.01508 -0.01795 -0.01185
Ir2 0.04545 0.28316 -0.56549
Ir3 -0.00469 0.01799 0.01285
Pb1 -0.00222 -0.00985 0.01861
Pb2 -0.00110 -0.01052 -0.00503
Pb3 -0.00351 -0.03484 0.05294

Ir2 moved by 0.00097 0.00775 -0.01280; energy -85981.872269
O1 -0.00993 0.03150 -0.04308
O2 -0.00043 0.00033 -0.00365
O3 0.02306 0.02790 -0.04205
O4 0.00002 0.00097 0.00351
O5 -0.00054 -0.00356 0.00291
O6 -0.00193 0.00321 -0.00178
O7 0.04284 0.02586 -0.10173
O8 -0.03881 0.07724 -0.07912
O9 0.00252 -0.00209 -0.00477
O10 -0.00001 -0.00041 -0.00365
O11 -0.03966 0.06491 -0.07087
O12 0.03858 0.02373 -0.16424
Ga1 0.00910 -0.00785 0.00014
Ga2 -0.00477 -0.00609 -0.00136
Ir1 0.01664 0.01553 0.01248
Ir2 -0.04764 -0.28531 0.57465
Ir3 0.00471 -0.02239 -0.01155
Pb1 0.00277 0.01115 -0.01997
Pb2 0.00105 0.01128 0.00441
Pb3 0.00243 0.03407 -0.05030

Ir3 moved by 0.01500 -0.00001 0.00000; energy -85981.871967
O1 -0.00173 0.00500 -0.00513
O2 0.00577 -0.01109 0.01341
O3 -0.00378 0.00064 0.00348
O4 0.09127 -0.00717 -0.00043
O5 0.00386 -0.00707 -0.00320
O6 0.10197 0.04730 0.01231
O7 0.05059 -0.01076 -0.01653
O8 -0.00240 -0.00240 -0.00197
O9 0.16362 0.04742 0.00965
O10 0.08309 -0.00967 0.00079
O11 0.00027 -0.00111 -0.00127
O12 0.07073 -0.04517 -0.03894
Ga1 -0.01006 0.02364 0.03137
Ga2 0.07196 -0.02761 0.00138
Ir1 -0.03913 0.00922 0.00721
Ir2 0.00130 -0.00784 -0.00999
Ir3 -0.62267 -0.01248 -0.00133
Pb1 0.00190 0.02203 0.01840
Pb2 0.03118 0.00125 -0.01609
Pb3 0.00223 -0.01412 -0.00313

Ir3 moved by -0.01500 0.00001 0.00000; energy -85981.871947
O1 0.00315 -0.00589 0.00573
O2 -0.00603 0.01271 -0.01431
O3 0.00457 -0.00106 -0.00326
O4 -0.09098 0.00521 0.00236
O5 -0.00334 0.00871 0.00226
O6 -0.11177 -0.05344 -0.01376
O7 -0.05086 0.01142 0.01649
O8 0.00183 0.00279 0.00172
O9 -0.14819 -0.04141 -0.00895
O10 -0.08424 0.01174 -0.00281
O11 -0.00126 -0.00039 0.00108
O12 -0.06836 0.04658 0.03780
Ga1 0.01104 -0.02481 -0.03113
Ga2 -0.07108 0.02674 0.00054
Ir1 0.04044 -0.01171 -0.00709
Ir2 -0.00463 0.00859 0.01059
Ir3 0.61464 0.01113 0.00176
Pb1 -0.00086 -0.02093 -0.01836
Pb2 -0.03115 -0.00003 0.01443
Pb3 -0.00292 0.01406 0.00487

Ir3 moved by -0.00386 0.01450 0.00000; energy -85981.872370
O1 -0.00088 -0.00129 0.00382
O2 0.00101 -0.00364 0.00520
O3 0.00130 -0.00430 -0.00838
O4 -0.04138 0.07064 -0.02827
O5 -0.00359 -0.00003 -0.00248
O6 0.01544 0.06188 0.01732
O7 -0.01366 0.09901 0.03559
O8 -0.00726 0.00169 -0.00177
O9 -0.01973 0.04413 -0.00697
O10 -0.04026 0.07726 -0.04022
O11 0.00007 -0.00264 0.00050
O12 -0.04531 0.15282 0.07042
Ga1 0.02570 0.01210 0.00938
Ga2 -0.02925 -0.02182 0.00462
Ir1 0.02562 0.00895 -0.00186
Ir2 -0.00739 0.00154 0.02552
Ir3 0.14915 -0.58688 -0.07538
Pb1 0.02078 0.02440 0.01351
Pb2 -0.01503 0.00715 -0.01916
Pb3 -0.01534 0.05901 -0.00142

Ir3 moved by 0.00386 -0.01450 0.00000; energy -85981.871743
O1 0.00213 0.00031 -0.00309
O2 -0.00115 0.00547 -0.00569
O3 -0.00055 0.00395 0.00854
O4 0.04242 -0.07325 0.03271
O5 0.00426 0.00141 0.00160
O6 -0.01513 -0.06111 -0.01833
O7 0.01460 -0.10372 -0.04305
O8 0.00697 -0.00156 0.00091
O9 0.01880 -0.04464 0.00609
O10 0.03661 -0.07160 0.03433
O11 -0.00080 0.00132 -0.00036
O12 0.04427 -0.14092 -0.06194
Ga1 -0.02526 -0.01321 -0.00906
Ga2 0.03002 0.02165 -0.00384
Ir1 -0.02425 -0.01153 0.00155
Ir2 0.00356 -0.00084 -0.02362
Ir3 -0.14588 0.57778 0.07552
Pb1 -0.01997 -0.02323 -0.01342
Pb2 0.01462 -0.00650 0.01795
Pb3 0.01473 -0.05978 0.00314

Ir3 moved by -0.00097 -0.00775 0.01280; energy -85981.873087
O1 -0.00275 -0.00278 0.00245
O2 -0.00353 0.00410 -0.00949
O3 -0.00225 -0.00215 0.00035
O4 0.01389 -0.06447 0.09718
O5 -0.00303 -0.00065 0.00431
O6 -0.03386 -0.03215 0.03161
O7 -0.01578 -0.01361 0.06519
O8 -0.00008 -0.00051 -0.00506
O9 -0.03944 -0.04672 0.05474
O10 -0.00046 -0.05093 0.07895
O11 0.00040 -0.00254 -0.00234
O12 -0.01813 -0.01700 0.07388
Ga1 0.01368 0.00411 -0.00475
Ga2 0.02476 0.01265 0.00033
Ir1 -0.00210 -0.02136 0.02145
Ir2 0.00121 0.01640 0.01055
Ir3 0.04357 0.24477 -0.39861
Pb1 0.00159 -0.00005 -0.00617
Pb2 0.01760 -0.00452 0.01081
Pb3 0.00471 -0.02259 -0.02541

Ir3 moved by 0.00097 0.00775 -0.01280; energy -85981.873004
O1 0.00358 0.00150 -0.00217
O2 0.00350 -0.00250 0.00868
O3 0.00321 0.00197 -0.00018
O4 -0.01040 0.05766 -0.08979
O5 0.00353 0.00213 -0.00489
O6 0.03381 0.03271 -0.03266
O7 0.01553 0.01396 -0.06549
O8 -0.00035 0.00085 0.00459
O9 0.03962 0.04731 -0.05455
O10 -0.00363 0.05952 -0.08841
O11 -0.00079 0.00098 0.00236
O12 0.02098 0.01877 -0.07422
Ga1 -0.01255 -0.00486 0.00568
Ga2 -0.02393 -0.01293 0.00005
Ir1 0.00265 0.01889 -0.02143
Ir2 -0.00481 -0.01472 -0.00941
Ir3 -0.04557 -0.24924 0.40071
Pb1 -0.00091 0.00025 0.00580
Pb2 -0.01795 0.00534 -0.01178
Pb3 -0.00551 0.02241 0.02706

Pb1 moved by 0.01500 -0.00001 0.00000; energy -85981.875322
O1 0.00358 0.00063 -0.01428
O2 0.00315 0.00183 -0.00199
O3 0.00800 -0.00899 0.00457
O4 -0.00020 0.00133 0.00061
O5 -0.00148 0.00194 -0.00156
O6 0.00447 -0.00047 0.00133
O7 -0.00632 -0.00027 -0.00259
O8 0.06047 0.01486 0.02350
O9 0.00681 -0.00624 -0.00351
O10 -0.00232 -0.00244 -0.00010
O11 0.00045 -0.00189 -0.00108
O12 0.00032 0.00198 -0.00049
Ga1 -0.01208 0.01091 -0.00142
Ga2 -0.00163 -0.01331 -0.00361
Ir1 0.00352 0.03000 0.01057
Ir2 0.06184 -0.01062 -0.00401
Ir3 0.00164 0.02005 0.01535
Pb1 -0.18803 -0.01302 -0.01634
Pb2 0.00166 -0.01701 -0.01539
Pb3 0.05614 -0.00927 0.01041

Pb1 moved by -0.01500 0.00001 0.00000; energy -85981.875075
O1 -0.00276 -0.00174 0.01504
O2 -0.00330 -0.00052 0.00135
O3 -0.00696 0.00803 -0.00388
O4 -0.00123 -0.00139 -0.00075
O5 0.00216 -0.00064 0.00059
O6 -0.00425 0.00096 -0.00199
O7 0.00609 0.00070 0.00257
O8 -0.05628 -0.01257 -0.02138
O9 -0.00739 0.00657 0.00296
O10 0.00155 0.00318 -0.00086
O11 -0.00127 0.00009 0.00099
O12 0.00075 -0.00083 -0.00047
Ga1 0.01345 -0.01142 0.00224
Ga2 0.00196 0.01319 0.00402
Ir1 -0.00244 -0.03219 -0.01065
Ir2 -0.06475 0.01145 0.00563
Ir3 -0.00112 -0.02282 -0.01374
Pb1 0.18507 0.01221 0.01355
Pb2 -0.00178 0.01770 0.01474
Pb3 -0.05751 0.01003 -0.00999

Pb1 moved by -0.00386 0.01450 0.00000; energy -85981.875633
O1 0.00257 0.01001 0.00911
O2 0.00097 -0.00461 -0.00501
O3 0.00021 0.00867 0.00289
O4 -0.00390 -0.00648 -0.00102
O5 0.00325 0.00570 0.00017
O6 -0.00087 -0.01062 0.00229
O7 0.00568 0.00288 0.00217
O8 -0.00644 0.00443 -0.00454
O9 -0.00718 0.01759 0.00123
O10 -0.00029 0.00306 -0.00226
O11 -0.00597 0.00155 0.00329
O12 -0.00865 -0.00274 0.00019
Ga1 0.00748 0.00291 -0.02807
Ga2 -0.01663 0.05649 -0.00193
Ir1 0.02546 0.01055 0.01023
Ir2 -0.01708 -0.01264 -0.02018
Ir3 0.02041 0.02244 0.01625
Pb1 0.03589 -0.10400 -0.00737
Pb2 -0.01808 -0.00394 0.03535
Pb3 -0.01685 -0.00128 -0.01281

Pb1 moved by 0.00386 -0.01450 0.00000; energy -85981.875883
O1 -0.00173 -0.01131 -0.00916
O2 -0.00112 0.00705 0.00461
O3 0.00148 -0.01081 -0.00168
O4 0.00264 0.00654 0.00095
O5 -0.00288 -0.00457 -0.00089
O6 0.00104 0.01114 -0.00273
O7 -0.00600 -0.00243 -0.00239
O8 0.00533 -0.00408 0.00387
O9 0.00679 -0.01933 -0.00327
O10 -0.00057 -0.00226 0.00124
O11 0.00530 -0.00329 -0.00349
O12 0.01074 0.00451 -0.00083
Ga1 -0.00629 -0.00347 0.02923
Ga2 0.01712 -0.05740 0.00214
Ir1 -0.02408 -0.01310 -0.01012
Ir2 0.01474 0.01434 0.02084
Ir3 -0.02041 -0.02522 -0.01461
Pb1 -0.03561 0.10792 0.00786
Pb2 0.01790 0.00464 -0.03591
Pb3 0.01561 0.00113 0.01431

Pb1 moved by -0.00097 -0.00775 0.01280; energy -85981.875709
O1 -0.00523 -0.01031 0.02247
O2 -0.00222 0.00089 0.00509
O3 0.00349 -0.00383 0.00859
O4 0.00060 0.00532 0.00356
O5 -0.00391 -0.00309 -0.00375
O6 -0.00065 0.00708 -0.00480
O7 -0.00615 0.00566 -0.00143
O8 0.00540 0.00119 0.01106
O9 -0.00640 -0.00275 0.01054
O10 0.00022 -0.00611 -0.00211
O11 0.00395 0.00146 -0.00522
O12 0.01212 -0.00029 -0.00157
Ga1 0.00668 -0.03653 0.05523
Ga2 0.00304 -0.02721 -0.01699
Ir1 -0.00179 -0.00230 -0.00272
Ir2 -0.01343 -0.00820 0.01979
Ir3 0.00472 -0.00215 -0.00524
Pb1 0.00652 0.04987 -0.12752
Pb2 -0.00548 0.04115 0.02626
Pb3 -0.00148 -0.00984 0.00873

Pb1 moved by 0.00097 0.00775 -0.01280; energy -85981.875478
O1 0.00452 0.00880 -0.01968
O2 0.00220 0.00069 -0.00563
O3 -0.00184 0.00213 -0.00708
O4 -0.00197 -0.00532 -0.00365
O5 0.00495 0.00484 0.00148
O6 0.00082 -0.00678 0.00406
O7 0.00572 -0.00524 0.00127
O8 -0.00650 -0.00063 -0.01170
O9 0.00590 0.00309 -0.01088
O10 -0.00109 0.00687 0.00109
O11 -0.00454 -0.00317 0.00511
O12 -0.01007 0.00193 0.00084
Ga1 -0.00538 0.03577 -0.05364
Ga2 -0.00270 0.02682 0.01713
Ir1 0.00275 -0.00037 0.00246
Ir2 0.01061 0.00966 -0.01927
Ir3 -0.00427 -0.00013 0.00728
Pb1 -0.00514 -0.04831 0.12487
Pb2 0.00539 -0.04054 -0.02713
Pb3 0.00065 0.00987 -0.00695

Pb2 moved by 0.01500 -0.00001 0.00000; energy -85981.874938
O1 0.01020 -0.01800 -0.00343
O2 0.02547 0.00496 -0.02307
O3 0.00461 -0.00277 0.00303
O4 -0.00369 -0.00242 0.00297
O5 0.00885 0.01090 0.00879
O6 -0.00376 0.00127 -0.00133
O7 -0.00132 0.00027 -0.00198
O8 0.00096 0.00502 0.00671
O9 -0.00080 0.00012 0.00409
O10 0.04045 -0.00103 0.00602
O11 -0.00094 -0.00586 -0.00005
O12 -0.00193 -0.00007 -0.00198
Ga1 0.00026 -0.00859 -0.00108
Ga2 -0.01272 0.01422 -0.00973
Ir1 0.12517 -0.00463 0.01192
Ir2 -0.00266 0.00890 0.00389
Ir3 0.03150 -0.00838 0.02016
Pb1 0.00212 -0.01808 -0.01743
Pb2 -0.22583 0.00750 -0.01920
Pb3 0.00405 0.01667 0.01168

Pb2 moved by -0.01500 0.00001 0.00000; energy -85981.874873
O1 -0.00982 0.01718 0.00370
O2 -0.02519 -0.00321 0.02080
O3 -0.00369 0.00246 -0.00275
O4 0.00215 0.00235 -0.00313
O5 -0.00863 -0.00983 -0.00960
O6 0.00394 -0.00077 0.00068
O7 0.00106 0.00018 0.00180
O8 -0.00166 -0.00470 -0.00713
O9 0.00000 0.00007 -0.00457
O10 -0.03639 0.00141 -0.00555
O11 0.00015 0.00415 -0.00009
O12 0.00375 0.00166 0.00134
Ga1 0.00103 0.00789 0.00211
Ga2 0.01309 -0.01450 0.01011
Ir1 -0.12804 0.00388 -0.01545
Ir2 0.00023 -0.00751 -0.00333
Ir3 -0.03082 0.00570 -0.01766
Pb1 -0.00131 0.01826 0.01711
Pb2 0.22511 -0.00832 0.02145
Pb3 -0.00498 -0.01637 -0.00987

Pb2 moved by -0.00386 0.01450 0.00000; energy -85981.875392
O1 -0.01987 0.04138 0.00406
O2 -0.00529 0.00455 0.00461
O3 -0.00669 -0.01051 0.00181
O4 0.00038 -0.00043 -0.00367
O5 -0.00177 0.02156 0.00420
O6 0.00568 -0.01353 0.00882
O7 -0.00309 -0.00673 0.00039
O8 -0.00015 -0.00301 -0.00407
O9 0.00280 0.00862 -0.01822
O10 -0.01194 0.01456 -0.00381
O11 -0.00370 -0.00105 0.00248
O12 -0.00700 -0.00253 0.00195
Ga1 -0.01803 0.05341 -0.01401
Ga2 0.00547 0.00643 -0.01745
Ir1 -0.03896 0.00991 -0.00878
Ir2 0.03724 0.01997 0.00288
Ir3 -0.00704 0.00774 -0.00517
Pb1 -0.01676 -0.00397 0.04384
Pb2 0.06529 -0.15178 -0.01134
Pb3 0.02343 0.00541 0.01144

Pb2 moved by 0.00386 -0.01450 0.00000; energy -85981.875330
O1 0.02137 -0.04706 -0.00515
O2 0.00506 -0.00311 -0.00500
O3 0.00760 0.01015 -0.00129
O4 -0.00181 0.00038 0.00357
O5 0.00234 -0.01765 -0.00312
O6 -0.00561 0.01407 -0.00981
O7 0.00273 0.00714 -0.00051
O8 -0.00049 0.00360 0.00377
O9 -0.00346 -0.00820 0.01748
O10 0.01161 -0.01374 0.00286
O11 0.00306 -0.00066 -0.00258
O12 0.00893 0.00410 -0.00268
Ga1 0.01940 -0.05371 0.01506
Ga2 -0.00518 -0.00675 0.01776
Ir1 0.03904 -0.01265 0.00820
Ir2 -0.04020 -0.01881 -0.00242
Ir3 0.00775 -0.00987 0.00716
Pb1 0.01765 0.00419 -0.04436
Pb2 -0.06572 0.15404 0.01066
Pb3 -0.02409 -0.00546 -0.00965

Pb2 moved by -0.00097 -0.00775 0.01280; energy -85981.875382
O1 0.00809 -0.02499 -0.00111
O2 -0.00553 -0.00681 0.01410
O3 0.00170 0.00822 -0.00560
O4 0.00123 0.00065 0.00231
O5 0.00123 0.00594 0.01474
O6 -0.00203 0.01661 -0.01158
O7 0.00071 0.00028 0.00071
O8 0.00614 0.00500 0.00510
O9 -0.00148 -0.01129 0.04560
O10 0.00462 -0.00777 0.01464
O11 0.00243 -0.00451 -0.00092
O12 0.00723 0.00807 0.00067
Ga1 0.00538 -0.01771 -0.00712
Ga2 0.00712 -0.03367 0.04558
Ir1 0.00410 -0.01421 0.00699
Ir2 -0.01400 -0.00442 -0.00181
Ir3 -0.01530 -0.02442 -0.00139
Pb1 -0.00361 0.03410 0.02257
Pb2 -0.00665 0.06637 -0.14535
Pb3 -0.00136 0.00456 0.00185

Pb2 moved by 0.00097 0.00775 -0.01280; energy -85981.875452
O1 -0.00750 0.02391 0.00111
O2 0.00726 0.00882 -0.01701
O3 -0.00081 -0.00881 0.00584
O4 -0.00252 -0.00067 -0.00241
O5 -0.00076 -0.00482 -0.01574
O6 0.00204 -0.01578 0.01099
O7 -0.00098 0.00015 -0.00087
O8 -0.00671 -0.00446 -0.00540
O9 -0.00056 0.01034 -0.04223
O10 -0.00519 0.00861 -0.01574
O11 -0.00313 0.00270 0.00074
O12 -0.00534 -0.00640 -0.00125
Ga1 -0.00412 0.01702 0.00808
Ga2 -0.00676 0.03371 -0.04557
Ir1 -0.00369 0.01173 -0.00697
Ir2 0.01162 0.00588 0.00243
Ir3 0.01546 0.02188 0.00310
Pb1 0.00434 -0.03373 -0.02265
Pb2 0.00695 -0.06536 0.14393
Pb3 0.00039 -0.00475 -0.00041

Pb3 moved by 0.01500 -0.00001 0.00000; energy -85981.875217
O1 -0.00044 -0.00349 0.00039
O2 -0.00362 -0.00087 -0.00142
O3 0.00212 0.00304 -0.00450
O4 0.00449 -0.00005 -0.00186
O5 0.08211 0.00561 0.02392
O6 -0.00588 0.00391 0.00062
O7 0.01294 -0.00460 0.00505
O8 -0.00042 -0.00188 0.00023
O9 -0.00386 0.00006 0.00047
O10 0.00517 0.00444 0.00164
O11 0.00109 -0.00164 -0.00494
O12 0.00133 0.00074 -0.00333
Ga1 0.03614 -0.01608 0.01486
Ga2 0.00204 0.00718 0.00506
Ir1 0.00464 -0.01828 -0.00930
Ir2 -0.01401 0.01355 0.00378
Ir3 0.00276 -0.01625 -0.00189
Pb1 0.05737 -0.00186 0.00250
Pb2 0.00446 0.02592 0.01444
Pb3 -0.18843 0.00054 -0.04573

Pb3 moved by -0.01500 0.00001 0.00000; energy -85981.875083
O1 0.00122 0.00242 -0.00008
O2 0.00356 0.00234 0.00076
O3 -0.00124 -0.00337 0.00487
O4 -0.00591 0.00016 0.00176
O5 -0.08993 -0.00539 -0.02741
O6 0.00611 -0.00358 -0.00125
O7 -0.01323 0.00519 -0.00534
O8 -0.00034 0.00232 -0.00040
O9 0.00348 0.00019 -0.00113
O10 -0.00596 -0.00357 -0.00258
O11 -0.00173 -0.00003 0.00452
O12 0.00064 0.00101 0.00259
Ga1 -0.03508 0.01596 -0.01447
Ga2 -0.00183 -0.00744 -0.00469
Ir1 -0.00355 0.01578 0.00916
Ir2 0.01123 -0.01222 -0.00301
Ir3 -0.00240 0.01356 0.00377
Pb1 -0.05628 0.00147 -0.00158
Pb2 -0.00458 -0.02566 -0.01542
Pb3 0.19582 0.00085 0.04991

Pb3 moved by -0.00386 0.01450 0.00000; energy -85981.875889
O1 -0.00081 -0.00123 0.00287
O2 -0.00213 0.00273 -0.00437
O3 -0.00146 -0.00185 0.00378
O4 -0.00530 0.00651 0.00295
O5 -0.00811 0.01393 -0.00328
O6 0.00034 -0.00562 -0.00235
O7 -0.00839 0.01667 -0.00693
O8 -0.00257 0.00974 0.00150
O9 -0.00054 -0.00514 -0.00020
O10 0.00176 -0.00516 -0.01007
O11 -0.00019 0.00433 -0.00103
O12 0.00257 0.00756 0.00199
Ga1 -0.02119 -0.00435 -0.01104
Ga2 0.01321 0.01115 0.00521
Ir1 -0.01194 -0.00822 0.02960
Ir2 0.01838 -0.00565 -0.04002
Ir3 -0.01417 0.05834 0.00896
Pb1 -0.02328 -0.00298 -0.01473
Pb2 0.01466 0.00348 0.00811
Pb3 0.04915 -0.09424 0.02899

Pb3 moved by 0.00386 -0.01450 0.00000; energy -85981.875758
O1 0.00156 0.00016 -0.00257
O2 0.00206 -0.00131 0.00375
O3 0.00240 0.00152 -0.00348
O4 0.00369 -0.00554 -0.00221
O5 0.00882 -0.01269 0.00274
O6 -0.00006 0.00618 0.00173
O7 0.00727 -0.01421 0.00520
O8 0.00189 -0.00927 -0.00179
O9 0.00011 0.00539 -0.00040
O10 -0.00260 0.00540 0.00884
O11 -0.00043 -0.00609 0.00062
O12 -0.00059 -0.00643 -0.00230
Ga1 0.02209 0.00341 0.01199
Ga2 -0.01269 -0.01136 -0.00478
Ir1 0.01298 0.00590 -0.02983
Ir2 -0.02118 0.00684 0.04078
Ir3 0.01432 -0.06084 -0.00706
Pb1 0.02460 0.00353 0.01451
Pb2 -0.01494 -0.00262 -0.00889
Pb3 -0.04929 0.09203 -0.02689

Pb3 moved by -0.00097 -0.00775 0.01280; energy -85981.875678
O1 0.00044 0.00258 -0.00396
O2 -0.00066 -0.00167 -0.00096
O3 0.00231 0.00210 -0.00651
O4 -0.00179 -0.00558 0.00332
O5 0.00783 -0.00864 0.01552
O6 0.00020 0.00422 0.00367
O7 0.00525 -0.01052 0.01110
O8 0.00272 -0.00428 -0.00841
O9 0.00019 0.00225 0.00195
O10 0.00006 -0.00242 0.00773
O11 -0.00272 -0.00223 0.01071
O12 -0.00333 -0.00221 0.00445
Ga1 0.00960 -0.00653 0.00868
Ga2 0.00157 0.00009 -0.00243
Ir1 -0.00212 0.03183 0.01427
Ir2 -0.00549 -0.02676 0.05599
Ir3 0.00378 -0.03317 -0.03109
Pb1 0.01054 -0.00742 0.00981
Pb2 0.00036 0.00540 0.00113
Pb3 -0.02873 0.06293 -0.09497

Pb3 moved by 0.00097 0.00775 -0.01280; energy -85981.875802
O1 0.00032 -0.00375 0.00425
O2 0.00059 0.00310 0.00033
O3 -0.00137 -0.00239 0.00687
O4 0.00039 0.00574 -0.00325
O5 -0.00716 0.00984 -0.01619
O6 0.00010 -0.00363 -0.00431
O7 -0.00648 0.01314 -0.01247
O8 -0.00354 0.00465 0.00842
O9 -0.00065 -0.00198 -0.00255
O10 -0.00083 0.00301 -0.00880
O11 0.00277 0.00034 -0.01251
O12 0.00531 0.00331 -0.00484
Ga1 -0.00844 0.00581 -0.00750
Ga2 -0.00133 -0.00055 0.00268
Ir1 0.00316 -0.03414 -0.01437
Ir2 0.00273 0.02814 -0.05551
Ir3 -0.00357 0.03041 0.03286
Pb1 -0.00951 0.00775 -0.01029
Pb2 -0.00038 -0.00444 -0.00165
Pb3 0.02790 -0.06439 0.09882
```

The force constants are Φ(iα, jβ) = −ΔF(jβ)/Δu(iα), with the forces at rest taken off. In the first cell the force on O1 changes by -0.23367 eV/Å along its shift, so its spring that way is 0.23367/0.015 = 15.578 eV/Å² from this one sense. The two senses are averaged, and symmetry supplies the other atoms.

An exact Φ is symmetric, and each row sums to zero over the atoms, since moving the whole crystal costs nothing. The raw one is asymmetric by 0.0012 eV/Å² in root mean square and 0.017 at most, and its sums miss zero by up to 0.00067. Both faults were taken out. That repair, weighted by the masses and applied to a mode's eigenvector, measures the mode's noise, which is taken as no less than the root-mean-square asymmetry divided by the mode's mean mass, weighted by the squared displacements. For the lowest mode its size is 1.98e-05 eV/Å²/amu, which is worth 521.47 × √1.98e-05 = 2.3 cm⁻¹. A mode whose frequency is under its own noise can't be told from zero.

Each site's own block of Φ gives the springs that hold it when all other atoms stand still, and the frequencies at which it would rattle alone:

| Site | Atoms | Principal springs (eV/Å²) | Lone frequencies (cm⁻¹) |
| --- | --- | --- | --- |
| O1 | 1 | 8.88 15.57 18.39 | 389 514 559 |
| O2 | 1 | 5.24 9.33 19.56 | 298 398 577 |
| O3 | 1 | 7.22 12.40 20.21 | 350 459 586 |
| O4 | 1 | 7.47 14.63 19.51 | 356 499 576 |
| O5 | 1 | 5.35 11.10 14.73 | 302 434 500 |
| O6 | 1 | 5.13 13.41 22.76 | 295 478 622 |
| O7 | 1 | 7.42 12.41 26.57 | 355 459 672 |
| O8 | 1 | 6.91 13.73 22.21 | 343 483 614 |
| O9 | 1 | 8.77 14.03 17.58 | 386 488 547 |
| O10 | 1 | 6.31 12.50 20.21 | 328 461 586 |
| O11 | 1 | 7.23 10.89 21.09 | 351 430 599 |
| O12 | 1 | 6.02 10.53 31.48 | 320 423 732 |
| Ga1 | 1 | 8.19 10.79 22.11 | 179 205 294 |
| Ga2 | 1 | 13.32 18.51 19.63 | 228 269 277 |
| Ir1 | 1 | 26.18 30.50 31.43 | 192 208 211 |
| Ir2 | 1 | 34.26 42.53 44.15 | 220 245 250 |
| Ir3 | 1 | 31.35 41.02 43.66 | 211 241 249 |
| Pb1 | 1 | 7.26 10.06 13.06 | 98 115 131 |
| Pb2 | 1 | 9.62 12.34 15.56 | 112 127 143 |
| Pb3 | 1 | 5.02 7.11 14.27 | 81 97 137 |

### The modes

Dividing Φ by the square roots of the two masses gives the dynamical matrix, whose eigenvalues are the squared frequencies. Three are the crystal's rigid translations, which leaves 57 optical modes. The matrix was first split by the point group's representations, so that each mode has a label however close two frequencies lie. By symmetry the optical modes are 57A, allowed in both Raman and infrared spectra.

For the highest mode the eigenvalue is 2.1131 eV/Å²/amu, and 521.47 × √2.1131 = 758.0 cm⁻¹. The number of atoms that take part is the inverse of the sum of the squares of their shares of the kinetic energy.

| Mode | cm⁻¹ | THz | Symmetry | Allowed in | Atoms taking part | Kinetic energy and motion |
| --- | --- | --- | --- | --- | --- | --- |
| 1 | 67.4 | 2.02 | A | Raman and infrared | 2.2 | Pb 94% |
| 2 | 75.7 | 2.27 | A | Raman and infrared | 3.6 | Pb 87% |
| 3 | 82.4 | 2.47 | A | Raman and infrared | 3.3 | Pb 78% |
| 4 | 89.8 | 2.69 | A | Raman and infrared | 4.4 | Pb 76%, Ir 18% |
| 5 | 97.9 | 2.94 | A | Raman and infrared | 6.4 | Pb 61%, Ir 28% |
| 6 | 106.6 | 3.20 | A | Raman and infrared | 5.4 | Pb 63%, Ir 23% |
| 7 | 114.1 | 3.42 | A | Raman and infrared | 7.5 | Pb 42%, Ir 35% |
| 8 | 120.3 | 3.61 | A | Raman and infrared | 3.3 | Pb 75% |
| 9 | 128.5 | 3.85 | A | Raman and infrared | 3.8 | Pb 76% |
| 10 | 138.9 | 4.16 | A | Raman and infrared | 5.9 | Ir 39%, Ga 34% |
| 11 | 144.5 | 4.33 | A | Raman and infrared | 5.6 | Ga 38%, Ir 34%, Pb 18% |
| 12 | 164.8 | 4.94 | A | Raman and infrared | 3.8 | Ir 71% |
| 13 | 173.1 | 5.19 | A | Raman and infrared | 6.0 | Ga 41%, Ir 41%, O 16% |
| 14 | 181.7 | 5.45 | A | Raman and infrared | 4.9 | Ir 65%, Ga 15% |
| 15 | 186.0 | 5.58 | A | Raman and infrared | 7.1 | Ir 43%, Pb 20%, Ga 19% |
| 16 | 192.3 | 5.76 | A | Raman and infrared | 5.0 | Ir 71% |
| 17 | 194.8 | 5.84 | A | Raman and infrared | 4.1 | Ir 39%, Ga 37%, O 18% |
| 18 | 218.7 | 6.56 | A | Raman and infrared | 10.2 | O 52%, Ir 28%, Ga 15% |
| 19 | 228.8 | 6.86 | A | Raman and infrared | 6.7 | Ir 33%, Ga 32%, O 27% |
| 20 | 235.5 | 7.06 | A | Raman and infrared | 5.0 | Ga 49%, O 38% |
| 21 | 242.0 | 7.25 | A | Raman and infrared | 5.9 | Ga 50%, Ir 26%, O 21% |
| 22 | 254.0 | 7.61 | A | Raman and infrared | 9.8 | O 44%, Ga 34%, Ir 17% |
| 23 | 266.3 | 7.98 | A | Raman and infrared | 6.9 | O 54%, Ga 42% |
| 24 | 288.4 | 8.65 | A | Raman and infrared | 8.1 | O 84% |
| 25 | 308.0 | 9.23 | A | Raman and infrared | 5.0 | O 78% |
| 26 | 310.9 | 9.32 | A | Raman and infrared | 10.3 | O 81% |
| 27 | 321.2 | 9.63 | A | Raman and infrared | 9.8 | O 87% |
| 28 | 350.9 | 10.52 | A | Raman and infrared | 6.8 | O 96% |
| 29 | 362.8 | 10.88 | A | Raman and infrared | 6.8 | O 96% |
| 30 | 367.7 | 11.02 | A | Raman and infrared | 4.7 | O 92% |
| 31 | 383.7 | 11.50 | A | Raman and infrared | 7.1 | O 94% |
| 32 | 387.5 | 11.62 | A | Raman and infrared | 6.7 | O 93% |
| 33 | 394.7 | 11.83 | A | Raman and infrared | 6.4 | O 94% |
| 34 | 400.7 | 12.01 | A | Raman and infrared | 6.5 | O 91% |
| 35 | 407.2 | 12.21 | A | Raman and infrared | 8.3 | O 97% |
| 36 | 422.6 | 12.67 | A | Raman and infrared | 9.4 | O 95% |
| 37 | 438.3 | 13.14 | A | Raman and infrared | 3.0 | O 96% |
| 38 | 450.5 | 13.50 | A | Raman and infrared | 8.4 | O 96% |
| 39 | 465.3 | 13.95 | A | Raman and infrared | 7.4 | O 95% |
| 40 | 471.9 | 14.15 | A | Raman and infrared | 5.3 | O 93%; stretches Ir–O |
| 41 | 488.0 | 14.63 | A | Raman and infrared | 8.3 | O 91% |
| 42 | 501.1 | 15.02 | A | Raman and infrared | 6.7 | O 94% |
| 43 | 513.0 | 15.38 | A | Raman and infrared | 2.8 | O 94% |
| 44 | 525.4 | 15.75 | A | Raman and infrared | 2.3 | O 92%; stretches Ir–O |
| 45 | 537.7 | 16.12 | A | Raman and infrared | 3.5 | O 92%; stretches Ga–O and Ir–O |
| 46 | 541.7 | 16.24 | A | Raman and infrared | 8.2 | O 91%; stretches Ir–O and Ga–O |
| 47 | 550.9 | 16.51 | A | Raman and infrared | 4.8 | O 95%; stretches Ir–O |
| 48 | 570.9 | 17.11 | A | Raman and infrared | 7.9 | O 97%; stretches Ir–O and Ga–O |
| 49 | 591.1 | 17.72 | A | Raman and infrared | 6.4 | O 97%; stretches Ir–O |
| 50 | 594.7 | 17.83 | A | Raman and infrared | 6.1 | O 96%; stretches Ir–O |
| 51 | 601.9 | 18.05 | A | Raman and infrared | 5.2 | O 97%; stretches Ir–O |
| 52 | 608.5 | 18.24 | A | Raman and infrared | 4.7 | O 95%; stretches Ir–O |
| 53 | 622.4 | 18.66 | A | Raman and infrared | 6.6 | O 98%; stretches Ir–O |
| 54 | 640.1 | 19.19 | A | Raman and infrared | 2.7 | O 100%; stretches Ir–O |
| 55 | 667.1 | 20.00 | A | Raman and infrared | 4.8 | O 97%; stretches Ir–O and Ga–O |
| 56 | 697.4 | 20.91 | A | Raman and infrared | 3.3 | O 96%; stretches Ir–O and Ga–O |
| 57 | 758.0 | 22.73 | A | Raman and infrared | 1.4 | O 99%; stretches Ir–O |

The eigenvectors of the lowest and highest modes follow, weighted by mass and of unit length, with one partner of any degenerate set:

| Atom | 67 cm⁻¹ (A) | 76 cm⁻¹ (A) | 82 cm⁻¹ (A) | 697 cm⁻¹ (A) | 758 cm⁻¹ (A) |
| --- | --- | --- | --- | --- | --- |
| O1 | 0.001 0.004 0.030 | -0.012 0.041 0.049 | -0.029 0.002 0.006 | -0.106 -0.009 -0.085 | 0.065 0.044 0.007 |
| O2 | -0.021 0.010 0.036 | -0.024 -0.002 -0.021 | 0.069 0.061 -0.018 | -0.079 0.120 -0.170 | 0.003 0.005 -0.005 |
| O3 | -0.006 0.031 0.017 | 0.009 -0.010 0.001 | -0.027 0.018 0.007 | 0.026 -0.021 -0.010 | -0.016 0.009 0.025 |
| O4 | 0.005 -0.016 0.009 | -0.002 0.019 -0.037 | 0.066 -0.011 -0.031 | 0.047 0.037 -0.043 | -0.013 0.028 -0.014 |
| O5 | -0.002 0.007 -0.023 | -0.017 0.007 0.023 | -0.078 0.001 0.010 | 0.020 -0.077 0.006 | 0.005 -0.013 -0.002 |
| O6 | 0.005 0.004 0.039 | 0.024 0.009 0.027 | 0.046 0.018 -0.024 | -0.422 0.130 0.462 | -0.039 0.042 0.071 |
| O7 | 0.018 0.010 0.023 | -0.027 0.000 -0.003 | 0.028 -0.033 0.002 | 0.292 -0.202 -0.479 | 0.135 -0.151 -0.309 |
| O8 | 0.005 0.006 0.011 | 0.004 0.018 0.004 | 0.005 -0.008 -0.021 | -0.019 0.053 -0.005 | 0.038 -0.078 -0.021 |
| O9 | -0.001 0.025 0.044 | 0.018 0.013 -0.046 | 0.045 0.047 -0.007 | 0.158 -0.038 0.068 | -0.015 -0.047 -0.016 |
| O10 | -0.009 0.009 0.024 | -0.015 0.043 -0.018 | 0.060 -0.001 -0.022 | 0.032 -0.035 0.085 | -0.003 -0.006 -0.029 |
| O11 | -0.017 -0.003 -0.020 | -0.007 0.026 -0.007 | 0.010 -0.001 0.011 | -0.005 -0.044 -0.010 | 0.006 -0.017 0.033 |
| O12 | -0.010 0.003 0.014 | 0.053 0.014 0.020 | 0.000 -0.048 -0.002 | 0.079 -0.124 -0.226 | -0.296 0.417 0.747 |
| Ga1 | 0.090 0.089 0.031 | 0.000 0.089 0.145 | -0.075 -0.013 -0.036 | 0.007 -0.013 -0.022 | -0.002 -0.003 -0.014 |
| Ga2 | -0.045 0.029 0.068 | -0.023 -0.010 -0.069 | 0.102 0.122 -0.070 | 0.072 -0.045 -0.078 | 0.007 0.000 -0.005 |
| Ir1 | -0.032 -0.008 -0.017 | -0.090 0.146 -0.138 | 0.249 0.072 -0.088 | 0.008 -0.005 0.010 | -0.002 0.007 0.002 |
| Ir2 | -0.022 0.050 0.024 | 0.003 0.089 0.078 | -0.055 -0.078 0.011 | -0.021 0.036 0.114 | -0.003 -0.014 -0.078 |
| Ir3 | 0.024 -0.010 0.144 | 0.053 0.068 -0.081 | 0.217 -0.061 -0.096 | -0.032 0.057 0.047 | 0.039 -0.055 -0.053 |
| Pb1 | -0.014 0.438 0.130 | 0.075 -0.476 0.362 | -0.267 0.374 0.055 | 0.000 0.004 0.004 | -0.001 -0.001 0.004 |
| Pb2 | -0.203 -0.083 0.207 | -0.110 0.503 -0.251 | 0.250 0.063 -0.097 | -0.004 0.000 0.002 | 0.001 -0.002 -0.001 |
| Pb3 | 0.229 -0.479 -0.596 | 0.079 -0.413 -0.018 | -0.450 -0.448 0.295 | -0.005 0.003 0.000 | 0.001 -0.001 -0.003 |

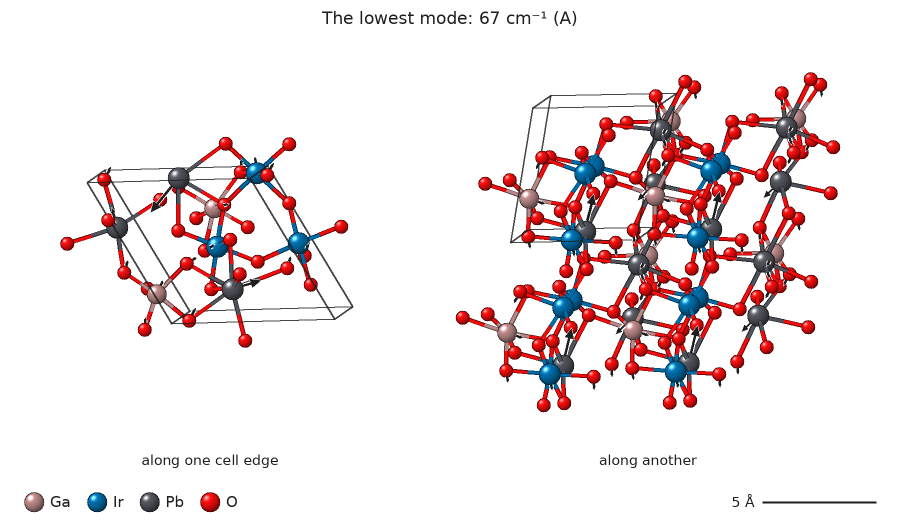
The lowest mode of polymorph F1 of Ga2Ir3Pb3O12, at 67 cm⁻¹ (A). Its kinetic energy and motion: Pb 94%. The arrows give the atoms' displacements, much enlarged and seen along two edges of the cell. Those under 15% of the largest are left out.

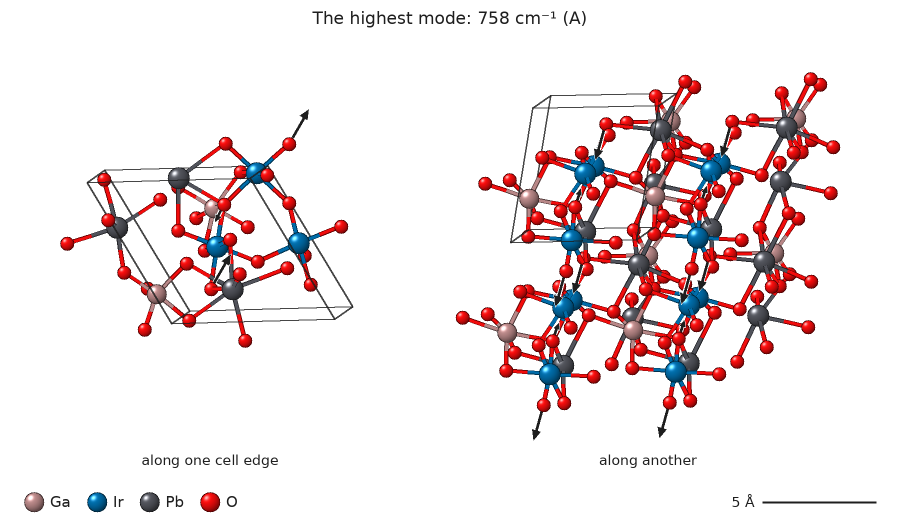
The highest mode of polymorph F1 of Ga2Ir3Pb3O12, at 758 cm⁻¹ (A). Its kinetic energy and motion: O 99%; stretches Ir–O. The arrows give the atoms' displacements, much enlarged and seen along two edges of the cell. Those under 15% of the largest are left out.

### Convergence and error bars

To test the settings, a mode was frozen in, by 0.03 Å for the atom that moves most, in both senses. The table has its normal coordinate Q in Å √amu, and the returned forces projected on it, in eV/(Å √amu). The frequency is 521.47 times the root of (F₋ − F₊)/2Q.

| Mode | k-mesh | Cutoff (eV) | Q | F₊ | F₋ | cm⁻¹ |
| --- | --- | --- | --- | --- | --- | --- |
| 67 cm⁻¹ (A) | 7×6×6 | 500 | 0.54086 | -0.009005 | 0.009075 | 67.42 |
| 67 cm⁻¹ (A) | 10×9×9 | 500 | 0.54086 | -0.009016 | 0.009059 | 67.41 |
| 67 cm⁻¹ (A) | 7×6×6 | 650 | 0.54086 | -0.009010 | 0.009041 | 67.36 |
| 758 cm⁻¹ (A) | 7×6×6 | 500 | 0.13252 | -0.279774 | 0.281317 | 758.74 |
| 758 cm⁻¹ (A) | 10×9×9 | 500 | 0.13252 | -0.279129 | 0.282227 | 758.92 |
| 758 cm⁻¹ (A) | 7×6×6 | 650 | 0.13252 | -0.279516 | 0.281010 | 758.36 |

So the mode at 67 cm⁻¹ (A) moves by 0.01 for the finer mesh, 0.05 for the higher cutoff, 0.06 for freezing the mode in place of single atoms and 0.04 for the noise in the force constants, which add in quadrature to ±0.1 cm⁻¹.

So the mode at 758 cm⁻¹ (A) moves by 0.18 for the finer mesh, 0.38 for the higher cutoff, 0.71 for freezing the mode in place of single atoms and 0.03 for the noise in the force constants, which add in quadrature to ±0.9 cm⁻¹.

The error bars are numerical, and rounded up. They leave out the functional's own error, which is usually the larger, and all effects of temperature.

### Against the learned potential

The search for structures calculated the same modes in its learned interatomic potential, which is neither PET-MAD nor PET-OMat, and returned the frequencies in the last column.

| Place | DFT (cm⁻¹) | Potential (cm⁻¹) |
| --- | --- | --- |
| 1 | 67 | 68 |
| 2 | 76 | 76 |
| 3 | 82 | 85 |
| 4 | 90 | 90 |
| 5 | 98 | 99 |
| 6 | 107 | 109 |
| 7 | 114 | 116 |
| 8 | 120 | 122 |
| 9 | 128 | 130 |
| 10 | 139 | 142 |
| 11 | 144 | 147 |
| 12 | 165 | 167 |
| 13 | 173 | 176 |
| 14 | 182 | 186 |
| 15 | 186 | 191 |
| 16 | 192 | 195 |
| 17 | 195 | 198 |
| 18 | 219 | 222 |
| 19 | 229 | 232 |
| 20 | 236 | 238 |
| 21 | 242 | 248 |
| 22 | 254 | 258 |
| 23 | 266 | 275 |
| 24 | 288 | 293 |
| 25 | 308 | 310 |
| 26 | 311 | 314 |
| 27 | 321 | 325 |
| 28 | 351 | 353 |
| 29 | 363 | 365 |
| 30 | 368 | 371 |
| 31 | 384 | 393 |
| 32 | 388 | 394 |
| 33 | 395 | 399 |
| 34 | 401 | 402 |
| 35 | 407 | 407 |
| 36 | 423 | 433 |
| 37 | 438 | 446 |
| 38 | 450 | 451 |
| 39 | 465 | 475 |
| 40 | 472 | 477 |
| 41 | 488 | 493 |
| 42 | 501 | 506 |
| 43 | 513 | 512 |
| 44 | 525 | 538 |
| 45 | 538 | 542 |
| 46 | 542 | 551 |
| 47 | 551 | 556 |
| 48 | 571 | 583 |
| 49 | 591 | 595 |
| 50 | 595 | 606 |
| 51 | 602 | 615 |
| 52 | 608 | 623 |
| 53 | 622 | 637 |
| 54 | 640 | 646 |
| 55 | 667 | 687 |
| 56 | 697 | 718 |
| 57 | 758 | 762 |

Paired in order of frequency, the learned potential's 57 optical modes differ from DFT's by 7 cm⁻¹ in root mean square, and by 21 at most. Above 100 cm⁻¹ the potential is 1.5% higher at the median. Its lowest is 68 cm⁻¹ and its highest 762. Each method is on its own relaxed cell.

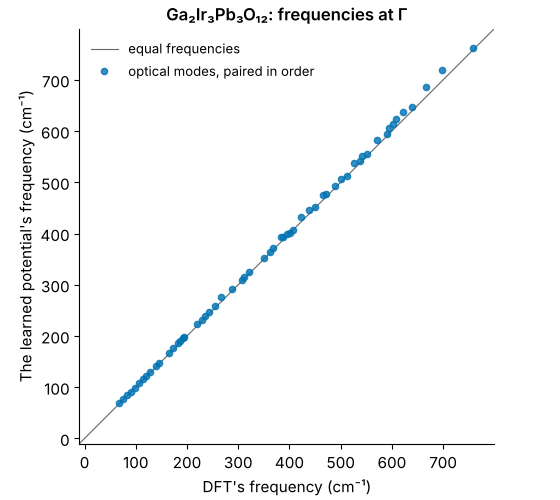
The optical frequencies at Γ of polymorph F1 of Ga2Ir3Pb3O12, in the learned potential against DFT, paired in order of frequency and not by symmetry. An imaginary frequency is drawn as negative.

```
Our DFT code, r²SCAN+rVV10, a relaxation of the cell and the atoms: 20 atoms (P1 at rest), 7×6×6 k-points, 500 eV, 31 s on one NVIDIA GB200 GPU
Our DFT code, r²SCAN+rVV10, the forces and stress at rest: 20 atoms (P1 at rest), 7×6×6 k-points, 500 eV, 5 s on one NVIDIA GB200 GPU
Our DFT code, r²SCAN+rVV10, the forces of a displaced cell: 20 atoms (P1 at rest), 7×6×6 k-points, 500 eV, 5 s (median of 120 runs) on one NVIDIA GB200 GPU
Our DFT code, r²SCAN+rVV10, the forces of a frozen mode: 20 atoms (P1 at rest), 7×6×6 k-points, 500 eV, 5 s (median of 4 runs) on one NVIDIA GB200 GPU
Our DFT code, r²SCAN+rVV10, the forces of a frozen mode: 20 atoms (P1 at rest), 10×9×9 k-points, 500 eV, 14 s (median of 4 runs) on one NVIDIA GB200 GPU
Our DFT code, r²SCAN+rVV10, the forces of a frozen mode: 20 atoms (P1 at rest), 7×6×6 k-points, 650 eV, 6 s (median of 4 runs) on one NVIDIA GB200 GPU
```

### Limits

Only Γ was calculated, so these modes say nothing of distortions that enlarge the cell. They are harmonic, at 0 K.

## The vibrations under pressure: polymorph F1 of Ga2Ir3Pb3O12

The state of this polymorph that was run is F1-1.

The modes are from r²SCAN+rVV10, in our DFT code. The log of the vibrations tells of the occupations.

Pressure shortens bonds and usually raises their frequencies, and a mode that falls instead may point to a coming distortion. The elastic constants and the atoms' shifts under strain, from strained cells, gave the cell and the atoms for a small pressure of each sign. Each of those cells then had its force constants calculated as the relaxed one had, by displacements of 0.015 Å in r²SCAN+rVV10, in our DFT code.

The relaxed cell was strained in each of the six ways, in both senses, with the atoms held at their fractional places. The stress in GPa, positive in tension, and the forces in eV/Å are from r²SCAN+rVV10 on a mesh of 8×7×7 k-points. Shears are engineering strains, and tensors are listed as xx, yy, zz, yz, xz and xy. Our DFT code returned:

```
strain xx +1%
stress 3.5702 1.1266 1.2454 -0.0980 0.2084 0.1887
O1 -0.18866 -0.13485 -0.04056
O2 0.06991 0.01564 0.06884
O3 0.14497 0.10121 0.04081
O4 0.04992 0.02977 0.03345
O5 0.08101 0.02219 -0.01865
O6 0.16994 0.12293 0.02079
O7 -0.02521 -0.00438 -0.01913
O8 -0.05567 -0.04739 -0.01706
O9 -0.23392 -0.14026 -0.00600
O10 0.04955 -0.00862 -0.03194
O11 -0.01841 0.01327 -0.02232
O12 0.04593 0.00459 0.02843
Ga1 0.02862 0.02648 0.01036
Ga2 -0.03394 -0.02053 -0.05136
Ir1 -0.10736 -0.02205 0.01104
Ir2 0.03173 0.03714 0.05800
Ir3 0.09106 -0.01037 -0.02644
Pb1 0.07221 0.03384 0.03314
Pb2 -0.02444 0.01919 -0.04461
Pb3 -0.14723 -0.03779 -0.02679

strain xx -1%
stress -3.9457 -1.1888 -1.3078 0.0578 -0.2635 -0.3129
O1 0.22381 0.15163 0.05167
O2 -0.09465 -0.00934 -0.07974
O3 -0.16823 -0.11192 -0.04671
O4 -0.07243 -0.02510 -0.03730
O5 -0.09021 -0.02229 0.00794
O6 -0.18768 -0.13914 -0.02560
O7 0.03761 0.00158 0.02209
O8 0.07145 0.03878 0.03111
O9 0.26971 0.15600 0.00815
O10 -0.03293 -0.00409 0.04240
O11 0.00783 -0.00466 0.01759
O12 -0.03518 -0.00025 -0.01794
Ga1 -0.03384 -0.02679 -0.00826
Ga2 0.05217 0.02915 0.05507
Ir1 0.12614 0.02077 -0.00647
Ir2 -0.05756 -0.03029 -0.05642
Ir3 -0.10459 -0.00022 0.00084
Pb1 -0.08205 -0.03559 -0.03904
Pb2 0.02096 -0.02450 0.04856
Pb3 0.14967 0.03626 0.03201

strain yy +1%
stress 1.0929 3.3890 1.3993 0.2378 0.0605 -0.2583
O1 -0.05449 -0.06050 0.02697
O2 -0.02853 0.06371 -0.03565
O3 0.02720 -0.01502 -0.03441
O4 0.00266 0.06609 -0.06210
O5 -0.02124 0.07854 -0.07452
O6 0.03279 0.00042 0.00100
O7 -0.03157 0.03550 0.09549
O8 0.04818 0.04937 0.12525
O9 0.00555 -0.03709 0.04598
O10 0.04876 -0.05937 0.04835
O11 -0.06756 0.02364 -0.09942
O12 0.00519 -0.12618 -0.06913
Ga1 0.03045 -0.03104 0.02847
Ga2 -0.00203 0.03317 0.05717
Ir1 -0.04651 -0.04734 -0.03772
Ir2 0.06940 0.04296 -0.02057
Ir3 -0.02608 0.04229 0.00025
Pb1 0.03108 -0.09139 0.00455
Pb2 0.03617 -0.01130 0.01957
Pb3 -0.05941 0.04354 -0.01955

strain yy -1%
stress -1.2227 -3.6247 -1.4848 -0.3138 -0.0779 0.2435
O1 0.06955 0.05893 -0.02723
O2 0.02653 -0.05922 0.04058
O3 -0.03141 0.01763 0.04058
O4 -0.00879 -0.05578 0.06547
O5 0.02872 -0.08101 0.07718
O6 -0.03552 -0.00012 -0.00028
O7 0.03647 -0.04457 -0.10675
O8 -0.04723 -0.07131 -0.13320
O9 -0.00038 0.03685 -0.04983
O10 -0.04372 0.04887 -0.04823
O11 0.06741 -0.00172 0.11016
O12 0.00672 0.13765 0.09122
Ga1 -0.03128 0.03749 -0.03316
Ga2 0.00644 -0.03438 -0.06369
Ir1 0.05096 0.04516 0.04292
Ir2 -0.09351 -0.03904 0.02532
Ir3 0.02662 -0.05464 -0.02547
Pb1 -0.03658 0.09711 -0.00563
Pb2 -0.04241 0.01287 -0.02171
Pb3 0.05140 -0.05077 0.02172

strain zz +1%
stress 1.2057 1.3994 3.5435 -0.0436 -0.2886 -0.1983
O1 0.07806 0.00427 -0.00578
O2 0.00772 0.02840 0.00900
O3 -0.00980 -0.02551 -0.03785
O4 -0.07998 0.02309 0.01028
O5 -0.02280 0.01402 -0.03158
O6 -0.05493 -0.01751 0.04237
O7 0.03498 0.02522 -0.13464
O8 0.05484 0.01353 0.07725
O9 0.01028 0.00721 0.00918
O10 0.07813 -0.00843 -0.06171
O11 -0.02518 0.00019 -0.02432
O12 -0.04469 -0.06187 0.14432
Ga1 0.02637 0.04118 0.00339
Ga2 0.05670 0.02357 -0.00105
Ir1 -0.06199 -0.02246 -0.01357
Ir2 -0.04545 -0.02879 -0.06097
Ir3 -0.00268 0.03038 0.03168
Pb1 0.01051 -0.05181 0.07705
Pb2 0.03119 -0.00797 0.04233
Pb3 -0.04129 0.01331 -0.07540

strain zz -1%
stress -1.3485 -1.4841 -3.7835 0.0076 0.3545 0.1591
O1 -0.07154 -0.00216 0.01519
O2 -0.01133 -0.02398 -0.01101
O3 0.01119 0.02919 0.03503
O4 0.08437 -0.01177 -0.01950
O5 0.02830 -0.01159 0.02256
O6 0.06277 0.01982 -0.04385
O7 -0.04219 -0.03288 0.15208
O8 -0.04942 -0.02885 -0.06421
O9 -0.00886 -0.00782 -0.00502
O10 -0.08061 -0.00360 0.07499
O11 0.02116 0.01273 0.01493
O12 0.06874 0.06903 -0.16015
Ga1 -0.02876 -0.04279 -0.00093
Ga2 -0.05830 -0.02387 0.00399
Ir1 0.06833 0.01889 0.01478
Ir2 0.02376 0.04035 0.07626
Ir3 0.00116 -0.04163 -0.05541
Pb1 -0.01435 0.05439 -0.08182
Pb2 -0.03439 0.00592 -0.04825
Pb3 0.02996 -0.01940 0.08029

strain yz +2%
stress -0.2295 0.4352 -0.1313 2.3646 -0.2076 0.1441
O1 -0.08631 0.04050 -0.06114
O2 0.04483 -0.04916 0.06130
O3 0.05865 -0.02013 -0.01390
O4 0.08199 -0.11177 0.08692
O5 0.03343 -0.15269 0.01662
O6 0.03144 0.00391 -0.05803
O7 -0.03372 0.21439 0.05998
O8 -0.05748 0.25424 0.01337
O9 -0.01117 0.11133 0.04663
O10 -0.08106 0.07715 -0.03025
O11 0.03051 -0.27799 -0.00511
O12 0.08728 -0.15489 -0.12013
Ga1 0.03882 0.11259 0.05957
Ga2 0.02715 0.11023 -0.04292
Ir1 -0.02635 -0.03838 -0.04443
Ir2 -0.06800 -0.01255 -0.00766
Ir3 -0.12990 -0.05549 0.00669
Pb1 0.03161 -0.01657 -0.05541
Pb2 0.05565 -0.01192 0.05794
Pb3 -0.02736 -0.02280 0.02993

strain yz -2%
stress 0.0832 -0.6668 -0.0288 -2.4523 0.1968 -0.1629
O1 0.10166 -0.03525 0.06766
O2 -0.04468 0.05037 -0.05258
O3 -0.06258 0.03239 0.02690
O4 -0.08272 0.11605 -0.07943
O5 -0.02171 0.14897 -0.01027
O6 -0.03280 0.00218 0.06595
O7 0.04293 -0.23927 -0.08095
O8 0.05949 -0.27700 -0.01633
O9 0.01456 -0.10537 -0.05262
O10 0.08309 -0.08071 0.02306
O11 -0.02769 0.29703 0.01033
O12 -0.08045 0.18546 0.15156
Ga1 -0.04208 -0.11189 -0.07694
Ga2 -0.02256 -0.11981 0.02648
Ir1 0.03134 0.03883 0.05144
Ir2 0.03562 0.01949 0.01332
Ir3 0.13009 0.03710 -0.03371
Pb1 -0.03998 0.02641 0.05658
Pb2 -0.06354 0.00229 -0.06608
Pb3 0.02199 0.01276 -0.02438

strain xz +2%
stress 0.3598 0.1085 -0.7121 -0.2129 2.3510 -0.0951
O1 -0.15686 -0.09334 0.09050
O2 0.10434 0.04528 0.00699
O3 0.08352 0.03805 0.00052
O4 0.04515 0.10446 -0.14856
O5 -0.00342 0.04357 -0.08820
O6 0.04336 -0.02089 -0.10127
O7 -0.04207 -0.05255 0.11246
O8 -0.02965 -0.05529 0.03255
O9 0.00244 -0.05628 0.01471
O10 -0.07422 -0.09588 0.17349
O11 -0.02988 0.03704 -0.07702
O12 0.04964 0.04948 -0.08637
Ga1 -0.00316 -0.01098 0.01202
Ga2 -0.11784 -0.01172 0.11312
Ir1 0.08108 -0.03344 0.00786
Ir2 0.10863 0.03617 0.03891
Ir3 0.08114 -0.01550 -0.03456
Pb1 0.06731 0.05514 -0.03422
Pb2 -0.16132 0.06605 -0.01824
Pb3 -0.04819 -0.02936 -0.01471

strain xz -2%
stress -0.5808 -0.1679 0.5732 0.1909 -2.3203 0.0425
O1 0.17020 0.10201 -0.08075
O2 -0.11576 -0.04124 -0.01546
O3 -0.08585 -0.04179 -0.00387
O4 -0.04365 -0.09810 0.14038
O5 0.00717 -0.04102 0.07538
O6 -0.03332 0.01486 0.08735
O7 0.04268 0.05008 -0.09024
O8 0.04025 0.04928 -0.01805
O9 0.00689 0.06135 -0.01614
O10 0.07504 0.08341 -0.15118
O11 0.02465 -0.03075 0.06865
O12 -0.03357 -0.04082 0.08244
Ga1 0.00078 0.01265 -0.00404
Ga2 0.11090 0.02323 -0.09852
Ir1 -0.06786 0.03233 -0.00807
Ir2 -0.13031 -0.03120 -0.04133
Ir3 -0.09193 -0.00008 0.00599
Pb1 -0.07516 -0.05860 0.02638
Pb2 0.16102 -0.07156 0.02314
Pb3 0.03782 0.02594 0.01792

strain xy +2%
stress 0.3903 -0.5545 -0.3785 0.1358 -0.0897 2.0919
O1 -0.24612 -0.10785 -0.06522
O2 0.00738 -0.05158 0.08066
O3 0.20399 0.10437 0.04316
O4 0.09511 -0.04784 0.08221
O5 0.06218 -0.02320 -0.00860
O6 0.27369 0.10286 -0.00535
O7 0.00252 -0.04969 -0.05543
O8 -0.08344 0.09260 -0.05867
O9 -0.25652 -0.05441 -0.03212
O10 -0.03301 0.05931 -0.08597
O11 0.07276 -0.13513 0.05192
O12 0.00109 0.09117 0.04480
Ga1 0.05624 0.04485 0.04228
Ga2 -0.05436 -0.00492 -0.01322
Ir1 -0.10646 -0.02809 -0.04192
Ir2 -0.00960 0.04226 0.04715
Ir3 -0.00828 -0.04437 -0.08275
Pb1 0.01922 0.04677 0.01515
Pb2 0.07111 0.03218 0.04873
Pb3 -0.06752 -0.06929 -0.00684

strain xy -2%
stress -0.6093 0.4494 0.3374 -0.1710 0.0468 -2.1654
O1 0.26950 0.12314 0.07122
O2 -0.01394 0.05715 -0.07530
O3 -0.21787 -0.11109 -0.04730
O4 -0.10969 0.04917 -0.08107
O5 -0.06467 0.02151 0.00332
O6 -0.28755 -0.11752 0.00053
O7 0.00271 0.05301 0.05385
O8 0.09547 -0.09316 0.06753
O9 0.27601 0.06972 0.03284
O10 0.04312 -0.06944 0.09006
O11 -0.07337 0.12559 -0.05426
O12 0.01325 -0.08492 -0.03357
Ga1 -0.05261 -0.04698 -0.04034
Ga2 0.06495 0.01278 0.01251
Ir1 0.10607 0.02281 0.04497
Ir2 -0.01935 -0.03457 -0.04188
Ir3 0.00698 0.03439 0.05444
Pb1 -0.02129 -0.04130 -0.01919
Pb2 -0.07298 -0.03106 -0.04981
Pb3 0.05529 0.06079 0.01145
```

### The squeezed cell

Its vectors, as rows in Å, are:

```
 5.5845  -0.0158  -0.0048
-1.8664   6.9653   0.0003
-0.4617  -3.7359   6.1819
```

It returned this stress in GPa, positive in tension:

```
-1.9175  -0.0098  -0.0003
-0.0098  -1.9014  -0.0083
-0.0003  -0.0083  -1.9070
```

So its pressure is +1.9065 GPa from the relaxed cell's 0.0021, at a volume -1.20% from it. The largest force left on an atom is 15.7 meV/Å. Its displaced cells returned these forces in eV/Å, with the shifts in Å:

```
at rest
O1 0.00292 -0.00285 -0.00068
O2 0.00026 0.00101 -0.00156
O3 0.00156 -0.00026 -0.00156
O4 -0.00176 0.00044 -0.00028
O5 0.00052 0.00381 -0.00123
O6 -0.00098 0.00065 -0.00082
O7 -0.00087 -0.00107 -0.00024
O8 -0.00041 0.00057 0.00124
O9 -0.00087 -0.00153 0.00118
O10 0.00226 0.00146 -0.00072
O11 -0.01260 -0.00869 -0.00371
O12 0.00128 -0.00113 0.00121
Ga1 0.01083 0.00652 0.00557
Ga2 0.00309 0.00222 0.00007
Ir1 -0.00305 0.00030 0.00008
Ir2 -0.00116 -0.00051 -0.00126
Ir3 0.00003 -0.00103 0.00258
Pb1 0.00159 -0.00146 0.00214
Pb2 0.00020 0.00138 -0.00002
Pb3 -0.00285 0.00015 -0.00197

O1 moved by 0.01500 -0.00004 -0.00001
O1 -0.23431 -0.01627 -0.05179
O2 0.00295 0.00064 0.00088
O3 0.04426 0.00110 -0.01040
O4 -0.00106 0.00100 0.00012
O5 0.00394 0.00432 -0.01369
O6 -0.00257 0.00312 0.02204
O7 0.00697 0.00153 0.00769
O8 0.00132 0.00062 -0.00208
O9 -0.00679 -0.00606 0.00003
O10 0.00657 0.00824 0.00341
O11 -0.01680 -0.01254 -0.00530
O12 0.01346 0.00190 -0.01480
Ga1 0.03837 -0.01198 0.02603
Ga2 0.01100 0.00060 -0.00369
Ir1 -0.01190 -0.00533 0.00118
Ir2 0.13507 0.05056 0.05061
Ir3 -0.00242 -0.00338 -0.00297
Pb1 0.00506 0.00182 -0.00266
Pb2 0.01027 -0.01861 -0.00178
Pb3 -0.00339 -0.00127 -0.00281

O1 moved by -0.01500 0.00004 0.00001
O1 0.25000 0.01894 0.05340
O2 -0.00243 0.00146 -0.00408
O3 -0.04107 -0.00251 0.00688
O4 -0.00245 -0.00009 -0.00066
O5 -0.00304 0.00320 0.01127
O6 0.00039 -0.00178 -0.02384
O7 -0.00862 -0.00389 -0.00808
O8 -0.00218 0.00056 0.00425
O9 0.00522 0.00312 0.00249
O10 -0.00196 -0.00528 -0.00478
O11 -0.00822 -0.00442 -0.00207
O12 -0.01133 -0.00424 0.01762
Ga1 -0.01543 0.02255 -0.01314
Ga2 -0.00488 0.00383 0.00385
Ir1 0.00581 0.00592 -0.00105
Ir2 -0.14878 -0.05735 -0.05718
Ir3 0.00246 0.00120 0.00791
Pb1 -0.00166 -0.00450 0.00636
Pb2 -0.00959 0.02169 0.00191
Pb3 -0.00223 0.00160 -0.00105

O1 moved by -0.00388 0.01449 0.00000
O1 0.04680 -0.24046 0.00351
O2 -0.00993 0.00678 -0.00830
O3 -0.01031 0.00155 0.01491
O4 -0.00248 0.00173 -0.00061
O5 0.00436 0.01346 0.01097
O6 -0.00283 -0.00687 -0.01333
O7 -0.00636 -0.00149 -0.00175
O8 -0.00344 -0.00076 0.00382
O9 -0.00271 -0.00294 0.00427
O10 0.00236 0.00463 -0.00081
O11 0.01646 0.03512 -0.00108
O12 0.01096 -0.00173 -0.00073
Ga1 -0.02457 0.05857 -0.02014
Ga2 -0.00011 -0.00815 -0.00007
Ir1 0.01167 0.00076 0.00275
Ir2 -0.01148 0.07911 0.00713
Ir3 0.00582 0.00028 0.00217
Pb1 0.00188 0.00877 -0.00079
Pb2 -0.02051 0.05262 -0.00264
Pb3 -0.00558 -0.00099 0.00072

O1 moved by 0.00388 -0.01449 0.00000
O1 -0.04336 0.23568 -0.01071
O2 0.01029 -0.00453 0.00508
O3 0.01423 -0.00215 -0.01828
O4 -0.00107 -0.00085 0.00007
O5 -0.00334 -0.00573 -0.01340
O6 0.00089 0.00818 0.01151
O7 0.00462 -0.00056 0.00129
O8 0.00270 0.00193 -0.00123
O9 0.00089 -0.00024 -0.00191
O10 0.00231 -0.00166 -0.00060
O11 -0.04250 -0.05414 -0.00627
O12 -0.00830 -0.00048 0.00283
Ga1 0.05026 -0.05006 0.03537
Ga2 0.00630 0.01250 0.00025
Ir1 -0.01793 0.00020 -0.00249
Ir2 0.00854 -0.07994 -0.00898
Ir3 -0.00576 -0.00233 0.00291
Pb1 0.00108 -0.01146 0.00533
Pb2 0.02021 -0.04559 0.00391
Pb3 -0.00009 0.00124 -0.00468

O1 moved by -0.00096 -0.00774 0.01281
O1 -0.02021 0.12445 -0.13507
O2 0.00238 -0.00040 0.00644
O3 0.00206 0.00237 -0.01679
O4 -0.00290 -0.00065 0.00063
O5 -0.00449 -0.00281 0.00083
O6 0.01447 0.00871 0.03950
O7 -0.00040 -0.00320 -0.00149
O8 0.00676 0.00263 0.00093
O9 0.00306 0.00202 -0.00096
O10 0.00361 0.00176 -0.00164
O11 -0.03252 -0.04740 -0.01203
O12 -0.00075 -0.00383 0.00948
Ga1 0.04304 -0.04010 0.04344
Ga2 0.00797 0.00427 -0.00490
Ir1 -0.00850 0.00369 0.00001
Ir2 0.00110 -0.03675 0.03913
Ir3 -0.00721 0.00078 0.00689
Pb1 -0.01217 -0.00271 0.02860
Pb2 0.00577 -0.01627 0.00288
Pb3 -0.00107 0.00345 -0.00586

O1 moved by 0.00096 0.00774 -0.01281
O1 0.02014 -0.12574 0.13329
O2 -0.00168 0.00261 -0.00965
O3 0.00102 -0.00266 0.01390
O4 -0.00060 0.00155 -0.00116
O5 0.00549 0.01047 -0.00340
O6 -0.01593 -0.00718 -0.04038
O7 -0.00161 0.00105 0.00104
O8 -0.00770 -0.00160 0.00151
O9 -0.00478 -0.00502 0.00343
O10 0.00090 0.00115 0.00024
O11 0.00706 0.02911 0.00435
O12 0.00337 0.00140 -0.00744
Ga1 -0.01773 0.04901 -0.02995
Ga2 -0.00175 0.00008 0.00492
Ir1 0.00218 -0.00301 0.00015
Ir2 -0.00234 0.03619 -0.04162
Ir3 0.00707 -0.00302 -0.00180
Pb1 0.01668 -0.00010 -0.02667
Pb2 -0.00523 0.01883 -0.00268
Pb3 -0.00457 -0.00313 0.00194

O2 moved by 0.01500 -0.00004 -0.00001
O1 0.00562 -0.01268 -0.00394
O2 -0.19334 0.05381 -0.05444
O3 0.00038 -0.01415 -0.00666
O4 0.01737 -0.00422 0.00425
O5 0.00398 0.01085 0.00710
O6 -0.01207 0.00154 -0.00449
O7 -0.00146 -0.00177 -0.00012
O8 0.00997 -0.00290 0.00543
O9 0.00250 0.00310 0.00404
O10 -0.00001 0.00134 0.00309
O11 -0.01500 -0.00988 -0.00371
O12 0.00301 -0.00146 0.00106
Ga1 0.01055 0.00641 0.00861
Ga2 0.03999 -0.02433 0.02317
Ir1 0.09493 -0.01014 0.02405
Ir2 0.00402 0.00243 0.00142
Ir3 0.00591 0.00133 0.00036
Pb1 0.00495 0.00060 0.00069
Pb2 0.02539 0.00316 -0.00507
Pb3 -0.00669 -0.00305 -0.00484

O2 moved by -0.01500 0.00004 0.00001
O1 0.00031 0.00685 0.00271
O2 0.18519 -0.05358 0.04768
O3 0.00284 0.01352 0.00343
O4 -0.02153 0.00528 -0.00511
O5 -0.00302 -0.00320 -0.00968
O6 0.00977 -0.00033 0.00336
O7 -0.00034 -0.00037 -0.00035
O8 -0.01026 0.00395 -0.00268
O9 -0.00422 -0.00598 -0.00170
O10 0.00441 0.00181 -0.00490
O11 -0.01021 -0.00780 -0.00377
O12 -0.00036 -0.00070 0.00133
Ga1 0.01116 0.00660 0.00253
Ga2 -0.03446 0.03113 -0.02484
Ir1 -0.09114 0.01079 -0.01984
Ir2 -0.00641 -0.00338 -0.00398
Ir3 -0.00583 -0.00370 0.00490
Pb1 -0.00177 -0.00346 0.00354
Pb2 -0.02512 -0.00080 0.00639
Pb3 0.00097 0.00336 0.00099

O2 moved by -0.00388 0.01449 0.00000
O1 0.00177 0.00519 0.00182
O2 0.10271 -0.16272 0.09726
O3 -0.00903 0.04237 0.00873
O4 -0.01108 0.00150 -0.00169
O5 -0.00110 -0.00202 -0.00683
O6 0.00980 -0.00189 -0.02300
O7 0.00380 0.00112 -0.00002
O8 -0.01250 0.01147 -0.00153
O9 0.00182 0.00497 0.00425
O10 -0.00172 0.00071 -0.01001
O11 -0.00944 -0.00969 -0.00376
O12 -0.00223 -0.00237 0.00112
Ga1 0.01395 0.00780 0.00330
Ga2 -0.04110 0.07952 -0.05204
Ir1 -0.01800 0.03563 -0.00689
Ir2 -0.01091 -0.00402 -0.00391
Ir3 -0.01288 -0.00908 0.00147
Pb1 0.00183 -0.00669 -0.00078
Pb2 -0.00233 0.00555 -0.00451
Pb3 -0.00337 0.00263 -0.00297

O2 moved by 0.00388 -0.01449 0.00000
O1 0.00389 -0.01097 -0.00315
O2 -0.09826 0.16004 -0.09417
O3 0.01182 -0.04177 -0.01156
O4 0.00728 -0.00063 0.00109
O5 0.00207 0.00962 0.00445
O6 -0.01163 0.00309 0.02134
O7 -0.00549 -0.00327 -0.00048
O8 0.01249 -0.01106 0.00397
O9 -0.00357 -0.00807 -0.00207
O10 0.00629 0.00237 0.00862
O11 -0.01574 -0.00773 -0.00362
O12 0.00481 0.00011 0.00133
Ga1 0.00777 0.00522 0.00773
Ga2 0.04290 -0.06978 0.04637
Ir1 0.01164 -0.03508 0.00666
Ir2 0.00859 0.00308 0.00138
Ir3 0.01287 0.00698 0.00372
Pb1 0.00150 0.00289 0.00490
Pb2 0.00307 -0.00272 0.00441
Pb3 -0.00231 -0.00233 -0.00092

O2 moved by -0.00096 -0.00774 0.01281
O1 0.00494 -0.01062 0.00368
O2 -0.05551 0.14641 -0.19905
O3 0.00558 -0.01833 -0.01327
O4 0.00310 -0.00085 -0.00145
O5 0.00197 0.00932 0.00213
O6 -0.01782 -0.01000 0.05039
O7 -0.00424 -0.00086 0.00032
O8 0.00544 0.00117 0.00127
O9 -0.00268 -0.00630 0.00825
O10 0.01840 -0.00690 0.02498
O11 -0.01349 -0.00806 -0.00343
O12 0.00363 0.00071 0.00143
Ga1 0.00841 0.00103 0.00109
Ga2 0.04046 -0.06762 0.05660
Ir1 0.00912 -0.02734 0.04386
Ir2 0.00276 -0.00205 0.00131
Ir3 0.01738 0.01074 0.00024
Pb1 -0.00072 -0.00369 0.00645
Pb2 -0.02401 -0.00234 0.01904
Pb3 -0.00273 -0.00442 -0.00382

O2 moved by 0.00096 0.00774 -0.01281
O1 0.00067 0.00477 -0.00495
O2 0.06249 -0.15045 0.19781
O3 -0.00252 0.01789 0.01032
O4 -0.00680 0.00177 0.00087
O5 -0.00099 -0.00176 -0.00467
O6 0.01630 0.01163 -0.05344
O7 0.00260 -0.00125 -0.00083
O8 -0.00622 -0.00009 0.00106
O9 0.00103 0.00322 -0.00596
O10 -0.01295 0.00959 -0.02515
O11 -0.01175 -0.00934 -0.00403
O12 -0.00114 -0.00303 0.00102
Ga1 0.01324 0.01203 0.01006
Ga2 -0.03958 0.07848 -0.06060
Ir1 -0.01522 0.02813 -0.04344
Ir2 -0.00496 0.00103 -0.00381
Ir3 -0.01762 -0.01275 0.00477
Pb1 0.00388 0.00076 -0.00221
Pb2 0.02246 0.00466 -0.01674
Pb3 -0.00292 0.00471 -0.00008

O3 moved by 0.01500 -0.00004 -0.00001
O1 0.04562 -0.00368 0.00256
O2 -0.00108 -0.01014 -0.00366
O3 -0.21130 -0.04504 -0.02256
O4 0.00576 0.00955 0.00444
O5 -0.00203 0.00578 -0.00326
O6 -0.00331 -0.00320 -0.00188
O7 -0.00365 -0.00298 0.00112
O8 0.00536 -0.00546 0.00357
O9 -0.00264 -0.00318 0.01232
O10 0.00215 0.00293 0.00059
O11 -0.00327 -0.00281 -0.00799
O12 0.00438 0.00174 0.00630
Ga1 0.01981 0.01871 0.00618
Ga2 0.02007 0.00165 -0.01031
Ir1 -0.00520 -0.00381 0.00147
Ir2 0.12197 0.04701 0.00852
Ir3 -0.00427 -0.00110 -0.00117
Pb1 0.00842 0.00058 0.00630
Pb2 0.00441 -0.00504 -0.00212
Pb3 -0.00121 -0.00151 -0.00042

O3 moved by -0.01500 0.00004 0.00001
O1 -0.03971 -0.00110 -0.00348
O2 0.00137 0.01236 0.00049
O3 0.20497 0.03815 0.01551
O4 -0.00930 -0.00873 -0.00508
O5 0.00312 0.00184 0.00069
O6 0.00129 0.00438 0.00014
O7 0.00181 0.00073 -0.00164
O8 -0.00594 0.00629 -0.00095
O9 0.00112 0.00009 -0.00974
O10 0.00238 0.00002 -0.00202
O11 -0.02227 -0.01461 0.00070
O12 -0.00164 -0.00366 -0.00403
Ga1 0.00135 -0.00526 0.00646
Ga2 -0.01367 0.00319 0.01066
Ir1 -0.00089 0.00451 -0.00128
Ir2 -0.11431 -0.04319 -0.00924
Ir3 0.00424 -0.00116 0.00640
Pb1 -0.00553 -0.00324 -0.00224
Pb2 -0.00401 0.00765 0.00212
Pb3 -0.00438 0.00174 -0.00345

O3 moved by -0.00388 0.01449 0.00000
O1 -0.00669 -0.00020 0.00297
O2 -0.01246 0.04191 0.00076
O3 0.01538 -0.17793 -0.08239
O4 0.00402 0.00574 0.00256
O5 0.00128 0.00392 -0.01131
O6 -0.00239 0.00242 0.00368
O7 0.01213 0.00295 0.01104
O8 0.00807 0.01132 -0.00130
O9 0.00308 -0.00266 0.00677
O10 0.00162 0.00228 -0.00077
O11 -0.01363 -0.01133 -0.00318
O12 -0.00078 -0.00097 0.00050
Ga1 0.00426 0.02199 0.01302
Ga2 -0.00150 0.05014 0.04035
Ir1 0.00677 0.00082 0.00442
Ir2 -0.00910 0.05827 0.00902
Ir3 0.00177 -0.00504 -0.00122
Pb1 -0.00830 0.00518 0.00190
Pb2 -0.00341 -0.00844 0.00334
Pb3 -0.00011 -0.00037 -0.00015

O3 moved by 0.00388 -0.01449 0.00000
O1 0.01189 -0.00550 -0.00422
O2 0.01340 -0.04088 -0.00392
O3 -0.01093 0.17920 0.08490
O4 -0.00769 -0.00490 -0.00315
O5 -0.00029 0.00379 0.00870
O6 0.00046 -0.00112 -0.00540
O7 -0.01380 -0.00525 -0.01140
O8 -0.00845 -0.00936 0.00365
O9 -0.00481 -0.00034 -0.00420
O10 0.00292 0.00065 -0.00069
O11 -0.01143 -0.00604 -0.00422
O12 0.00342 -0.00130 0.00188
Ga1 0.01727 -0.00898 -0.00147
Ga2 0.00740 -0.04873 -0.04483
Ir1 -0.01298 -0.00029 -0.00438
Ir2 0.00625 -0.05939 -0.01194
Ir3 -0.00171 0.00293 0.00642
Pb1 0.01077 -0.00650 0.00150
Pb2 0.00386 0.01133 -0.00348
Pb3 -0.00555 0.00068 -0.00375

O3 moved by -0.00096 -0.00774 0.01281
O1 -0.00814 0.00857 -0.01150
O2 0.00311 -0.01092 -0.00985
O3 0.02142 0.02421 -0.13277
O4 -0.00239 0.00024 -0.00077
O5 0.00063 -0.00492 0.02258
O6 -0.00001 0.00477 0.00029
O7 0.01399 0.01394 0.01801
O8 -0.00456 -0.00763 0.00004
O9 0.01293 -0.00405 0.02656
O10 0.00174 0.00141 -0.00097
O11 -0.01780 -0.00985 -0.00333
O12 -0.00825 -0.00651 0.00129
Ga1 0.00739 -0.00418 0.01580
Ga2 -0.00378 0.01492 0.03300
Ir1 -0.00707 0.00191 0.00276
Ir2 -0.01563 -0.02880 0.04213
Ir3 0.00286 -0.00540 0.00169
Pb1 0.00836 -0.00080 0.01004
Pb2 0.00383 0.01023 -0.00589
Pb3 -0.00864 0.00287 -0.00910

O3 moved by 0.00096 0.00774 -0.01281
O1 0.01388 -0.01452 0.01000
O2 -0.00263 0.01318 0.00659
O3 -0.01543 -0.02687 0.12810
O4 -0.00110 0.00068 0.00024
O5 0.00029 0.01227 -0.02445
O6 -0.00195 -0.00350 -0.00202
O7 -0.01549 -0.01570 -0.01815
O8 0.00378 0.00933 0.00254
O9 -0.01512 0.00084 -0.02467
O10 0.00278 0.00149 -0.00050
O11 -0.00743 -0.00757 -0.00411
O12 0.01111 0.00426 0.00114
Ga1 0.01286 0.01789 -0.00221
Ga2 0.00985 -0.01085 -0.03261
Ir1 0.00107 -0.00131 -0.00256
Ir2 0.01253 0.02758 -0.04486
Ir3 -0.00271 0.00339 0.00337
Pb1 -0.00572 -0.00080 -0.00689
Pb2 -0.00346 -0.00720 0.00595
Pb3 0.00289 -0.00259 0.00510

O4 moved by 0.01500 -0.00004 -0.00001
O1 0.00364 -0.00338 -0.00230
O2 0.02001 -0.00343 0.00336
O3 0.00915 0.00792 0.00319
O4 -0.24296 -0.02110 0.01812
O5 -0.00171 0.00786 0.00142
O6 0.00341 0.00015 -0.00087
O7 -0.00051 -0.00147 -0.00131
O8 0.00121 0.00233 0.00126
O9 -0.00213 0.02468 -0.01881
O10 -0.01941 0.00050 -0.00711
O11 -0.01351 -0.00609 -0.00917
O12 0.00015 -0.00353 0.00714
Ga1 0.01201 0.00682 0.00474
Ga2 0.07656 0.02317 0.00104
Ir1 0.06421 -0.00682 -0.01059
Ir2 -0.00314 0.00028 -0.00145
Ir3 0.09144 -0.02141 0.01258
Pb1 0.00205 -0.00469 0.00166
Pb2 -0.00283 0.00165 0.00224
Pb3 0.00234 -0.00344 -0.00513

O4 moved by -0.01500 0.00004 0.00001
O1 0.00226 -0.00228 0.00094
O2 -0.01890 0.00517 -0.00595
O3 -0.00590 -0.00820 -0.00616
O4 0.23265 0.01717 -0.01929
O5 0.00269 -0.00035 -0.00397
O6 -0.00515 0.00137 -0.00102
O7 -0.00121 -0.00068 0.00080
O8 -0.00193 -0.00126 0.00121
O9 0.00029 -0.02741 0.02101
O10 0.02478 0.00237 0.00589
O11 -0.01170 -0.01127 0.00178
O12 0.00240 0.00147 -0.00478
Ga1 0.00967 0.00626 0.00643
Ga2 -0.06179 -0.01543 -0.00140
Ir1 -0.07222 0.00688 0.01282
Ir2 0.00068 -0.00131 -0.00098
Ir3 -0.09285 0.02064 -0.00886
Pb1 0.00111 0.00184 0.00263
Pb2 0.00312 0.00110 -0.00243
Pb3 -0.00800 0.00393 0.00131

O4 moved by -0.00388 0.01449 0.00000
O1 0.00331 -0.00126 -0.00058
O2 -0.00935 0.00203 -0.00467
O3 0.00846 0.00531 0.00230
O4 0.04238 -0.17200 0.08132
O5 0.00389 0.00234 -0.00119
O6 -0.00019 -0.00104 0.00034
O7 -0.00354 0.00264 0.00633
O8 0.00411 0.00825 -0.00637
O9 0.00059 0.01338 -0.01514
O10 0.00540 -0.00087 -0.01496
O11 -0.01653 -0.00911 0.01409
O12 0.00129 0.00250 -0.00874
Ga1 0.00891 0.00560 0.00150
Ga2 0.00691 0.01292 0.00162
Ir1 -0.01789 0.05122 -0.02251
Ir2 -0.00252 -0.00152 -0.00273
Ir3 -0.03240 0.07813 -0.03154
Pb1 0.00291 -0.00686 0.00485
Pb2 -0.00137 0.00027 -0.00076
Pb3 -0.00437 0.00808 -0.00315

O4 moved by 0.00388 -0.01449 0.00000
O1 0.00261 -0.00441 -0.00075
O2 0.00989 0.00013 0.00158
O3 -0.00534 -0.00588 -0.00540
O4 -0.04301 0.17071 -0.07630
O5 -0.00281 0.00529 -0.00129
O6 -0.00171 0.00230 -0.00191
O7 0.00172 -0.00453 -0.00652
O8 -0.00519 -0.00782 0.00902
O9 -0.00193 -0.01608 0.01717
O10 -0.00094 0.00384 0.01345
O11 -0.00863 -0.00814 -0.02126
O12 0.00116 -0.00415 0.01080
Ga1 0.01263 0.00737 0.00960
Ga2 -0.00103 -0.00865 -0.00164
Ir1 0.01175 -0.05081 0.02242
Ir2 0.00004 0.00034 0.00049
Ir3 0.03003 -0.07716 0.03178
Pb1 0.00025 0.00399 -0.00057
Pb2 0.00165 0.00247 0.00071
Pb3 -0.00114 -0.00883 -0.00139

O4 moved by -0.00096 -0.00774 0.01281
O1 0.00291 -0.00381 0.00041
O2 0.00530 0.00132 -0.00197
O3 0.00033 -0.00133 -0.00265
O4 0.04333 0.16790 -0.24112
O5 -0.00023 0.00390 -0.00161
O6 -0.00653 0.00041 -0.00086
O7 0.00434 -0.00805 0.00094
O8 -0.00629 0.00017 0.00784
O9 -0.00032 -0.03114 0.02087
O10 0.00571 -0.01027 0.02080
O11 -0.01327 -0.01504 -0.00763
O12 -0.00294 0.00302 0.00310
Ga1 0.01160 0.00642 0.00531
Ga2 -0.01705 -0.00616 0.01197
Ir1 -0.02649 -0.04133 0.08608
Ir2 0.00237 -0.00120 -0.00435
Ir3 -0.00377 -0.06450 0.09343
Pb1 0.00145 0.00130 0.00413
Pb2 0.00431 -0.00071 0.00122
Pb3 -0.00477 -0.00091 0.00411

O4 moved by 0.00096 0.00774 -0.01281
O1 0.00290 -0.00191 -0.00174
O2 -0.00511 0.00092 -0.00151
O3 0.00260 0.00068 -0.00061
O4 -0.03918 -0.17121 0.24030
O5 0.00127 0.00371 -0.00091
O6 0.00463 0.00080 -0.00059
O7 -0.00636 0.00593 -0.00171
O8 0.00516 0.00068 -0.00533
O9 -0.00101 0.02900 -0.01893
O10 -0.00209 0.01391 -0.02203
O11 -0.01183 -0.00263 0.00041
O12 0.00567 -0.00516 -0.00094
Ga1 0.01009 0.00664 0.00582
Ga2 0.02420 0.01095 -0.01162
Ir1 0.01652 0.03889 -0.07820
Ir2 -0.00482 0.00029 0.00202
Ir3 0.00044 0.06817 -0.09552
Pb1 0.00176 -0.00419 0.00017
Pb2 -0.00380 0.00335 -0.00093
Pb3 -0.00105 0.00116 -0.00814

O5 moved by 0.01500 -0.00004 -0.00001
O1 0.00645 0.00214 -0.00335
O2 0.00381 0.00031 0.00001
O3 -0.00101 -0.00018 -0.00136
O4 -0.00395 0.00333 0.00043
O5 -0.15335 0.00248 -0.04468
O6 -0.00018 -0.00993 -0.00575
O7 0.00603 0.01448 -0.00108
O8 0.00402 0.00143 0.00266
O9 -0.00237 0.00058 -0.00276
O10 0.00733 -0.00343 -0.00078
O11 0.00594 -0.00877 0.00605
O12 0.00324 -0.00202 0.00095
Ga1 0.03103 -0.01494 0.02148
Ga2 0.00115 -0.00113 0.00085
Ir1 -0.00352 -0.00312 0.00494
Ir2 -0.00692 0.00414 0.00215
Ir3 0.00362 -0.00415 -0.00307
Pb1 -0.00043 0.00193 -0.00249
Pb2 0.00880 0.00157 0.00188
Pb3 0.09032 0.01529 0.02395

O5 moved by -0.01500 0.00004 0.00001
O1 -0.00057 -0.00763 0.00186
O2 -0.00313 0.00168 -0.00310
O3 0.00414 -0.00044 -0.00154
O4 0.00047 -0.00243 -0.00097
O5 0.14641 0.00294 0.04004
O6 -0.00160 0.01124 0.00409
O7 -0.00788 -0.01644 0.00056
O8 -0.00478 -0.00025 -0.00013
O9 0.00076 -0.00363 0.00516
O10 -0.00263 0.00618 -0.00069
O11 -0.03148 -0.00846 -0.01376
O12 -0.00055 -0.00013 0.00148
Ga1 -0.00912 0.02878 -0.01067
Ga2 0.00501 0.00551 -0.00078
Ir1 -0.00279 0.00380 -0.00483
Ir2 0.00446 -0.00532 -0.00464
Ir3 -0.00366 0.00209 0.00810
Pb1 0.00340 -0.00481 0.00700
Pb2 -0.00813 0.00116 -0.00169
Pb3 -0.08832 -0.01384 -0.02548

O5 moved by -0.00388 0.01449 0.00000
O1 0.00265 0.00567 -0.00158
O2 0.00609 -0.00280 0.00239
O3 0.00413 0.00029 -0.01083
O4 0.00275 -0.00072 -0.00030
O5 0.04042 -0.19906 0.04874
O6 -0.00609 0.03489 0.01416
O7 0.02240 0.02171 -0.00867
O8 0.00211 -0.00328 0.00097
O9 0.00422 0.00907 -0.00355
O10 -0.00478 0.00660 0.00342
O11 -0.02516 -0.01015 -0.01143
O12 -0.00279 -0.00537 0.00153
Ga1 -0.02055 0.09039 -0.04512
Ga2 0.00949 0.00533 -0.00224
Ir1 -0.01252 0.01417 -0.00173
Ir2 -0.00522 -0.00211 0.00215
Ir3 -0.00854 -0.00307 0.00020
Pb1 0.00369 0.00360 0.00132
Pb2 0.00794 0.02404 0.02006
Pb3 -0.02024 0.01081 -0.00949

O5 moved by 0.00388 -0.01449 0.00000
O1 0.00334 -0.01127 0.00023
O2 -0.00566 0.00484 -0.00550
O3 -0.00099 -0.00079 0.00767
O4 -0.00631 0.00160 -0.00024
O5 -0.03573 0.20109 -0.04292
O6 0.00400 -0.03264 -0.01539
O7 -0.02354 -0.02340 0.00802
O8 -0.00294 0.00446 0.00151
O9 -0.00633 -0.01262 0.00598
O10 0.00975 -0.00393 -0.00505
O11 -0.00016 -0.00738 0.00396
O12 0.00538 0.00305 0.00088
Ga1 0.03891 -0.06987 0.04993
Ga2 -0.00327 -0.00087 0.00234
Ir1 0.00649 -0.01355 0.00195
Ir2 0.00281 0.00104 -0.00464
Ir3 0.00847 0.00097 0.00493
Pb1 -0.00047 -0.00646 0.00294
Pb2 -0.00776 -0.02363 -0.02193
Pb3 0.01402 -0.01063 0.00536

O5 moved by -0.00096 -0.00774 0.01281
O1 -0.00821 -0.00040 0.00642
O2 0.00361 0.00008 -0.00191
O3 -0.00089 -0.00973 0.02079
O4 -0.00142 0.00111 -0.00019
O5 -0.02333 0.13756 -0.11918
O6 0.00007 -0.01054 -0.00913
O7 -0.02339 -0.02900 0.00076
O8 -0.00681 -0.00277 0.00179
O9 -0.00634 -0.00786 0.00983
O10 0.00377 0.00231 -0.00384
O11 0.00017 -0.00759 0.00137
O12 0.00748 0.00366 0.00076
Ga1 0.03425 -0.06268 0.06491
Ga2 -0.00137 -0.00023 -0.00559
Ir1 0.00129 -0.00235 -0.00025
Ir2 0.00773 0.00701 -0.00234
Ir3 0.00136 -0.00213 0.00781
Pb1 -0.00088 -0.00588 0.00346
Pb2 0.00242 -0.00531 0.00803
Pb3 0.01049 -0.00527 0.01651

O5 moved by 0.00096 0.00774 -0.01281
O1 0.01411 -0.00520 -0.00782
O2 -0.00302 0.00185 -0.00123
O3 0.00420 0.00951 -0.02459
O4 -0.00207 -0.00028 -0.00037
O5 0.02915 -0.13826 0.12019
O6 -0.00206 0.01179 0.00756
O7 0.02213 0.02739 -0.00117
O8 0.00586 0.00385 0.00088
O9 0.00438 0.00448 -0.00733
O10 0.00069 0.00070 0.00237
O11 -0.02563 -0.00987 -0.00887
O12 -0.00477 -0.00579 0.00178
Ga1 -0.01645 0.08407 -0.05855
Ga2 0.00755 0.00482 0.00574
Ir1 -0.00744 0.00310 0.00045
Ir2 -0.01020 -0.00812 -0.00010
Ir3 -0.00134 -0.00011 -0.00278
Pb1 0.00362 0.00242 0.00222
Pb2 -0.00195 0.00816 -0.00782
Pb3 -0.01676 0.00550 -0.02057

O6 moved by 0.01500 -0.00004 -0.00001
O1 0.00163 -0.00517 0.01578
O2 -0.01060 0.00930 -0.01760
O3 -0.00078 -0.00240 -0.00190
O4 0.00239 0.00236 -0.00521
O5 0.00112 -0.00113 -0.00302
O6 -0.25830 -0.01652 0.08813
O7 0.02905 -0.00403 -0.01623
O8 -0.00119 -0.00015 -0.00044
O9 0.05618 -0.02001 0.00376
O10 0.00261 0.00032 0.00296
O11 -0.01181 -0.00540 -0.00205
O12 -0.00145 -0.00650 -0.00523
Ga1 0.02758 -0.00139 -0.01376
Ga2 0.04850 -0.00160 -0.04877
Ir1 0.00684 -0.00108 0.00419
Ir2 0.00087 0.00234 0.00266
Ir3 0.11410 0.04727 -0.00195
Pb1 0.00607 -0.00126 0.00174
Pb2 -0.00375 0.00641 0.00014
Pb3 -0.00904 -0.00137 -0.00319

O6 moved by -0.01500 0.00004 0.00001
O1 0.00463 -0.00057 -0.01667
O2 0.01122 -0.00710 0.01410
O3 0.00381 0.00181 -0.00125
O4 -0.00618 -0.00152 0.00486
O5 -0.00034 0.00914 0.00050
O6 0.24872 0.01001 -0.09429
O7 -0.02978 0.00152 0.01484
O8 0.00034 0.00122 0.00286
O9 -0.05795 0.01758 -0.00132
O10 0.00194 0.00243 -0.00418
O11 -0.01341 -0.01192 -0.00533
O12 0.00382 0.00410 0.00735
Ga1 -0.00591 0.01429 0.02452
Ga2 -0.04459 0.00721 0.05402
Ir1 -0.01278 0.00178 -0.00407
Ir2 -0.00320 -0.00338 -0.00490
Ir3 -0.10499 -0.04331 0.00748
Pb1 -0.00286 -0.00156 0.00260
Pb2 0.00393 -0.00353 -0.00043
Pb3 0.00358 0.00180 -0.00068

O6 moved by -0.00388 0.01449 0.00000
O1 0.00570 -0.00910 0.00020
O2 0.00400 -0.00326 -0.01109
O3 -0.00152 0.00110 0.00345
O4 -0.00342 -0.00189 -0.00031
O5 -0.00967 0.03572 0.00450
O6 0.05172 -0.12130 -0.09407
O7 -0.02538 -0.00236 0.01257
O8 -0.00136 0.00086 0.00118
O9 -0.02745 0.01435 0.00070
O10 0.00781 0.00673 -0.00330
O11 -0.01251 -0.00626 -0.00207
O12 0.00393 -0.00220 -0.00164
Ga1 0.00866 0.03298 0.02315
Ga2 -0.02316 0.02624 0.04390
Ir1 -0.00094 0.00131 0.00125
Ir2 -0.00241 -0.00501 -0.00811
Ir3 0.02204 0.06279 0.01589
Pb1 -0.00033 -0.01293 0.00337
Pb2 0.00210 -0.01346 0.01027
Pb3 0.00217 -0.00433 0.00016

O6 moved by 0.00388 -0.01449 0.00000
O1 0.00023 0.00348 -0.00136
O2 -0.00341 0.00548 0.00774
O3 0.00460 -0.00157 -0.00647
O4 -0.00001 0.00277 -0.00019
O5 0.01096 -0.02898 -0.00716
O6 -0.05313 0.12477 0.09445
O7 0.02397 0.00033 -0.01320
O8 0.00056 0.00028 0.00133
O9 0.02469 -0.01723 0.00164
O10 -0.00308 -0.00357 0.00151
O11 -0.01277 -0.01118 -0.00544
O12 -0.00117 0.00004 0.00413
Ga1 0.01319 -0.02147 -0.01516
Ga2 0.02875 -0.02235 -0.04241
Ir1 -0.00519 -0.00068 -0.00106
Ir2 -0.00002 0.00392 0.00561
Ir3 -0.02220 -0.06509 -0.01056
Pb1 0.00353 0.01007 0.00082
Pb2 -0.00162 0.01630 -0.01014
Pb3 -0.00788 0.00465 -0.00411

O6 moved by -0.00096 -0.00774 0.01281
O1 0.02109 -0.00482 0.03319
O2 -0.00287 -0.01907 0.04660
O3 0.00279 0.00324 -0.00074
O4 -0.00167 0.00229 0.00130
O5 0.00167 -0.00041 -0.00543
O6 0.10129 0.00632 -0.18391
O7 -0.02252 0.00153 0.00539
O8 0.00100 0.00142 0.00273
O9 -0.00520 0.00211 -0.01911
O10 -0.00220 -0.00645 0.00314
O11 -0.01276 -0.00875 -0.00357
O12 0.00742 0.00209 0.00146
Ga1 0.00451 0.01630 0.03395
Ga2 -0.04356 0.01438 0.06643
Ir1 -0.01274 -0.00265 -0.00613
Ir2 -0.01315 -0.00750 -0.00328
Ir3 -0.02217 -0.02518 0.04107
Pb1 0.00320 0.00744 -0.00130
Pb2 -0.00068 0.01640 -0.01207
Pb3 -0.00346 0.00131 0.00030

O6 moved by 0.00096 0.00774 -0.01281
O1 -0.01582 -0.00102 -0.03528
O2 0.00344 0.02059 -0.04840
O3 0.00028 -0.00375 -0.00232
O4 -0.00189 -0.00144 -0.00176
O5 -0.00073 0.00823 0.00297
O6 -0.10017 -0.00553 0.17904
O7 0.02116 -0.00386 -0.00582
O8 -0.00180 -0.00025 -0.00023
O9 0.00360 -0.00537 0.02157
O10 0.00707 0.00986 -0.00480
O11 -0.01247 -0.00867 -0.00387
O12 -0.00487 -0.00437 0.00103
Ga1 0.01739 -0.00430 -0.02347
Ga2 0.04639 -0.00785 -0.06322
Ir1 0.00642 0.00329 0.00629
Ir2 0.01093 0.00650 0.00071
Ir3 0.02193 0.02291 -0.03578
Pb1 -0.00004 -0.01027 0.00564
Pb2 0.00129 -0.01372 0.01194
Pb3 -0.00212 -0.00096 -0.00423

O7 moved by 0.01500 -0.00004 -0.00001
O1 0.01066 -0.00648 -0.00168
O2 -0.00032 0.00571 -0.00278
O3 -0.00107 0.01247 0.02315
O4 -0.00146 -0.00230 0.00446
O5 0.00752 0.02939 -0.01187
O6 0.02774 -0.01677 -0.03430
O7 -0.15896 0.01904 0.09921
O8 -0.00152 0.00026 0.00580
O9 0.00305 -0.00127 0.00868
O10 0.00107 0.00163 -0.00491
O11 -0.01066 -0.01139 -0.00706
O12 -0.02105 -0.02086 -0.01573
Ga1 0.01762 0.00365 0.00788
Ga2 -0.00271 -0.00084 0.00030
Ir1 0.00072 0.00144 -0.00036
Ir2 0.07352 -0.00608 -0.05661
Ir3 0.05101 -0.00390 -0.01374
Pb1 -0.00487 0.00318 -0.00281
Pb2 -0.00091 -0.00186 -0.00109
Pb3 0.01060 -0.00503 0.00347

O7 moved by -0.01500 0.00004 0.00001
O1 -0.00488 0.00072 0.00009
O2 0.00077 -0.00360 -0.00031
O3 0.00426 -0.01290 -0.02617
O4 -0.00217 0.00299 -0.00494
O5 -0.00644 -0.02180 0.00927
O6 -0.03097 0.01861 0.03388
O7 0.16289 -0.01797 -0.09682
O8 0.00067 0.00089 -0.00317
O9 -0.00469 -0.00170 -0.00621
O10 0.00352 0.00146 0.00333
O11 -0.01437 -0.00649 -0.00049
O12 0.02334 0.01844 0.01788
Ga1 -0.00059 0.00777 0.00243
Ga2 0.00896 0.00518 -0.00033
Ir1 -0.00667 -0.00080 0.00046
Ir2 -0.07530 0.00438 0.05174
Ir3 -0.05151 0.00110 0.01860
Pb1 0.00801 -0.00588 0.00702
Pb2 0.00130 0.00455 0.00105
Pb3 -0.01616 0.00504 -0.00730

O7 moved by -0.00388 0.01449 0.00000
O1 0.00366 -0.00165 -0.00252
O2 -0.00025 0.00186 0.00017
O3 0.00040 0.00019 0.01087
O4 -0.00226 0.00470 -0.00758
O5 0.01359 0.02371 -0.01310
O6 -0.01131 0.00307 0.00959
O7 0.05839 -0.22317 -0.11251
O8 0.00426 -0.00158 -0.01180
O9 -0.00122 0.00078 0.00159
O10 -0.00037 0.00720 0.00902
O11 -0.01724 -0.00391 0.00109
O12 -0.00676 -0.00738 0.03063
Ga1 0.00931 0.01951 0.00288
Ga2 0.00628 0.00100 -0.00131
Ir1 -0.00420 -0.00262 0.00334
Ir2 -0.01924 0.06247 0.02372
Ir3 -0.02553 0.10516 0.05709
Pb1 0.00284 0.00009 0.01135
Pb2 0.00055 -0.00464 -0.00404
Pb3 -0.01093 0.01523 -0.00846

O7 moved by 0.00388 -0.01449 0.00000
O1 0.00246 -0.00398 0.00115
O2 0.00080 0.00024 -0.00325
O3 0.00255 -0.00048 -0.01396
O4 -0.00132 -0.00362 0.00652
O5 -0.01277 -0.01616 0.01082
O6 0.00923 -0.00196 -0.01125
O7 -0.05930 0.21830 0.10401
O8 -0.00498 0.00251 0.01385
O9 -0.00044 -0.00381 0.00092
O10 0.00456 -0.00386 -0.01006
O11 -0.00739 -0.01354 -0.00879
O12 0.00920 0.00538 -0.02768
Ga1 0.01177 -0.00664 0.00808
Ga2 -0.00006 0.00342 0.00148
Ir1 -0.00188 0.00317 -0.00326
Ir2 0.01675 -0.06406 -0.02552
Ir3 0.02436 -0.10229 -0.04578
Pb1 0.00031 -0.00281 -0.00708
Pb2 -0.00015 0.00738 0.00389
Pb3 0.00627 -0.01718 0.00594

O7 moved by -0.00096 -0.00774 0.01281
O1 0.00783 -0.00234 0.00001
O2 0.00077 -0.00009 -0.00149
O3 0.00384 0.00719 0.01118
O4 -0.00236 0.00432 0.00733
O5 -0.00872 -0.01970 0.00352
O6 -0.01475 0.01073 0.00971
O7 0.08113 0.04220 -0.24094
O8 -0.00456 0.00522 0.01063
O9 -0.00417 -0.00144 0.00084
O10 0.00784 -0.00923 -0.00804
O11 -0.00916 -0.01647 -0.00116
O12 -0.00510 0.02747 0.01199
Ga1 0.00846 -0.00146 0.01387
Ga2 0.00327 0.00066 -0.00339
Ir1 -0.00482 0.00351 -0.00115
Ir2 -0.04948 -0.01845 0.11032
Ir3 -0.01252 -0.02233 0.06474
Pb1 -0.00010 -0.00154 -0.00250
Pb2 -0.00151 0.00516 0.00292
Pb3 0.00413 -0.01342 0.01161

O7 moved by 0.00096 0.00774 -0.01281
O1 -0.00186 -0.00348 -0.00134
O2 -0.00021 0.00221 -0.00159
O3 -0.00085 -0.00781 -0.01428
O4 -0.00095 -0.00319 -0.00739
O5 0.00964 0.02713 -0.00622
O6 0.01259 -0.00942 -0.01164
O7 -0.08754 -0.03968 0.24602
O8 0.00392 -0.00416 -0.00887
O9 0.00262 -0.00152 0.00167
O10 -0.00361 0.01228 0.00688
O11 -0.01627 -0.00037 -0.00631
O12 0.00779 -0.02992 -0.01011
Ga1 0.01279 0.01436 -0.00279
Ga2 0.00275 0.00370 0.00352
Ir1 -0.00125 -0.00288 0.00146
Ir2 0.05145 0.01521 -0.11928
Ir3 0.01273 0.01949 -0.05943
Pb1 0.00322 -0.00115 0.00664
Pb2 0.00190 -0.00234 -0.00297
Pb3 -0.00887 0.01156 -0.01396

O8 moved by 0.01500 -0.00004 -0.00001
O1 0.00479 -0.00571 0.00630
O2 0.01015 -0.00894 -0.00018
O3 0.00734 0.00981 0.00009
O4 -0.00029 0.00565 -0.00382
O5 0.00489 0.00765 -0.00607
O6 -0.00174 -0.00055 0.00004
O7 -0.00201 0.00349 -0.00261
O8 -0.17745 0.04676 -0.04511
O9 0.00077 0.00000 0.00002
O10 0.00129 -0.00292 -0.00056
O11 -0.03305 -0.02466 -0.00971
O12 0.01194 -0.00253 -0.00768
Ga1 0.00956 0.00717 0.00981
Ga2 0.00040 0.00298 -0.00803
Ir1 0.04968 -0.01041 0.00985
Ir2 0.05476 -0.02826 0.03151
Ir3 -0.00179 -0.00830 -0.00172
Pb1 0.06180 0.00876 0.02000
Pb2 0.00166 0.00221 0.00801
Pb3 -0.00271 -0.00220 -0.00013

O8 moved by -0.01500 0.00004 0.00001
O1 0.00128 -0.00029 -0.00761
O2 -0.01002 0.01158 -0.00294
O3 -0.00404 -0.01028 -0.00320
O4 -0.00344 -0.00478 0.00306
O5 -0.00392 0.00003 0.00348
O6 -0.00021 0.00185 -0.00167
O7 0.00016 -0.00553 0.00209
O8 0.18137 -0.04244 0.05033
O9 -0.00253 -0.00299 0.00244
O10 0.00330 0.00575 -0.00069
O11 0.00796 0.00732 0.00259
O12 -0.00908 0.00009 0.00989
Ga1 0.01212 0.00597 0.00138
Ga2 0.00584 0.00139 0.00813
Ir1 -0.05635 0.01103 -0.01036
Ir2 -0.05712 0.02540 -0.03351
Ir3 0.00186 0.00603 0.00674
Pb1 -0.06313 -0.01310 -0.01804
Pb2 -0.00121 0.00054 -0.00807
Pb3 -0.00284 0.00242 -0.00404

O8 moved by -0.00388 0.01449 0.00000
O1 0.00257 -0.00332 -0.00084
O2 -0.00591 0.01437 0.00493
O3 -0.00553 0.00575 -0.00650
O4 -0.00025 0.00776 0.00559
O5 0.00025 -0.00088 -0.00596
O6 -0.00147 0.00104 -0.00006
O7 -0.00086 -0.00444 0.00426
O8 0.08648 -0.33214 -0.01861
O9 -0.00004 -0.00216 -0.00059
O10 0.00470 0.00235 -0.00812
O11 -0.01673 0.01790 -0.00182
O12 -0.01135 0.01384 0.00811
Ga1 0.01065 0.00985 0.00554
Ga2 0.00384 0.00275 0.00058
Ir1 -0.03995 0.13983 0.03418
Ir2 -0.02404 0.11311 -0.02855
Ir3 -0.00188 0.00202 0.00348
Pb1 -0.00018 0.00357 0.00441
Pb2 0.00468 -0.00095 0.00236
Pb3 -0.00501 0.00977 -0.00238

O8 moved by 0.00388 -0.01449 0.00000
O1 0.00342 -0.00204 -0.00041
O2 0.00587 -0.01170 -0.00783
O3 0.00871 -0.00669 0.00370
O4 -0.00296 -0.00654 -0.00615
O5 0.00094 0.00839 0.00334
O6 -0.00055 0.00019 -0.00155
O7 -0.00081 0.00215 -0.00496
O8 -0.09077 0.33244 0.01127
O9 -0.00172 -0.00087 0.00282
O10 -0.00022 0.00077 0.00643
O11 -0.00762 -0.03517 -0.00453
O12 0.01469 -0.01635 -0.00623
Ga1 0.01103 0.00334 0.00572
Ga2 0.00233 0.00173 -0.00053
Ir1 0.03226 -0.12747 -0.02890
Ir2 0.02500 -0.12522 0.03035
Ir3 0.00214 -0.00428 0.00173
Pb1 0.00312 -0.00684 -0.00023
Pb2 -0.00407 0.00356 -0.00217
Pb3 -0.00080 -0.00939 -0.00188

O8 moved by -0.00096 -0.00774 0.01281
O1 0.00018 -0.00042 -0.00157
O2 0.00477 -0.00540 -0.00575
O3 0.00615 -0.00741 -0.00127
O4 -0.00263 -0.01086 -0.00030
O5 0.00101 0.00559 0.00261
O6 -0.00198 0.00022 -0.00030
O7 0.00323 -0.01076 0.00167
O8 -0.05452 0.14823 -0.11341
O9 -0.00182 -0.00225 0.00066
O10 -0.00089 0.00715 0.00361
O11 -0.00903 -0.02152 -0.01752
O12 0.00406 0.00802 -0.00058
Ga1 0.01161 0.00921 0.00369
Ga2 0.00279 0.00305 -0.00109
Ir1 0.00923 -0.03380 0.04954
Ir2 0.01505 -0.07947 0.07896
Ir3 -0.00006 -0.00256 -0.00266
Pb1 0.01093 -0.00467 0.01139
Pb2 0.00363 0.00057 0.00171
Pb3 -0.00170 -0.00292 -0.00939

O8 moved by 0.00096 0.00774 -0.01281
O1 0.00582 -0.00522 0.00017
O2 -0.00436 0.00739 0.00272
O3 -0.00301 0.00665 -0.00183
O4 -0.00055 0.01250 -0.00036
O5 0.00004 0.00201 -0.00547
O6 0.00003 0.00108 -0.00136
O7 -0.00484 0.00818 -0.00194
O8 0.04955 -0.14081 0.11485
O9 0.00006 -0.00078 0.00169
O10 0.00524 -0.00399 -0.00500
O11 -0.01612 0.00393 0.00987
O12 -0.00132 -0.00976 0.00322
Ga1 0.01028 0.00391 0.00760
Ga2 0.00327 0.00132 0.00116
Ir1 -0.01498 0.03419 -0.05017
Ir2 -0.01469 0.07169 -0.07904
Ir3 0.00016 0.00026 0.00765
Pb1 -0.00755 0.00174 -0.00708
Pb2 -0.00319 0.00227 -0.00172
Pb3 -0.00387 0.00344 0.00503

O9 moved by 0.01500 -0.00004 -0.00001
O1 -0.00294 -0.00628 0.00137
O2 0.00350 0.00461 -0.00124
O3 -0.00036 0.00330 0.01687
O4 -0.00290 0.00150 0.00054
O5 -0.00104 0.00887 -0.00463
O6 0.05611 -0.01164 -0.00891
O7 0.00306 -0.00037 -0.00348
O8 0.00122 0.00187 0.00108
O9 -0.24925 -0.01915 0.01131
O10 0.00143 0.00328 -0.00385
O11 -0.01337 -0.01018 -0.00389
O12 0.02063 0.00785 0.00824
Ga1 0.01775 0.00410 0.00541
Ga2 0.01548 -0.00304 0.01304
Ir1 -0.00201 -0.00148 0.00090
Ir2 -0.00075 0.00111 -0.00326
Ir3 0.15120 0.01900 -0.01917
Pb1 0.00880 -0.00701 -0.00800
Pb2 -0.00001 0.00502 0.00021
Pb3 -0.00657 -0.00136 -0.00254

O9 moved by -0.01500 0.00004 0.00001
O1 0.00906 0.00067 -0.00269
O2 -0.00321 -0.00273 -0.00185
O3 0.00337 -0.00386 -0.01998
O4 -0.00038 -0.00036 -0.00137
O5 0.00207 -0.00116 0.00207
O6 -0.05804 0.01183 0.00703
O7 -0.00465 -0.00162 0.00314
O8 -0.00207 -0.00076 0.00145
O9 0.26197 0.02337 -0.00955
O10 0.00335 -0.00034 0.00231
O11 -0.01187 -0.00712 -0.00358
O12 -0.01903 -0.01008 -0.00554
Ga1 0.00377 0.00890 0.00564
Ga2 -0.00874 0.00635 -0.01156
Ir1 -0.00399 0.00209 -0.00048
Ir2 -0.00192 -0.00232 0.00067
Ir3 -0.16559 -0.02626 0.02411
Pb1 -0.00553 0.00406 0.01225
Pb2 0.00057 -0.00216 -0.00066
Pb3 0.00087 0.00149 -0.00138

O9 moved by -0.00388 0.01449 0.00000
O1 0.00006 -0.00450 0.00089
O2 0.00378 0.00782 -0.00204
O3 0.00043 -0.00281 -0.01029
O4 0.02349 0.02143 -0.01930
O5 0.00309 0.01408 -0.00033
O6 -0.03328 0.01447 0.01061
O7 -0.00174 0.00105 0.00201
O8 0.00059 -0.00004 0.00039
O9 0.04277 -0.16091 0.03698
O10 -0.00090 -0.00152 0.00037
O11 -0.01035 -0.00715 -0.00302
O12 -0.00659 0.01024 0.01105
Ga1 0.01085 0.00100 0.00352
Ga2 -0.01656 0.03857 -0.02559
Ir1 -0.00642 -0.00175 -0.00065
Ir2 -0.00569 -0.00375 -0.00009
Ir3 0.00392 0.04997 -0.00728
Pb1 -0.00637 0.01977 0.01349
Pb2 0.00097 0.00886 -0.00802
Pb3 -0.00205 -0.00484 -0.00267

O9 moved by 0.00388 -0.01449 0.00000
O1 0.00583 -0.00122 -0.00228
O2 -0.00329 -0.00567 -0.00108
O3 0.00264 0.00221 0.00695
O4 -0.02754 -0.02102 0.01944
O5 -0.00185 -0.00611 -0.00219
O6 0.03246 -0.01346 -0.01248
O7 -0.00017 -0.00333 -0.00267
O8 -0.00143 0.00115 0.00206
O9 -0.04774 0.15945 -0.04059
O10 0.00532 0.00442 -0.00176
O11 -0.01484 -0.01022 -0.00439
O12 0.00901 -0.01247 -0.00836
Ga1 0.01086 0.01200 0.00761
Ga2 0.02483 -0.03716 0.02949
Ir1 0.00022 0.00231 0.00073
Ir2 0.00322 0.00271 -0.00239
Ir3 -0.00306 -0.05157 0.01282
Pb1 0.00952 -0.02087 -0.00779
Pb2 -0.00037 -0.00630 0.00818
Pb3 -0.00363 0.00514 -0.00128

O9 moved by -0.00096 -0.00774 0.01281
O1 0.00461 0.00115 -0.00269
O2 0.00002 0.00016 0.00791
O3 0.01223 0.00785 0.03038
O4 -0.03272 -0.03063 0.01749
O5 -0.00380 -0.00757 0.00410
O6 0.00721 -0.00417 -0.02550
O7 0.00519 -0.00033 0.00043
O8 -0.00225 -0.00112 0.00009
O9 0.03335 0.12736 -0.18657
O10 0.00513 0.00361 0.00189
O11 -0.01442 -0.00876 -0.00319
O12 -0.01008 -0.00188 -0.00339
Ga1 0.01211 0.01149 0.00256
Ga2 0.02463 -0.03071 0.03949
Ir1 -0.01334 -0.00202 0.00108
Ir2 -0.00564 -0.00449 -0.00037
Ir3 -0.02544 -0.03605 0.06533
Pb1 0.00162 -0.00884 0.01049
Pb2 0.00336 -0.01842 0.03945
Pb3 -0.00175 0.00337 0.00103

O9 moved by 0.00096 0.00774 -0.01281
O1 0.00118 -0.00692 0.00141
O2 0.00022 0.00196 -0.01123
O3 -0.00865 -0.00816 -0.03294
O4 0.02817 0.03018 -0.01731
O5 0.00498 0.01550 -0.00672
O6 -0.00918 0.00570 0.02380
O7 -0.00682 -0.00174 -0.00095
O8 0.00158 0.00234 0.00247
O9 -0.03929 -0.12598 0.18876
O10 -0.00056 -0.00071 -0.00333
O11 -0.01077 -0.00868 -0.00425
O12 0.01263 -0.00017 0.00588
Ga1 0.00957 0.00143 0.00853
Ga2 -0.01534 0.03064 -0.03545
Ir1 0.00739 0.00272 -0.00132
Ir2 0.00332 0.00346 -0.00214
Ir3 0.02535 0.03345 -0.06069
Pb1 0.00159 0.00588 -0.00647
Pb2 -0.00142 0.02223 -0.04307
Pb3 -0.00398 -0.00311 -0.00496

O10 moved by 0.01500 -0.00004 -0.00001
O1 0.00712 -0.00185 0.00183
O2 -0.00206 -0.00368 0.01354
O3 0.00143 -0.00097 -0.00261
O4 -0.02416 -0.00219 0.00110
O5 0.00534 -0.00218 -0.00273
O6 -0.00055 0.00637 -0.00270
O7 -0.00209 -0.00403 0.00462
O8 -0.00141 0.00281 -0.00106
O9 -0.00193 -0.00512 0.00251
O10 -0.18871 0.01949 0.00466
O11 -0.00850 -0.01067 -0.00360
O12 -0.00028 0.00579 -0.00276
Ga1 0.01110 0.00575 0.00065
Ga2 -0.00375 0.00513 0.00153
Ir1 0.08345 0.00262 -0.02741
Ir2 -0.00412 0.00163 -0.00121
Ir3 0.08498 -0.02026 0.00162
Pb1 -0.00039 -0.00186 0.00262
Pb2 0.04168 -0.00064 0.00816
Pb3 0.00282 0.00388 0.00123

O10 moved by -0.01500 0.00004 0.00001
O1 -0.00138 -0.00415 -0.00336
O2 0.00237 0.00578 -0.01711
O3 0.00168 0.00045 -0.00052
O4 0.02002 0.00304 -0.00160
O5 -0.00461 0.01023 0.00043
O6 -0.00124 -0.00506 0.00115
O7 0.00037 0.00178 -0.00516
O8 0.00057 -0.00176 0.00355
O9 0.00001 0.00183 0.00021
O10 0.19594 -0.01619 -0.00279
O11 -0.01683 -0.00663 -0.00390
O12 0.00283 -0.00789 0.00515
Ga1 0.01056 0.00721 0.01049
Ga2 0.01010 -0.00055 -0.00131
Ir1 -0.08710 -0.00133 0.02482
Ir2 0.00186 -0.00270 -0.00131
Ir3 -0.08425 0.01679 0.00442
Pb1 0.00357 -0.00104 0.00160
Pb2 -0.04581 0.00384 -0.00952
Pb3 -0.00866 -0.00365 -0.00524

O10 moved by -0.00388 0.01449 0.00000
O1 0.00838 0.00178 0.00242
O2 0.00054 0.00126 -0.01540
O3 0.00301 0.00110 -0.00054
O4 0.00293 -0.00145 -0.01582
O5 -0.00550 0.00951 0.00226
O6 -0.00213 0.00402 -0.00658
O7 -0.00041 0.00503 -0.01013
O8 -0.00429 -0.00035 0.00745
O9 0.00116 -0.00307 0.00199
O10 0.06796 -0.14679 0.08334
O11 -0.00935 -0.00351 -0.00944
O12 -0.00117 -0.00436 0.00631
Ga1 0.01006 0.00202 0.00985
Ga2 0.00606 0.00056 -0.00247
Ir1 -0.02967 0.05182 -0.01703
Ir2 -0.00102 -0.00576 -0.00271
Ir3 -0.03281 0.07628 -0.01753
Pb1 -0.00070 0.00088 -0.00461
Pb2 -0.01272 0.01565 -0.00329
Pb3 -0.00035 -0.00463 -0.00806

O10 moved by 0.00388 -0.01449 0.00000
O1 -0.00250 -0.00742 -0.00382
O2 -0.00013 0.00060 0.01228
O3 0.00013 -0.00164 -0.00264
O4 -0.00666 0.00239 0.01550
O5 0.00633 -0.00175 -0.00455
O6 0.00006 -0.00277 0.00511
O7 -0.00122 -0.00757 0.01000
O8 0.00355 0.00149 -0.00532
O9 -0.00282 0.00013 0.00047
O10 -0.06537 0.15260 -0.09029
O11 -0.01545 -0.01337 0.00183
O12 0.00404 0.00218 -0.00418
Ga1 0.01155 0.01092 0.00128
Ga2 0.00027 0.00395 0.00263
Ir1 0.02364 -0.05097 0.01787
Ir2 -0.00159 0.00476 0.00041
Ir3 0.03491 -0.08253 0.02710
Pb1 0.00386 -0.00369 0.00885
Pb2 0.01268 -0.01284 0.00324
Pb3 -0.00529 0.00553 0.00425

O10 moved by -0.00096 -0.00774 0.01281
O1 0.00270 -0.00468 -0.00304
O2 0.00372 -0.00545 0.02315
O3 0.00192 -0.00058 -0.00194
O4 -0.00481 -0.01226 0.02021
O5 0.00272 0.00568 -0.00361
O6 0.00263 -0.00374 0.00616
O7 -0.00439 0.00370 0.00111
O8 0.00191 -0.00569 -0.00139
O9 -0.00437 0.00035 0.00306
O10 0.00497 0.15788 -0.27103
O11 -0.01625 -0.00450 0.00295
O12 0.00760 -0.00310 0.01341
Ga1 0.00895 0.00563 0.00465
Ga2 0.00075 0.00402 0.00166
Ir1 -0.01536 -0.04179 0.09484
Ir2 -0.00146 0.00037 0.00228
Ir3 0.00500 -0.07865 0.08534
Pb1 0.00356 -0.00400 0.00316
Pb2 0.00385 -0.00757 0.01458
Pb3 -0.00366 -0.00564 0.00445

O10 moved by 0.00096 0.00774 -0.01281
O1 0.00325 -0.00099 0.00168
O2 -0.00365 0.00764 -0.02725
O3 0.00118 0.00008 -0.00125
O4 0.00256 0.01274 -0.02100
O5 -0.00153 0.00172 0.00110
O6 -0.00450 0.00482 -0.00769
O7 0.00256 -0.00574 -0.00129
O8 -0.00276 0.00709 0.00366
O9 0.00261 -0.00324 -0.00077
O10 -0.00795 -0.15042 0.27141
O11 -0.00856 -0.01270 -0.01032
O12 -0.00481 0.00111 -0.01037
Ga1 0.01262 0.00734 0.00635
Ga2 0.00551 0.00040 -0.00148
Ir1 0.01348 0.04527 -0.10342
Ir2 -0.00076 -0.00149 -0.00467
Ir3 -0.00259 0.06905 -0.07288
Pb1 -0.00044 0.00106 0.00115
Pb2 -0.00412 0.01011 -0.01465
Pb3 -0.00211 0.00613 -0.00831

O11 moved by 0.01500 -0.00004 -0.00001
O1 -0.00134 0.02636 -0.00636
O2 -0.00208 0.00356 -0.00119
O3 0.01127 0.00126 -0.00620
O4 -0.00270 -0.00386 -0.00384
O5 0.01940 -0.00423 0.01071
O6 -0.00017 0.00102 -0.00069
O7 0.00089 -0.00551 0.00144
O8 -0.02066 -0.00957 -0.00220
O9 -0.00162 0.00060 0.00027
O10 0.00652 0.00564 -0.00223
O11 -0.15952 0.03066 -0.03491
O12 0.00061 0.00183 -0.00234
Ga1 0.01219 -0.00227 -0.00012
Ga2 0.00323 0.00567 0.00157
Ir1 0.05001 -0.00265 0.01352
Ir2 0.08287 -0.03918 0.02961
Ir3 0.00065 -0.00039 0.00342
Pb1 0.00243 -0.00729 0.00362
Pb2 -0.00024 -0.00232 0.00108
Pb3 -0.00175 0.00064 -0.00516

O11 moved by -0.01500 0.00004 0.00001
O1 0.00705 -0.03215 0.00498
O2 0.00269 -0.00169 -0.00196
O3 -0.00770 -0.00156 0.00282
O4 -0.00086 0.00484 0.00319
O5 -0.01797 0.01162 -0.01270
O6 -0.00175 0.00034 -0.00088
O7 -0.00281 0.00372 -0.00162
O8 0.02031 0.01101 0.00488
O9 -0.00014 -0.00364 0.00209
O10 -0.00185 -0.00290 0.00103
O11 0.13296 -0.05238 0.02771
O12 0.00205 -0.00420 0.00483
Ga1 0.01161 0.01646 0.01210
Ga2 0.00293 -0.00118 -0.00142
Ir1 -0.05619 0.00314 -0.01358
Ir2 -0.08697 0.04104 -0.03376
Ir3 -0.00061 -0.00170 0.00145
Pb1 0.00072 0.00428 0.00052
Pb2 0.00067 0.00522 -0.00101
Pb3 -0.00414 -0.00028 0.00132

O11 moved by -0.00388 0.01449 0.00000
O1 0.00052 0.03371 -0.01653
O2 -0.00012 -0.00080 -0.00171
O3 0.00473 -0.00185 -0.00186
O4 0.00105 0.00163 -0.00599
O5 -0.00461 0.00456 -0.00405
O6 0.00194 0.00384 0.00136
O7 -0.00394 0.00438 -0.00743
O8 -0.01056 0.02572 -0.00033
O9 -0.00213 -0.00095 0.00194
O10 -0.00086 0.00469 0.00682
O11 0.06732 -0.32370 0.01612
O12 0.00342 -0.00204 0.00615
Ga1 0.00318 0.01575 0.00841
Ga2 0.00267 -0.00013 0.00008
Ir1 -0.01162 0.09891 0.01808
Ir2 -0.04252 0.13178 -0.02068
Ir3 -0.00062 -0.00333 -0.00103
Pb1 0.00036 0.00217 0.00566
Pb2 -0.00431 0.00052 -0.00555
Pb3 -0.00392 0.00513 0.00053

O11 moved by 0.00388 -0.01449 0.00000
O1 0.00596 -0.03830 0.01490
O2 0.00066 0.00306 -0.00130
O3 -0.00175 0.00111 -0.00112
O4 -0.00442 -0.00098 0.00563
O5 0.00536 0.00331 0.00118
O6 -0.00397 -0.00259 -0.00296
O7 0.00175 -0.00637 0.00686
O8 0.00957 -0.02440 0.00180
O9 0.00043 -0.00212 0.00040
O10 0.00518 -0.00191 -0.00833
O11 -0.08693 0.30477 -0.01517
O12 -0.00079 0.00028 -0.00360
Ga1 0.01965 -0.00175 0.00319
Ga2 0.00350 0.00458 -0.00021
Ir1 0.00478 -0.10770 -0.02143
Ir2 0.03453 -0.12384 0.01439
Ir3 0.00067 0.00103 0.00582
Pb1 0.00272 -0.00510 -0.00146
Pb2 0.00506 0.00180 0.00571
Pb3 -0.00194 -0.00485 -0.00429

O11 moved by -0.00096 -0.00774 0.01281
O1 0.00403 -0.02579 0.00183
O2 0.00097 0.00149 -0.00126
O3 -0.00578 -0.00030 -0.00061
O4 -0.00758 0.01494 0.00778
O5 0.00794 0.00060 0.00071
O6 -0.00129 0.00070 -0.00062
O7 -0.00245 0.00061 0.00761
O8 0.00386 -0.01094 -0.01171
O9 -0.00014 -0.00170 0.00184
O10 0.00299 -0.00635 -0.00070
O11 -0.04882 0.15463 -0.13307
O12 0.00605 -0.01257 -0.00120
Ga1 0.01075 0.00095 0.01460
Ga2 0.00558 0.00174 -0.00163
Ir1 0.00466 -0.04681 0.03855
Ir2 0.02423 -0.07138 0.06756
Ir3 -0.00105 -0.00035 0.00167
Pb1 0.00075 0.00076 -0.00387
Pb2 0.00281 0.00456 0.00329
Pb3 -0.00752 -0.00476 0.00924

O11 moved by 0.00096 0.00774 -0.01281
O1 0.00219 0.02071 -0.00302
O2 -0.00046 0.00060 -0.00186
O3 0.00894 -0.00025 -0.00240
O4 0.00423 -0.01418 -0.00851
O5 -0.00672 0.00714 -0.00337
O6 -0.00062 0.00055 -0.00104
O7 0.00085 -0.00274 -0.00851
O8 -0.00467 0.01215 0.01416
O9 -0.00155 -0.00136 0.00055
O10 0.00122 0.00880 -0.00055
O11 0.02818 -0.17795 0.12642
O12 -0.00359 0.01101 0.00323
Ga1 0.01103 0.01240 -0.00327
Ga2 0.00056 0.00261 0.00168
Ir1 -0.01098 0.04765 -0.03816
Ir2 -0.03072 0.07561 -0.07168
Ir3 0.00109 -0.00212 0.00336
Pb1 0.00221 -0.00358 0.00806
Pb2 -0.00232 -0.00187 -0.00332
Pb3 0.00113 0.00482 -0.01175

O12 moved by 0.01500 -0.00004 -0.00001
O1 0.01543 0.01057 0.00570
O2 0.00199 -0.00215 -0.00050
O3 0.00435 -0.00165 -0.01324
O4 -0.00289 0.00017 -0.00573
O5 0.00248 0.00006 0.00387
O6 -0.00364 0.00243 0.00725
O7 -0.02314 -0.01559 -0.01803
O8 0.01033 -0.00998 -0.00107
O9 0.01938 -0.00429 -0.01263
O10 0.00066 -0.00176 0.00474
O11 -0.01331 -0.00659 0.00318
O12 -0.13189 0.06077 0.10500
Ga1 0.00996 0.01245 0.00173
Ga2 0.00040 0.00472 -0.00240
Ir1 -0.00579 0.00231 -0.00628
Ir2 0.04771 -0.00562 -0.04372
Ir3 0.06975 -0.02920 -0.03295
Pb1 0.00352 -0.01100 0.00960
Pb2 -0.00256 -0.00781 0.00163
Pb3 -0.00273 0.00215 -0.00616

O12 moved by -0.01500 0.00004 0.00001
O1 -0.00944 -0.01603 -0.00740
O2 -0.00137 0.00422 -0.00247
O3 -0.00162 0.00110 0.01061
O4 -0.00064 0.00064 0.00483
O5 -0.00130 0.00747 -0.00625
O6 0.00157 -0.00146 -0.00908
O7 0.02123 0.01283 0.01775
O8 -0.01066 0.01144 0.00407
O9 -0.02017 0.00136 0.01442
O10 0.00382 0.00446 -0.00579
O11 -0.01189 -0.01057 -0.01048
O12 0.13387 -0.06349 -0.10270
Ga1 0.01177 0.00065 0.00933
Ga2 0.00589 0.00009 0.00236
Ir1 -0.00063 -0.00186 0.00625
Ir2 -0.05052 0.00525 0.04188
Ir3 -0.07049 0.02712 0.03730
Pb1 0.00075 0.00815 -0.00535
Pb2 0.00288 0.01043 -0.00141
Pb3 -0.00304 -0.00182 0.00216

O12 moved by -0.00388 0.01449 0.00000
O1 0.00291 -0.00606 -0.00495
O2 -0.00052 0.00055 -0.00051
O3 0.00333 0.00095 -0.00387
O4 -0.00379 0.00321 0.00689
O5 -0.00085 0.00036 -0.00001
O6 -0.00540 -0.00231 -0.00117
O7 -0.01408 -0.00887 0.02807
O8 -0.00463 0.01844 0.02113
O9 0.00281 0.01292 0.01263
O10 0.00915 0.00070 -0.00452
O11 -0.00949 -0.00931 -0.01868
O12 0.09371 -0.23193 -0.13488
Ga1 0.01312 0.01058 0.01302
Ga2 0.00619 0.00211 -0.00769
Ir1 -0.00862 -0.00545 0.00244
Ir2 -0.02316 0.06760 0.02222
Ir3 -0.06169 0.13973 0.06786
Pb1 0.00379 -0.00138 -0.00274
Pb2 0.00011 0.00021 0.00543
Pb3 -0.00290 0.00794 -0.00066

O12 moved by 0.00388 -0.01449 0.00000
O1 0.00342 0.00048 0.00371
O2 0.00108 0.00157 -0.00255
O3 -0.00032 -0.00148 0.00070
O4 0.00044 -0.00227 -0.00797
O5 0.00198 0.00735 -0.00255
O6 0.00349 0.00369 -0.00046
O7 0.01240 0.00670 -0.02933
O8 0.00321 -0.01663 -0.01794
O9 -0.00435 -0.01589 -0.01027
O10 -0.00485 0.00209 0.00382
O11 -0.01565 -0.00753 0.01152
O12 -0.09362 0.23593 0.14640
Ga1 0.00819 0.00232 -0.00208
Ga2 -0.00011 0.00225 0.00799
Ir1 0.00242 0.00583 -0.00223
Ir2 0.02014 -0.06827 -0.02443
Ir3 0.06512 -0.15045 -0.07216
Pb1 -0.00034 -0.00123 0.00720
Pb2 0.00020 0.00255 -0.00569
Pb3 -0.00285 -0.00702 -0.00369

O12 moved by -0.00096 -0.00774 0.01281
O1 -0.01324 -0.00910 0.00459
O2 0.00026 0.00188 -0.00217
O3 0.00441 0.00000 0.00286
O4 0.00481 -0.00820 -0.00540
O5 0.00069 0.00672 -0.00340
O6 -0.00348 -0.00219 -0.00495
O7 -0.00376 0.02820 0.01145
O8 -0.00780 -0.00265 -0.00877
O9 -0.00064 0.00153 -0.00014
O10 -0.00459 0.00602 0.01394
O11 -0.01719 -0.00480 0.00277
O12 0.06829 0.00907 -0.27123
Ga1 0.00969 0.00463 0.00858
Ga2 0.00020 -0.00144 -0.00082
Ir1 0.00111 0.00631 0.00201
Ir2 -0.01933 -0.01771 0.17080
Ir3 -0.01371 -0.02163 0.07559
Pb1 0.00033 0.00083 0.00235
Pb2 -0.00066 0.00554 -0.00137
Pb3 -0.00540 -0.00298 0.00331

O12 moved by 0.00096 0.00774 -0.01281
O1 0.01922 0.00335 -0.00585
O2 0.00031 0.00028 -0.00091
O3 -0.00126 -0.00040 -0.00590
O4 -0.00805 0.00919 0.00441
O5 0.00041 0.00103 0.00079
O6 0.00148 0.00338 0.00317
O7 0.00166 -0.02977 -0.01158
O8 0.00723 0.00314 0.01079
O9 -0.00065 -0.00453 0.00274
O10 0.00897 -0.00345 -0.01617
O11 -0.00808 -0.01194 -0.00996
O12 -0.06160 -0.01470 0.26357
Ga1 0.01165 0.00833 0.00270
Ga2 0.00586 0.00567 0.00079
Ir1 -0.00735 -0.00591 -0.00174
Ir2 0.01312 0.01896 -0.16095
Ir3 0.01339 0.01968 -0.07138
Pb1 0.00298 -0.00342 0.00179
Pb2 0.00107 -0.00270 0.00133
Pb3 -0.00037 0.00380 -0.00761

Ga1 moved by 0.01500 -0.00004 -0.00001
O1 0.02938 -0.03330 0.01709
O2 -0.00004 0.00411 -0.00248
O3 0.01091 -0.00473 -0.00727
O4 -0.00061 -0.00117 -0.00026
O5 0.02045 -0.02196 0.01478
O6 0.01580 0.00257 -0.00609
O7 0.01038 0.00094 -0.00094
O8 -0.00165 0.00005 0.00159
O9 0.00609 0.00037 0.00431
O10 0.00256 0.00078 -0.00326
O11 -0.01337 -0.01785 -0.00932
O12 0.00034 0.00116 0.00133
Ga1 -0.16451 0.07432 -0.02860
Ga2 0.00498 -0.00777 -0.01097
Ir1 -0.01109 0.02385 0.00589
Ir2 0.07876 -0.01580 -0.01451
Ir3 -0.01073 0.02282 0.03146
Pb1 -0.01129 0.00247 0.01062
Pb2 -0.00015 -0.01830 -0.00641
Pb3 0.03378 -0.01255 0.00304

Ga1 moved by -0.01500 0.00004 0.00001
O1 -0.02435 0.02998 -0.01999
O2 0.00055 -0.00213 -0.00060
O3 -0.00745 0.00392 0.00292
O4 -0.00294 0.00204 -0.00027
O5 -0.01968 0.02915 -0.01692
O6 -0.01777 -0.00155 0.00412
O7 -0.00785 -0.00136 0.00138
O8 0.00091 0.00114 0.00091
O9 -0.00792 -0.00342 -0.00196
O10 0.00202 0.00215 0.00181
O11 -0.01398 -0.00093 0.00117
O12 0.00217 -0.00342 0.00098
Ga1 0.18486 -0.06302 0.04250
Ga2 0.00134 0.01226 0.01110
Ir1 0.00496 -0.02335 -0.00573
Ir2 -0.08118 0.01518 0.01093
Ir3 0.01063 -0.02472 -0.02612
Pb1 0.01453 -0.00541 -0.00627
Pb2 0.00056 0.02114 0.00638
Pb3 -0.03941 0.01235 -0.00636

Ga1 moved by -0.00388 0.01449 0.00000
O1 -0.02257 0.05754 -0.02887
O2 0.00027 0.00147 -0.00675
O3 0.01087 0.01944 -0.00070
O4 -0.00179 0.00004 -0.00088
O5 -0.02406 0.08115 -0.04177
O6 -0.01294 0.02606 0.02824
O7 -0.00526 0.01113 -0.00149
O8 0.00053 0.00408 0.00626
O9 -0.00504 -0.00816 0.00214
O10 0.00146 -0.00302 -0.00390
O11 -0.02180 -0.00025 -0.00570
O12 0.00725 0.00395 0.00289
Ga1 0.12244 -0.24565 0.07209
Ga2 -0.00784 0.00945 0.01725
Ir1 -0.00260 0.00433 -0.00004
Ir2 -0.04612 -0.03100 -0.01189
Ir3 0.02628 0.01202 0.01378
Pb1 0.01614 0.00363 -0.03712
Pb2 -0.00798 0.05868 0.01279
Pb3 -0.02725 -0.00489 -0.01631

Ga1 moved by 0.00388 -0.01449 0.00000
O1 0.02450 -0.05854 0.02372
O2 0.00030 0.00056 0.00367
O3 -0.00762 -0.01997 -0.00256
O4 -0.00172 0.00083 0.00031
O5 0.02826 -0.08102 0.04545
O6 0.01069 -0.02326 -0.02705
O7 0.00340 -0.01337 0.00092
O8 -0.00132 -0.00301 -0.00376
O9 0.00325 0.00505 0.00013
O10 0.00304 0.00590 0.00243
O11 -0.00356 -0.01729 -0.00177
O12 -0.00465 -0.00617 -0.00051
Ga1 -0.09954 0.26068 -0.06595
Ga2 0.01406 -0.00488 -0.01708
Ir1 -0.00355 -0.00354 0.00017
Ir2 0.04339 0.02982 0.00958
Ir3 -0.02613 -0.01422 -0.00854
Pb1 -0.01290 -0.00659 0.04128
Pb2 0.00831 -0.05622 -0.01290
Pb3 0.02179 0.00526 0.01247

Ga1 moved by -0.00096 -0.00774 0.01281
O1 0.02497 -0.04551 0.03433
O2 0.00292 -0.00112 -0.00364
O3 -0.00459 -0.00386 0.01063
O4 -0.00271 -0.00281 -0.00255
O5 0.02598 -0.07684 0.06087
O6 -0.01439 -0.00002 0.02077
O7 0.00185 -0.00954 0.00815
O8 0.00294 -0.00035 -0.00267
O9 -0.00021 -0.00023 -0.00410
O10 -0.00156 0.00665 0.00192
O11 -0.01297 -0.01066 0.00751
O12 -0.00494 0.00152 0.00646
Ga1 -0.04431 0.18295 -0.20949
Ga2 -0.00154 0.01972 0.02303
Ir1 -0.00327 0.00155 0.00218
Ir2 0.00411 0.00678 0.00082
Ir3 0.01466 0.00261 -0.00291
Pb1 -0.00539 -0.03084 0.06064
Pb2 0.00329 -0.03851 -0.02178
Pb3 0.01516 -0.00152 0.00981

Ga1 moved by 0.00096 0.00774 -0.01281
O1 -0.02274 0.04388 -0.03793
O2 -0.00239 0.00316 0.00052
O3 0.00923 0.00269 -0.01615
O4 -0.00081 0.00367 0.00200
O5 -0.02126 0.07626 -0.05850
O6 0.01231 0.00209 -0.02188
O7 -0.00376 0.00737 -0.00859
O8 -0.00379 0.00146 0.00513
O9 -0.00160 -0.00286 0.00645
O10 0.00610 -0.00373 -0.00338
O11 -0.01217 -0.00679 -0.01491
O12 0.00750 -0.00376 -0.00407
Ga1 0.06457 -0.16583 0.22054
Ga2 0.00778 -0.01525 -0.02297
Ir1 -0.00284 -0.00071 -0.00193
Ir2 -0.00634 -0.00790 -0.00317
Ir3 -0.01474 -0.00493 0.00788
Pb1 0.00855 0.02816 -0.05697
Pb2 -0.00291 0.04123 0.02171
Pb3 -0.02070 0.00178 -0.01376

Ga2 moved by 0.01500 -0.00004 -0.00001
O1 0.01087 -0.00399 0.00490
O2 0.03770 -0.03360 0.02863
O3 0.01835 -0.00088 -0.00888
O4 0.06300 0.02130 -0.00528
O5 -0.00139 0.00988 -0.00287
O6 0.04647 -0.01452 -0.06108
O7 -0.00662 0.00066 0.00067
O8 -0.00310 0.00061 0.00079
O9 0.01116 -0.01921 0.01399
O10 -0.00458 0.00262 -0.00328
O11 -0.01246 -0.00906 -0.00100
O12 -0.00146 0.00150 -0.00074
Ga1 0.01271 -0.00435 -0.00645
Ga2 -0.24612 0.05455 0.00976
Ir1 0.02199 0.00497 -0.01721
Ir2 -0.00469 0.00430 0.00742
Ir3 0.07186 -0.01297 0.02913
Pb1 0.00003 -0.02007 -0.00557
Pb2 -0.01269 0.00363 0.00852
Pb3 -0.00102 0.01463 0.00859

Ga2 moved by -0.01500 0.00004 0.00001
O1 -0.00504 -0.00168 -0.00627
O2 -0.03673 0.03368 -0.03021
O3 -0.01540 -0.00033 0.00504
O4 -0.07537 -0.02398 0.00539
O5 0.00242 -0.00229 0.00047
O6 -0.04656 0.01453 0.05503
O7 0.00501 -0.00280 -0.00118
O8 0.00234 0.00050 0.00170
O9 -0.01299 0.01730 -0.01258
O10 0.00928 0.00033 0.00195
O11 -0.01274 -0.00830 -0.00643
O12 0.00402 -0.00356 0.00322
Ga1 0.00908 0.01742 0.01750
Ga2 0.25961 -0.04361 -0.00508
Ir1 -0.02836 -0.00461 0.01740
Ir2 0.00215 -0.00531 -0.00978
Ir3 -0.07243 0.01097 -0.02487
Pb1 0.00327 0.01705 0.00989
Pb2 0.01309 -0.00084 -0.00857
Pb3 -0.00466 -0.01446 -0.01262

Ga2 moved by -0.00388 0.01449 0.00000
O1 -0.00075 -0.01330 -0.00639
O2 -0.03382 0.07448 -0.05015
O3 -0.00320 0.05064 0.04679
O4 -0.00073 0.01050 0.00239
O5 -0.00216 0.00448 -0.00252
O6 -0.01691 0.02783 0.03998
O7 -0.00222 -0.00351 -0.00361
O8 0.00111 0.00127 0.00282
O9 -0.00948 0.04136 -0.01683
O10 0.00681 0.00022 0.00166
O11 -0.00933 -0.01007 -0.00554
O12 0.00420 -0.00125 -0.00184
Ga1 0.00075 0.01397 0.03046
Ga2 0.11354 -0.25774 -0.00672
Ir1 -0.03294 -0.00147 -0.00871
Ir2 0.01949 0.01003 0.01167
Ir3 -0.04504 -0.02704 -0.00972
Pb1 -0.01098 0.05805 0.00533
Pb2 0.01743 0.01111 -0.03370
Pb3 0.00425 0.01043 0.00461

Ga2 moved by 0.00388 -0.01449 0.00000
O1 0.00655 0.00758 0.00498
O2 0.03876 -0.07787 0.05267
O3 0.00664 -0.04797 -0.04541
O4 -0.00222 -0.00934 -0.00285
O5 0.00326 0.00316 0.00008
O6 0.01545 -0.02600 -0.04248
O7 0.00059 0.00137 0.00314
O8 -0.00184 -0.00014 -0.00035
O9 0.00571 -0.04140 0.01574
O10 -0.00226 0.00274 -0.00303
O11 -0.01586 -0.00734 -0.00186
O12 -0.00169 -0.00100 0.00420
Ga1 0.02096 -0.00081 -0.01934
Ga2 -0.11085 0.26016 0.00085
Ir1 0.02688 0.00204 0.00869
Ir2 -0.02189 -0.01099 -0.01404
Ir3 0.04492 0.02466 0.01482
Pb1 0.01400 -0.06039 -0.00093
Pb2 -0.01708 -0.00838 0.03374
Pb3 -0.01003 -0.01008 -0.00863

Ga2 moved by -0.00096 -0.00774 0.01281
O1 0.00004 0.00200 -0.00449
O2 0.03523 -0.07415 0.05933
O3 -0.00800 0.00876 0.02843
O4 -0.01511 -0.00766 0.01220
O5 0.00304 0.00038 -0.00694
O6 -0.04383 0.01477 0.06490
O7 0.00138 -0.00128 -0.00278
O8 -0.00750 -0.00120 -0.00196
O9 0.00977 -0.03936 0.03046
O10 0.00246 -0.00003 -0.00091
O11 -0.01310 -0.00740 -0.00455
O12 -0.00181 -0.00900 -0.00224
Ga1 0.00655 0.01745 0.02456
Ga2 -0.00235 0.13108 -0.24440
Ir1 0.02342 0.00144 0.01543
Ir2 0.01229 0.00268 -0.00082
Ir3 0.00969 0.01855 0.00617
Pb1 0.00530 -0.03229 -0.01728
Pb2 -0.01491 -0.02245 0.05138
Pb3 -0.00257 -0.00228 -0.00649

Ga2 moved by 0.00096 0.00774 -0.01281
O1 0.00581 -0.00762 0.00321
O2 -0.02946 0.06978 -0.05805
O3 0.01116 -0.00912 -0.03199
O4 0.01149 0.00863 -0.01298
O5 -0.00200 0.00723 0.00443
O6 0.04516 -0.01520 -0.06950
O7 -0.00301 -0.00087 0.00226
O8 0.00678 0.00229 0.00446
O9 -0.01447 0.04062 -0.03205
O10 0.00210 0.00295 -0.00044
O11 -0.01210 -0.00995 -0.00285
O12 0.00435 0.00686 0.00470
Ga1 0.01520 -0.00438 -0.01355
Ga2 0.00338 -0.12270 0.24728
Ir1 -0.02962 -0.00085 -0.01547
Ir2 -0.01487 -0.00381 -0.00169
Ir3 -0.00986 -0.02102 -0.00105
Pb1 -0.00214 0.02946 0.02175
Pb2 0.01518 0.02501 -0.05110
Pb3 -0.00306 0.00271 0.00264

Ir1 moved by 0.01500 -0.00004 -0.00001
O1 -0.00574 0.00986 0.00019
O2 0.08807 0.01002 0.02323
O3 -0.00048 0.00935 -0.00067
O4 0.06717 0.00361 -0.01980
O5 0.00013 -0.00601 -0.00213
O6 0.00885 0.00548 -0.00830
O7 0.00278 -0.00128 -0.00218
O8 0.05284 -0.02262 0.00575
O9 0.00007 -0.00464 -0.01264
O10 0.08634 -0.00381 -0.01242
O11 0.04071 -0.00364 0.01297
O12 -0.00125 -0.00751 0.00207
Ga1 0.00273 0.00488 0.00373
Ga2 0.02801 -0.02185 0.01807
Ir1 -0.47064 0.01145 -0.01145
Ir2 -0.00253 -0.00282 -0.02176
Ir3 -0.03972 0.01389 0.00660
Pb1 0.00447 0.02534 0.01624
Pb2 0.13672 -0.00799 0.01444
Pb3 0.00145 -0.01171 -0.01192

Ir1 moved by -0.01500 0.00004 0.00001
O1 0.01188 -0.01605 -0.00163
O2 -0.09813 -0.00895 -0.03083
O3 0.00376 -0.00996 -0.00247
O4 -0.06930 -0.00202 0.01673
O5 0.00091 0.01394 -0.00026
O6 -0.01078 -0.00418 0.00681
O7 -0.00460 -0.00087 0.00171
O8 -0.05309 0.02458 -0.00211
O9 -0.00187 0.00170 0.01529
O10 -0.08421 0.00595 0.01432
O11 -0.06554 -0.01446 -0.02005
O12 0.00394 0.00528 0.00030
Ga1 0.01894 0.00826 0.00750
Ga2 -0.02224 0.02660 -0.01848
Ir1 0.47091 -0.00828 0.01132
Ir2 -0.00004 0.00204 0.01884
Ir3 0.03980 -0.01619 -0.00169
Pb1 -0.00173 -0.02850 -0.01226
Pb2 -0.13141 0.00909 -0.01103
Pb3 -0.00720 0.01200 0.00799

Ir1 moved by -0.00388 0.01449 0.00000
O1 -0.00008 -0.00737 0.00179
O2 -0.03397 0.03096 -0.02093
O3 -0.00200 -0.00346 -0.00060
O4 -0.02612 0.04889 -0.01133
O5 -0.00272 0.01926 0.00330
O6 -0.00493 -0.00001 -0.00188
O7 -0.00083 -0.00369 0.00241
O8 -0.02327 0.13084 0.03719
O9 -0.00285 -0.00319 0.00047
O10 -0.01744 0.05477 -0.01517
O11 -0.02857 0.09742 0.00246
O12 0.00401 -0.00446 0.00488
Ga1 0.03592 0.01729 0.01523
Ga2 0.00133 0.00808 -0.00350
Ir1 0.12523 -0.43795 -0.03102
Ir2 -0.01623 0.02790 0.00146
Ir3 0.02113 0.00756 -0.01349
Pb1 0.03105 0.01134 0.01174
Pb2 -0.03930 0.01399 -0.01267
Pb3 -0.02039 -0.00818 0.02969

Ir1 moved by 0.00388 -0.01449 0.00000
O1 0.00621 0.00169 -0.00308
O2 0.03418 -0.02941 0.01778
O3 0.00494 0.00259 -0.00252
O4 0.02219 -0.04812 0.01130
O5 0.00368 -0.01183 -0.00620
O6 0.00292 0.00124 0.00038
O7 -0.00106 0.00141 -0.00283
O8 0.02405 -0.14312 -0.04063
O9 0.00112 0.00016 0.00186
O10 0.02264 -0.05154 0.01325
O11 0.00390 -0.10492 -0.00580
O12 -0.00133 0.00242 -0.00259
Ga1 -0.01391 -0.00368 -0.00386
Ga2 0.00508 -0.00343 0.00332
Ir1 -0.13487 0.44291 0.03306
Ir2 0.01387 -0.02868 -0.00414
Ir3 -0.02091 -0.00966 0.01851
Pb1 -0.02849 -0.01472 -0.00783
Pb2 0.04108 -0.01189 0.01358
Pb3 0.01472 0.00858 -0.03354

Ir1 moved by -0.00096 -0.00774 0.01281
O1 0.00739 -0.00049 -0.00064
O2 0.01807 -0.01817 0.04789
O3 0.00499 0.00359 0.00303
O4 -0.01049 -0.04706 0.07292
O5 0.00640 -0.00298 -0.00402
O6 0.00269 0.00191 -0.00333
O7 -0.00207 0.00307 -0.00088
O8 0.01029 -0.03731 0.04864
O9 0.00065 -0.00052 0.00541
O10 -0.02895 -0.04894 0.09896
O11 -0.00289 -0.04362 0.04230
O12 -0.00494 0.00273 0.00093
Ga1 0.00421 0.00257 0.00405
Ga2 -0.01561 -0.00747 0.00533
Ir1 0.01237 0.20307 -0.35870
Ir2 -0.00594 -0.02222 -0.01640
Ir3 0.00264 -0.00826 0.03214
Pb1 -0.00557 -0.00218 -0.00075
Pb2 0.00900 -0.00933 0.01120
Pb3 -0.00224 0.03161 0.01194

Ir1 moved by 0.00096 0.00774 -0.01281
O1 -0.00145 -0.00523 -0.00077
O2 -0.01824 0.01991 -0.05081
O3 -0.00196 -0.00416 -0.00616
O4 0.01139 0.05112 -0.08209
O5 -0.00552 0.01063 0.00138
O6 -0.00460 -0.00074 0.00194
O7 0.00023 -0.00540 0.00036
O8 -0.01114 0.03923 -0.04568
O9 -0.00226 -0.00268 -0.00293
O10 0.02879 0.04881 -0.09068
O11 -0.02214 0.02559 -0.04993
O12 0.00755 -0.00479 0.00157
Ga1 0.01765 0.01062 0.00714
Ga2 0.02218 0.01222 -0.00551
Ir1 -0.01893 -0.20223 0.35689
Ir2 0.00390 0.02119 0.01369
Ir3 -0.00275 0.00628 -0.02700
Pb1 0.00854 -0.00081 0.00496
Pb2 -0.00779 0.01168 -0.01047
Pb3 -0.00343 -0.03123 -0.01589

Ir2 moved by 0.01500 -0.00004 -0.00001
O1 0.15107 0.02748 0.03088
O2 0.00533 -0.00731 -0.00187
O3 0.11404 0.02077 0.00433
O4 -0.00372 -0.00132 0.00264
O5 -0.00513 -0.00191 0.00518
O6 0.00088 -0.00004 -0.01514
O7 0.07289 0.00005 -0.05163
O8 0.05595 -0.00943 0.01654
O9 -0.00015 -0.00592 -0.00665
O10 -0.00070 0.00095 -0.00169
O11 0.07352 -0.02749 0.02552
O12 0.04983 -0.01089 -0.01988
Ga1 0.09094 -0.01856 0.00334
Ga2 -0.00036 0.02249 0.02778
Ir1 -0.00435 -0.01582 -0.01559
Ir2 -0.65266 -0.02507 -0.01085
Ir3 0.00385 -0.00659 0.00315
Pb1 0.06610 -0.00060 -0.00834
Pb2 -0.00153 0.04184 0.00949
Pb3 -0.01580 0.01739 0.00280

Ir2 moved by -0.01500 0.00004 0.00001
O1 -0.13263 -0.02745 -0.02767
O2 -0.00503 0.01008 -0.00118
O3 -0.12214 -0.02636 -0.00885
O4 0.00010 0.00236 -0.00328
O5 0.00630 0.00947 -0.00803
O6 -0.00312 0.00132 0.01351
O7 -0.07597 -0.00216 0.05413
O8 -0.05597 0.01188 -0.01402
O9 -0.00126 0.00299 0.00910
O10 0.00529 0.00194 0.00020
O11 -0.09643 0.00735 -0.03077
O12 -0.04840 0.00804 0.02231
Ga1 -0.06899 0.03106 0.00922
Ga2 0.00634 -0.01847 -0.02826
Ir1 -0.00177 0.01620 0.01532
Ir2 0.64827 0.02505 0.00120
Ir3 -0.00406 0.00383 0.00179
Pb1 -0.06271 -0.00141 0.01110
Pb2 0.00201 -0.03857 -0.00915
Pb3 0.01017 -0.01715 -0.00665

Ir2 moved by -0.00388 0.01449 0.00000
O1 0.01917 0.08345 0.01093
O2 0.00163 0.00057 -0.00464
O3 0.01465 0.06432 0.01087
O4 -0.00036 0.00022 -0.00234
O5 0.00673 0.00501 0.00560
O6 0.00122 -0.00287 -0.00702
O7 -0.02510 0.06074 0.03140
O8 -0.04295 0.12175 -0.02482
O9 0.00056 -0.00308 -0.00275
O10 0.00500 -0.00309 -0.00202
O11 -0.06963 0.10863 -0.02346
O12 -0.01605 0.06823 0.02564
Ga1 -0.02478 -0.02134 -0.00713
Ga2 0.00863 0.00865 0.00383
Ir1 -0.00512 0.03187 -0.00402
Ir2 0.14037 -0.50975 0.01705
Ir3 -0.00937 -0.00129 0.01911
Pb1 -0.02623 -0.01787 -0.01704
Pb2 0.00895 0.01324 0.00594
Pb3 0.01268 -0.00738 -0.03510

Ir2 moved by 0.00388 -0.01449 0.00000
O1 -0.01201 -0.08929 -0.01228
O2 -0.00128 0.00165 0.00162
O3 -0.01163 -0.06447 -0.01373
O4 -0.00288 0.00072 0.00163
O5 -0.00537 0.00277 -0.00834
O6 -0.00322 0.00422 0.00547
O7 0.02312 -0.06249 -0.03191
O8 0.03733 -0.10817 0.02228
O9 -0.00243 0.00019 0.00528
O10 -0.00070 0.00605 0.00076
O11 0.05127 -0.13519 0.02115
O12 0.01944 -0.06971 -0.02330
Ga1 0.04673 0.03465 0.01861
Ga2 -0.00246 -0.00426 -0.00391
Ir1 -0.00125 -0.03174 0.00395
Ir2 -0.14550 0.50478 -0.01896
Ir3 0.00915 -0.00159 -0.01487
Pb1 0.02851 0.01501 0.02084
Pb2 -0.00830 -0.01052 -0.00574
Pb3 -0.01854 0.00739 0.03145

Ir2 moved by -0.00096 -0.00774 0.01281
O1 0.01166 -0.03543 0.04300
O2 0.00058 0.00157 0.00197
O3 -0.02152 -0.02794 0.04176
O4 -0.00210 -0.00053 -0.00404
O5 0.00154 0.00824 -0.00534
O6 0.00057 -0.00260 0.00041
O7 -0.05188 -0.02302 0.11411
O8 0.03570 -0.07361 0.07857
O9 -0.00315 0.00073 0.00614
O10 0.00119 0.00285 0.00303
O11 0.03184 -0.08110 0.06969
O12 -0.03343 -0.02560 0.15518
Ga1 0.00275 0.01410 0.00708
Ga2 0.00815 0.00775 0.00123
Ir1 -0.01887 -0.01568 -0.01194
Ir2 0.04874 0.28830 -0.58224
Ir3 -0.00419 0.01828 0.01393
Pb1 -0.00145 -0.01154 0.02166
Pb2 -0.00074 -0.00971 -0.00503
Pb3 -0.00541 -0.03504 0.05085

Ir2 moved by 0.00096 0.00774 -0.01281
O1 -0.00650 0.02913 -0.04391
O2 -0.00036 0.00091 -0.00491
O3 0.02499 0.02784 -0.04423
O4 -0.00110 0.00141 0.00321
O5 -0.00013 -0.00044 0.00203
O6 -0.00266 0.00374 -0.00227
O7 0.04481 0.02441 -0.10739
O8 -0.04021 0.08216 -0.08005
O9 0.00202 -0.00395 -0.00355
O10 0.00295 0.00049 -0.00413
O11 -0.05264 0.05867 -0.07602
O12 0.04031 0.02249 -0.16656
Ga1 0.01864 -0.00107 0.00475
Ga2 -0.00204 -0.00374 -0.00140
Ir1 0.01325 0.01626 0.01283
Ir2 -0.05046 -0.29300 0.58819
Ir3 0.00400 -0.02217 -0.00938
Pb1 0.00440 0.00970 -0.01853
Pb2 0.00123 0.01261 0.00513
Pb3 -0.00049 0.03457 -0.05381

Ir3 moved by 0.01500 -0.00004 -0.00001
O1 0.00088 0.00260 -0.00585
O2 0.00601 -0.01063 0.01211
O3 -0.00274 0.00038 0.00176
O4 0.09125 -0.00837 0.00053
O5 0.00417 -0.00383 -0.00426
O6 0.10354 0.04940 0.01259
O7 0.05037 -0.01340 -0.01866
O8 -0.00217 -0.00206 -0.00052
O9 0.16566 0.04742 0.01176
O10 0.08673 -0.01042 0.00203
O11 -0.01212 -0.00905 -0.00523
O12 0.07157 -0.04853 -0.03825
Ga1 0.00000 0.03045 0.03626
Ga2 0.07545 -0.02526 0.00119
Ir1 -0.04269 0.01139 0.00711
Ir2 0.00239 -0.00939 -0.01102
Ir3 -0.63305 -0.00892 -0.00088
Pb1 0.00265 0.02103 0.02083
Pb2 0.03188 0.00173 -0.01556
Pb3 0.00021 -0.01453 -0.00595

Ir3 moved by -0.01500 0.00004 0.00001
O1 0.00572 -0.00808 0.00480
O2 -0.00567 0.01285 -0.01548
O3 0.00576 -0.00097 -0.00497
O4 -0.09310 0.00724 0.00099
O5 -0.00308 0.01182 0.00151
O6 -0.11561 -0.05487 -0.01513
O7 -0.05206 0.01147 0.01825
O8 0.00145 0.00308 0.00310
O9 -0.15130 -0.04457 -0.00803
O10 -0.08253 0.01473 -0.00451
O11 -0.01337 -0.00807 -0.00221
O12 -0.06853 0.04611 0.04019
Ga1 0.02137 -0.01799 -0.02583
Ga2 -0.06873 0.02909 0.00051
Ir1 0.03686 -0.01082 -0.00670
Ir2 -0.00546 0.00773 0.00851
Ir3 0.62462 0.00795 0.00457
Pb1 0.00075 -0.02307 -0.01628
Pb2 -0.03134 0.00162 0.01461
Pb3 -0.00576 0.01474 0.00212

Ir3 moved by -0.00388 0.01449 0.00000
O1 0.00161 -0.00346 0.00333
O2 0.00113 -0.00312 0.00393
O3 0.00260 -0.00442 -0.00989
O4 -0.04445 0.07327 -0.03069
O5 -0.00336 0.00307 -0.00365
O6 0.01459 0.06296 0.01722
O7 -0.01556 0.10251 0.03932
O8 -0.00669 0.00235 0.00012
O9 -0.02016 0.04281 -0.00494
O10 -0.03883 0.08187 -0.04376
O11 -0.01214 -0.01037 -0.00333
O12 -0.04513 0.15411 0.07399
Ga1 0.03620 0.01926 0.01484
Ga2 -0.02701 -0.01967 0.00421
Ir1 0.02193 0.00988 -0.00137
Ir2 -0.00775 0.00017 0.02367
Ir3 0.15449 -0.60331 -0.07578
Pb1 0.02243 0.02339 0.01612
Pb2 -0.01525 0.00819 -0.01908
Pb3 -0.01866 0.06054 -0.00425

Ir3 moved by 0.00388 -0.01449 0.00000
O1 0.00479 -0.00211 -0.00425
O2 -0.00068 0.00557 -0.00691
O3 0.00037 0.00389 0.00661
O4 0.04350 -0.07511 0.03484
O5 0.00457 0.00467 0.00099
O6 -0.01644 -0.06138 -0.01925
O7 0.01511 -0.11002 -0.04738
O8 0.00621 -0.00155 0.00184
O9 0.01796 -0.04665 0.00706
O10 0.04042 -0.07381 0.03728
O11 -0.01308 -0.00659 -0.00377
O12 0.04466 -0.14595 -0.06236
Ga1 -0.01536 -0.00676 -0.00436
Ga2 0.03359 0.02417 -0.00360
Ir1 -0.02771 -0.00942 0.00136
Ir2 0.00430 -0.00188 -0.02489
Ir3 -0.15157 0.59474 0.07936
Pb1 -0.01924 -0.02534 -0.01150
Pb2 0.01536 -0.00540 0.01855
Pb3 0.01323 -0.06105 0.00041

Ir3 moved by -0.00096 -0.00774 0.01281
O1 -0.00031 -0.00523 0.00139
O2 -0.00334 0.00427 -0.01067
O3 -0.00139 -0.00233 -0.00156
O4 0.01485 -0.06674 0.10082
O5 -0.00286 0.00256 0.00356
O6 -0.03551 -0.03247 0.03094
O7 -0.01663 -0.01367 0.06660
O8 -0.00012 -0.00024 -0.00354
O9 -0.04083 -0.04839 0.05607
O10 0.00347 -0.05364 0.08287
O11 -0.01199 -0.01028 -0.00589
O12 -0.01818 -0.01789 0.07662
Ga1 0.02376 0.01105 0.00053
Ga2 0.02801 0.01476 0.00045
Ir1 -0.00500 -0.02029 0.02133
Ir2 0.00143 0.01600 0.00888
Ir3 0.04117 0.25090 -0.40727
Pb1 0.00268 -0.00157 -0.00413
Pb2 0.01814 -0.00362 0.01156
Pb3 0.00265 -0.02317 -0.02856

Ir3 moved by 0.00096 0.00774 -0.01281
O1 0.00631 -0.00064 -0.00280
O2 0.00388 -0.00209 0.00737
O3 0.00457 0.00199 -0.00172
O4 -0.01333 0.06062 -0.09372
O5 0.00392 0.00527 -0.00590
O6 0.03331 0.03383 -0.03304
O7 0.01490 0.01147 -0.06715
O8 -0.00051 0.00120 0.00588
O9 0.03977 0.04569 -0.05285
O10 -0.00240 0.06473 -0.09292
O11 -0.01290 -0.00690 -0.00131
O12 0.02165 0.01580 -0.07398
Ga1 -0.00225 0.00182 0.01056
Ga2 -0.02135 -0.01034 -0.00025
Ir1 -0.00156 0.02091 -0.02104
Ir2 -0.00469 -0.01674 -0.01084
Ir3 -0.04346 -0.25507 0.41263
Pb1 0.00038 -0.00139 0.00828
Pb2 -0.01797 0.00657 -0.01185
Pb3 -0.00829 0.02326 0.02464

Pb1 moved by 0.01500 -0.00004 -0.00001
O1 0.00637 -0.00156 -0.01631
O2 0.00357 0.00203 -0.00335
O3 0.00858 -0.00858 0.00252
O4 -0.00131 0.00194 0.00046
O5 -0.00130 0.00546 -0.00317
O6 0.00349 -0.00013 0.00090
O7 -0.00729 -0.00150 -0.00286
O8 0.06463 0.01653 0.02713
O9 0.00626 -0.00783 -0.00204
O10 0.00030 -0.00143 -0.00025
O11 -0.01180 -0.00971 -0.00507
O12 0.00222 0.00115 0.00111
Ga1 -0.00202 0.01815 0.00341
Ga2 0.00147 -0.01125 -0.00372
Ir1 0.00008 0.03204 0.01120
Ir2 0.06305 -0.01181 -0.00598
Ir3 0.00108 0.02055 0.01697
Pb1 -0.19696 -0.01719 -0.01428
Pb2 0.00219 -0.01653 -0.01563
Pb3 0.05736 -0.01033 0.00895

Pb1 moved by -0.01500 0.00004 0.00001
O1 -0.00033 -0.00413 0.01542
O2 -0.00315 -0.00014 0.00022
O3 -0.00532 0.00745 -0.00528
O4 -0.00227 -0.00110 -0.00106
O5 0.00254 0.00220 0.00038
O6 -0.00545 0.00141 -0.00258
O7 0.00562 -0.00064 0.00250
O8 -0.06036 -0.01352 -0.02205
O9 -0.00807 0.00492 0.00453
O10 0.00427 0.00436 -0.00114
O11 -0.01353 -0.00771 -0.00228
O12 -0.00060 -0.00390 0.00098
Ga1 0.02378 -0.00504 0.00757
Ga2 0.00468 0.01582 0.00393
Ir1 -0.00613 -0.03117 -0.01096
Ir2 -0.06568 0.01022 0.00454
Ir3 -0.00081 -0.02292 -0.01214
Pb1 0.19626 0.01313 0.01593
Pb2 -0.00180 0.01934 0.01567
Pb3 -0.06366 0.01142 -0.01419

Pb1 moved by -0.00388 0.01449 0.00000
O1 0.00525 0.00766 0.00859
O2 0.00129 -0.00296 -0.00590
O3 0.00199 0.00728 0.00182
O4 -0.00499 -0.00619 -0.00139
O5 0.00422 0.00921 -0.00166
O6 -0.00205 -0.01061 0.00190
O7 0.00518 0.00168 0.00211
O8 -0.00628 0.00463 -0.00327
O9 -0.00793 0.01797 0.00400
O10 0.00237 0.00442 -0.00241
O11 -0.01839 -0.00628 -0.00004
O12 -0.00824 -0.00423 0.00136
Ga1 0.01792 0.00966 -0.02316
Ga2 -0.01420 0.05981 -0.00234
Ir1 0.02237 0.01207 0.01060
Ir2 -0.01736 -0.01384 -0.02170
Ir3 0.02100 0.02325 0.01833
Pb1 0.03732 -0.10971 -0.00702
Pb2 -0.01817 -0.00283 0.03684
Pb3 -0.02130 -0.00101 -0.01664

Pb1 moved by 0.00388 -0.01449 0.00000
O1 0.00080 -0.01355 -0.01033
O2 -0.00086 0.00612 0.00307
O3 0.00188 -0.00954 -0.00409
O4 0.00160 0.00714 0.00085
O5 -0.00330 -0.00175 -0.00082
O6 0.00004 0.01192 -0.00337
O7 -0.00693 -0.00379 -0.00267
O8 0.00495 -0.00366 0.00541
O9 0.00633 -0.02311 -0.00313
O10 0.00212 -0.00144 0.00096
O11 -0.00679 -0.01107 -0.00741
O12 0.01099 0.00217 0.00106
Ga1 0.00366 0.00340 0.03448
Ga2 0.02051 -0.05602 0.00235
Ir1 -0.02811 -0.01156 -0.01018
Ir2 0.01531 0.01313 0.01929
Ir3 -0.02126 -0.02564 -0.01348
Pb1 -0.03458 0.11046 0.01219
Pb2 0.01850 0.00565 -0.03669
Pb3 0.01515 0.00113 0.01254

Pb1 moved by -0.00096 -0.00774 0.01281
O1 -0.00352 -0.01270 0.02387
O2 -0.00220 0.00046 0.00377
O3 0.00414 -0.00262 0.00610
O4 -0.00050 0.00599 0.00350
O5 -0.00484 -0.00100 -0.00232
O6 -0.00171 0.00775 -0.00552
O7 -0.00704 0.00459 -0.00161
O8 0.00597 0.00175 0.01275
O9 -0.00712 -0.00407 0.01224
O10 0.00299 -0.00535 -0.00240
O11 -0.00829 -0.00624 -0.00913
O12 0.01258 -0.00258 0.00020
Ga1 0.01679 -0.03033 0.06126
Ga2 0.00607 -0.02510 -0.01741
Ir1 -0.00501 -0.00060 -0.00252
Ir2 -0.01390 -0.01001 0.01875
Ir3 0.00450 -0.00193 -0.00388
Pb1 0.00943 0.04912 -0.13156
Pb2 -0.00551 0.04322 0.02760
Pb3 -0.00283 -0.01034 0.00632

Pb1 moved by 0.00096 0.00774 -0.01281
O1 0.00793 0.00662 -0.02260
O2 0.00276 0.00171 -0.00680
O3 -0.00032 0.00081 -0.00805
O4 -0.00302 -0.00510 -0.00405
O5 0.00655 0.00915 -0.00194
O6 -0.00029 -0.00667 0.00376
O7 0.00518 -0.00672 0.00112
O8 -0.00727 -0.00055 -0.01059
O9 0.00538 0.00115 -0.00953
O10 0.00148 0.00829 0.00096
O11 -0.01681 -0.01109 0.00175
O12 -0.00989 0.00038 0.00211
Ga1 0.00489 0.04319 -0.04950
Ga2 0.00010 0.02940 0.01735
Ir1 -0.00115 0.00098 0.00256
Ir2 0.01135 0.00906 -0.02131
Ir3 -0.00430 0.00008 0.00915
Pb1 -0.00562 -0.05084 0.13351
Pb2 0.00593 -0.04049 -0.02777
Pb3 -0.00290 0.01065 -0.01012

Pb2 moved by 0.01500 -0.00004 -0.00001
O1 0.01272 -0.02124 -0.00467
O2 0.02566 0.00514 -0.02531
O3 0.00580 -0.00285 0.00141
O4 -0.00482 -0.00195 0.00280
O5 0.00888 0.01401 0.00813
O6 -0.00485 0.00157 -0.00176
O7 -0.00195 -0.00097 -0.00230
O8 0.00101 0.00540 0.00828
O9 -0.00131 -0.00094 0.00447
O10 0.04865 -0.00022 0.00716
O11 -0.01311 -0.01362 -0.00375
O12 -0.00146 -0.00190 -0.00049
Ga1 0.01052 -0.00224 0.00410
Ga2 -0.00977 0.01662 -0.00974
Ir1 0.12893 -0.00453 0.01473
Ir2 -0.00294 0.00788 0.00257
Ir3 0.03183 -0.00852 0.02190
Pb1 0.00358 -0.01995 -0.01579
Pb2 -0.23883 0.01120 -0.02088
Pb3 0.00147 0.01710 0.00915

Pb2 moved by -0.01500 0.00004 0.00001
O1 -0.00716 0.01586 0.00328
O2 -0.02482 -0.00280 0.02052
O3 -0.00265 0.00236 -0.00457
O4 0.00114 0.00276 -0.00341
O5 -0.00811 -0.00661 -0.01073
O6 0.00286 -0.00028 0.00008
O7 0.00025 -0.00115 0.00178
O8 -0.00187 -0.00444 -0.00587
O9 -0.00072 -0.00214 -0.00191
O10 -0.03886 0.00276 -0.00699
O11 -0.01219 -0.00370 -0.00365
O12 0.00393 -0.00035 0.00291
Ga1 0.01115 0.01516 0.00710
Ga2 0.01597 -0.01220 0.00992
Ir1 -0.13919 0.00694 -0.01815
Ir2 0.00080 -0.00890 -0.00509
Ir3 -0.03139 0.00624 -0.01618
Pb1 -0.00040 0.01698 0.01997
Pb2 0.23854 -0.00998 0.02391
Pb3 -0.00727 -0.01653 -0.01291

Pb2 moved by -0.00388 0.01449 0.00000
O1 -0.01851 0.04342 0.00482
O2 -0.00445 0.00465 0.00350
O3 -0.00569 -0.01112 0.00020
O4 -0.00076 0.00000 -0.00398
O5 -0.00136 0.02637 0.00409
O6 0.00472 -0.01317 0.00839
O7 -0.00373 -0.00794 0.00017
O8 0.00002 -0.00270 -0.00270
O9 0.00260 0.00693 -0.01727
O10 -0.01091 0.01556 -0.00440
O11 -0.01610 -0.00900 -0.00128
O12 -0.00683 -0.00447 0.00346
Ga1 -0.00795 0.06127 -0.00883
Ga2 0.00856 0.00878 -0.01781
Ir1 -0.04645 0.01236 -0.01041
Ir2 0.03802 0.01948 0.00146
Ir3 -0.00787 0.00787 -0.00395
Pb1 -0.01619 -0.00556 0.04726
Pb2 0.07155 -0.15847 -0.01153
Pb3 0.02132 0.00573 0.00882

Pb2 moved by 0.00388 -0.01449 0.00000
O1 0.02527 -0.05399 -0.00772
O2 0.00477 -0.00261 -0.00635
O3 0.00882 0.01058 -0.00311
O4 -0.00282 0.00084 0.00343
O5 0.00249 -0.01607 -0.00473
O6 -0.00681 0.01450 -0.01041
O7 0.00193 0.00578 -0.00063
O8 -0.00082 0.00393 0.00523
O9 -0.00450 -0.00978 0.01952
O10 0.01594 -0.01254 0.00303
O11 -0.00906 -0.00833 -0.00607
O12 0.00941 0.00219 -0.00114
Ga1 0.02969 -0.04792 0.02005
Ga2 -0.00244 -0.00441 0.01793
Ir1 0.03934 -0.01206 0.01009
Ir2 -0.04069 -0.02074 -0.00409
Ir3 0.00835 -0.00958 0.00918
Pb1 0.01944 0.00263 -0.04327
Pb2 -0.07146 0.16308 0.01167
Pb3 -0.02685 -0.00552 -0.01261

Pb2 moved by -0.00096 -0.00774 0.01281
O1 0.01100 -0.02842 -0.00273
O2 -0.00639 -0.00669 0.01361
O3 0.00277 0.00847 -0.00762
O4 0.00033 0.00102 0.00222
O5 0.00142 0.00927 0.01384
O6 -0.00312 0.01712 -0.01213
O7 -0.00005 -0.00117 0.00056
O8 0.00600 0.00521 0.00650
O9 -0.00316 -0.01380 0.04949
O10 0.00827 -0.00656 0.01445
O11 -0.00975 -0.01227 -0.00448
O12 0.00747 0.00612 0.00228
Ga1 0.01550 -0.01108 -0.00257
Ga2 0.01000 -0.03195 0.04639
Ir1 0.00328 -0.01379 0.00871
Ir2 -0.01374 -0.00562 -0.00356
Ir3 -0.01503 -0.02434 0.00072
Pb1 -0.00257 0.03349 0.02581
Pb2 -0.00876 0.07003 -0.15077
Pb3 -0.00349 0.00495 -0.00071

Pb2 moved by 0.00096 0.00774 -0.01281
O1 -0.00523 0.02279 0.00105
O2 0.00872 0.00930 -0.01908
O3 0.00034 -0.00925 0.00442
O4 -0.00376 -0.00015 -0.00278
O5 -0.00040 -0.00181 -0.01665
O6 0.00096 -0.01550 0.01052
O7 -0.00167 -0.00097 -0.00105
O8 -0.00673 -0.00404 -0.00398
O9 -0.00019 0.00954 -0.04294
O10 -0.00351 0.00960 -0.01599
O11 -0.01546 -0.00516 -0.00295
O12 -0.00494 -0.00829 0.00020
Ga1 0.00614 0.02401 0.01370
Ga2 -0.00382 0.03668 -0.04658
Ir1 -0.01006 0.01437 -0.00839
Ir2 0.01166 0.00469 0.00109
Ir3 0.01495 0.02222 0.00422
Pb1 0.00566 -0.03627 -0.02137
Pb2 0.00967 -0.06691 0.15000
Pb3 -0.00235 -0.00487 -0.00343

Pb3 moved by 0.01500 -0.00004 -0.00001
O1 0.00240 -0.00583 -0.00049
O2 -0.00356 -0.00054 -0.00268
O3 0.00315 0.00300 -0.00620
O4 0.00341 0.00019 -0.00227
O5 0.08555 0.00942 0.02370
O6 -0.00727 0.00408 0.00005
O7 0.01251 -0.00633 0.00507
O8 -0.00040 -0.00165 0.00130
O9 -0.00452 -0.00168 0.00210
O10 0.00801 0.00565 0.00135
O11 -0.01138 -0.00937 -0.00924
O12 0.00145 -0.00105 -0.00179
Ga1 0.04732 -0.00880 0.01959
Ga2 0.00480 0.01005 0.00526
Ir1 0.00129 -0.01674 -0.00931
Ir2 -0.01424 0.01219 0.00275
Ir3 0.00304 -0.01702 -0.00032
Pb1 0.06228 -0.00443 0.00575
Pb2 0.00460 0.02728 0.01526
Pb3 -0.19845 0.00159 -0.04989

Pb3 moved by -0.01500 0.00004 0.00001
O1 0.00357 0.00017 -0.00086
O2 0.00409 0.00262 -0.00046
O3 -0.00004 -0.00350 0.00313
O4 -0.00696 0.00080 0.00170
O5 -0.09306 -0.00290 -0.02904
O6 0.00532 -0.00297 -0.00170
O7 -0.01424 0.00437 -0.00571
O8 -0.00053 0.00273 0.00136
O9 0.00291 -0.00136 0.00026
O10 -0.00347 -0.00259 -0.00271
O11 -0.01376 -0.00792 0.00157
O12 0.00115 -0.00103 0.00409
Ga1 -0.02588 0.02231 -0.00906
Ga2 0.00122 -0.00562 -0.00509
Ir1 -0.00733 0.01729 0.00945
Ir2 0.01174 -0.01327 -0.00507
Ir3 -0.00292 0.01474 0.00542
Pb1 -0.05878 0.00084 -0.00025
Pb2 -0.00420 -0.02489 -0.01555
Pb3 0.20116 0.00018 0.04851

Pb3 moved by -0.00388 0.01449 0.00000
O1 0.00173 -0.00354 0.00199
O2 -0.00184 0.00307 -0.00566
O3 -0.00040 -0.00204 0.00204
O4 -0.00676 0.00856 0.00380
O5 -0.00836 0.01670 -0.00426
O6 -0.00086 -0.00513 -0.00284
O7 -0.00959 0.01626 -0.00793
O8 -0.00265 0.01010 0.00295
O9 -0.00127 -0.00684 0.00130
O10 0.00438 -0.00396 -0.01022
O11 -0.01241 -0.00339 -0.00472
O12 0.00321 0.00662 0.00329
Ga1 -0.01087 0.00207 -0.00593
Ga2 0.01679 0.01423 0.00548
Ir1 -0.01561 -0.00668 0.03019
Ir2 0.01873 -0.00682 -0.04202
Ir3 -0.01479 0.06006 0.01048
Pb1 -0.02432 -0.00450 -0.01361
Pb2 0.01524 0.00471 0.00876
Pb3 0.04963 -0.09949 0.02691

Pb3 moved by 0.00388 -0.01449 0.00000
O1 0.00421 -0.00211 -0.00334
O2 0.00235 -0.00104 0.00255
O3 0.00356 0.00153 -0.00519
O4 0.00299 -0.00661 -0.00343
O5 0.00965 -0.00910 0.00194
O6 -0.00102 0.00650 0.00120
O7 0.00699 -0.01632 0.00582
O8 0.00179 -0.00900 -0.00041
O9 -0.00040 0.00380 0.00113
O10 0.00013 0.00637 0.00855
O11 -0.01272 -0.01399 -0.00293
O12 -0.00059 -0.00939 -0.00052
Ga1 0.03216 0.01062 0.01706
Ga2 -0.01045 -0.00974 -0.00525
Ir1 0.00953 0.00741 -0.03013
Ir2 -0.02125 0.00561 0.03970
Ir3 0.01468 -0.06214 -0.00536
Pb1 0.02805 0.00191 0.01793
Pb2 -0.01501 -0.00174 -0.00884
Pb3 -0.05465 0.09744 -0.03047

Pb3 moved by -0.00096 -0.00774 0.01281
O1 0.00301 0.00030 -0.00479
O2 -0.00034 -0.00134 -0.00215
O3 0.00361 0.00201 -0.00836
O4 -0.00296 -0.00498 0.00328
O5 0.00849 -0.00527 0.01467
O6 -0.00077 0.00470 0.00322
O7 0.00497 -0.01271 0.01174
O8 0.00232 -0.00394 -0.00639
O9 -0.00036 0.00062 0.00349
O10 0.00274 -0.00138 0.00761
O11 -0.01530 -0.01004 0.00817
O12 -0.00328 -0.00529 0.00636
Ga1 0.01887 0.00023 0.01396
Ga2 0.00445 0.00240 -0.00277
Ir1 -0.00559 0.03328 0.01466
Ir2 -0.00532 -0.02811 0.05523
Ir3 0.00378 -0.03363 -0.02981
Pb1 0.01333 -0.00943 0.01259
Pb2 0.00073 0.00655 0.00159
Pb3 -0.03238 0.06605 -0.10228

Pb3 moved by 0.00096 0.00774 -0.01281
O1 0.00294 -0.00605 0.00341
O2 0.00086 0.00337 -0.00097
O3 -0.00045 -0.00247 0.00527
O4 -0.00058 0.00604 -0.00367
O5 -0.00723 0.01284 -0.01712
O6 -0.00110 -0.00331 -0.00488
O7 -0.00769 0.01283 -0.01348
O8 -0.00334 0.00494 0.00928
O9 -0.00134 -0.00364 -0.00106
O10 0.00183 0.00417 -0.00910
O11 -0.00913 -0.00746 -0.01725
O12 0.00590 0.00249 -0.00367
Ga1 0.00268 0.01268 -0.00262
Ga2 0.00159 0.00182 0.00282
Ir1 -0.00049 -0.03252 -0.01448
Ir2 0.00285 0.02708 -0.05785
Ir3 -0.00382 0.03129 0.03481
Pb1 -0.00990 0.00660 -0.00857
Pb2 -0.00023 -0.00347 -0.00140
Pb3 0.02666 -0.06723 0.10053
```

### The stretched cell

Its vectors, as rows in Å, are:

```
 5.6423   0.0088   0.0029
-1.8550   7.0163  -0.0030
-0.4745  -3.7704   6.2141
```

It returned this stress in GPa, positive in tension:

```
 1.7847  -0.0062   0.0019
-0.0062   1.7940  -0.0050
 0.0019  -0.0050   1.7874
```

So its pressure is -1.7908 GPa from the relaxed cell's 0.0021, at a volume +1.20% from it. The largest force left on an atom is 13.0 meV/Å. Its displaced cells returned these forces in eV/Å, with the shifts in Å:

```
at rest
O1 0.00441 -0.00269 0.00022
O2 -0.00007 0.00171 -0.00128
O3 0.00105 -0.00002 -0.00134
O4 -0.00161 0.00041 -0.00153
O5 0.00132 0.00363 -0.00146
O6 -0.00112 -0.00001 -0.00115
O7 -0.00012 -0.00095 0.00005
O8 0.00018 -0.00029 -0.00049
O9 0.00061 -0.00114 0.00150
O10 0.00205 0.00149 0.00051
O11 -0.01061 -0.00665 -0.00359
O12 0.00049 0.00196 -0.00129
Ga1 0.00842 0.00550 0.00486
Ga2 0.00333 0.00214 -0.00008
Ir1 -0.00312 -0.00003 0.00181
Ir2 -0.00232 -0.00222 0.00263
Ir3 -0.00154 -0.00315 0.00060
Pb1 0.00063 -0.00039 0.00128
Pb2 0.00014 0.00112 0.00000
Pb3 -0.00210 -0.00040 -0.00128

O1 moved by 0.01500 0.00002 0.00001
O1 -0.22567 -0.01487 -0.05372
O2 0.00229 0.00129 0.00186
O3 0.04307 0.00162 -0.00960
O4 -0.00112 0.00098 -0.00111
O5 0.00421 0.00502 -0.01438
O6 -0.00207 0.00260 0.02157
O7 0.00836 0.00200 0.00730
O8 0.00319 -0.00031 -0.00230
O9 -0.00520 -0.00656 -0.00030
O10 0.00594 0.00758 0.00400
O11 -0.01477 -0.00982 -0.00596
O12 0.01278 0.00473 -0.01668
Ga1 0.03942 -0.01375 0.02673
Ga2 0.01154 0.00085 -0.00389
Ir1 -0.01189 -0.00488 0.00285
Ir2 0.12306 0.04407 0.05291
Ir3 -0.00402 -0.00533 -0.00453
Pb1 0.00372 0.00269 -0.00171
Pb2 0.01031 -0.01608 -0.00096
Pb3 -0.00315 -0.00184 -0.00209

O1 moved by -0.01500 -0.00002 -0.00001
O1 0.24353 0.01768 0.05687
O2 -0.00244 0.00219 -0.00450
O3 -0.04088 -0.00248 0.00649
O4 -0.00209 -0.00014 -0.00192
O5 -0.00168 0.00214 0.01147
O6 -0.00037 -0.00258 -0.02398
O7 -0.00852 -0.00414 -0.00708
O8 -0.00293 -0.00024 0.00100
O9 0.00658 0.00439 0.00345
O10 -0.00174 -0.00456 -0.00289
O11 -0.00630 -0.00310 -0.00115
O12 -0.01224 -0.00091 0.01452
Ga1 -0.02107 0.02210 -0.01508
Ga2 -0.00492 0.00340 0.00376
Ir1 0.00569 0.00479 0.00075
Ir2 -0.13852 -0.05393 -0.05170
Ir3 0.00089 -0.00111 0.00549
Pb1 -0.00220 -0.00323 0.00372
Pb2 -0.00980 0.01868 0.00114
Pb3 -0.00098 0.00106 -0.00038

O1 moved by -0.00383 0.01450 -0.00001
O1 0.04784 -0.22533 0.00715
O2 -0.00988 0.00631 -0.00724
O3 -0.01024 -0.00028 0.01436
O4 -0.00236 0.00170 -0.00202
O5 0.00516 0.01311 0.01005
O6 -0.00329 -0.00699 -0.01171
O7 -0.00491 -0.00143 -0.00116
O8 -0.00308 -0.00130 0.00157
O9 -0.00115 -0.00253 0.00435
O10 0.00147 0.00434 0.00025
O11 0.01743 0.03579 -0.00031
O12 0.00939 0.00125 -0.00336
Ga1 -0.02741 0.05729 -0.02133
Ga2 0.00000 -0.00788 -0.00025
Ir1 0.01212 -0.00089 0.00454
Ir2 -0.01273 0.07735 0.01043
Ir3 0.00444 -0.00209 0.00031
Pb1 0.00080 0.00994 -0.00190
Pb2 -0.01897 0.04312 -0.00519
Pb3 -0.00463 -0.00147 0.00143

O1 moved by 0.00383 -0.01450 0.00001
O1 -0.04149 0.22103 -0.01213
O2 0.00955 -0.00271 0.00460
O3 0.01308 0.00018 -0.01727
O4 -0.00089 -0.00088 -0.00102
O5 -0.00251 -0.00573 -0.01293
O6 0.00106 0.00698 0.00924
O7 0.00467 -0.00040 0.00127
O8 0.00353 0.00074 -0.00244
O9 0.00232 0.00015 -0.00135
O10 0.00275 -0.00131 0.00080
O11 -0.03947 -0.05063 -0.00683
O12 -0.00829 0.00273 0.00048
Ga1 0.04833 -0.05049 0.03504
Ga2 0.00668 0.01206 0.00014
Ir1 -0.01847 0.00116 -0.00080
Ir2 0.00734 -0.08158 -0.00455
Ir3 -0.00753 -0.00422 0.00081
Pb1 0.00026 -0.01050 0.00466
Pb2 0.01864 -0.03719 0.00624
Pb3 0.00044 0.00061 -0.00399

O1 moved by -0.00098 -0.00776 0.01280
O1 -0.02209 0.11799 -0.12796
O2 0.00227 0.00072 0.00552
O3 0.00118 0.00341 -0.01565
O4 -0.00265 -0.00058 -0.00063
O5 -0.00351 -0.00300 0.00116
O6 0.01424 0.00837 0.03498
O7 -0.00090 -0.00331 -0.00129
O8 0.00607 0.00114 -0.00149
O9 0.00479 0.00345 0.00019
O10 0.00331 0.00161 -0.00032
O11 -0.02993 -0.04405 -0.01225
O12 -0.00085 -0.00034 0.00684
Ga1 0.04077 -0.03988 0.04363
Ga2 0.00839 0.00407 -0.00506
Ir1 -0.00857 0.00435 0.00201
Ir2 0.00232 -0.03851 0.04305
Ir3 -0.00905 -0.00186 0.00478
Pb1 -0.01103 -0.00163 0.02356
Pb2 0.00549 -0.01489 0.00402
Pb3 -0.00026 0.00295 -0.00511

O1 moved by 0.00098 0.00776 -0.01280
O1 0.02513 -0.11933 0.12794
O2 -0.00229 0.00284 -0.00815
O3 0.00089 -0.00326 0.01319
O4 -0.00054 0.00142 -0.00240
O5 0.00614 0.01030 -0.00423
O6 -0.01603 -0.00815 -0.03663
O7 0.00040 0.00140 0.00143
O8 -0.00580 -0.00181 0.00050
O9 -0.00355 -0.00569 0.00290
O10 0.00080 0.00136 0.00138
O11 0.00845 0.02991 0.00481
O12 0.00189 0.00411 -0.00978
Ga1 -0.02021 0.04698 -0.03160
Ga2 -0.00168 0.00012 0.00478
Ir1 0.00213 -0.00433 0.00162
Ir2 -0.00600 0.03452 -0.03780
Ir3 0.00576 -0.00463 -0.00366
Pb1 0.01349 0.00100 -0.02312
Pb2 -0.00510 0.01700 -0.00378
Pb3 -0.00389 -0.00375 0.00258

O2 moved by 0.01500 0.00002 0.00001
O1 0.00684 -0.01217 -0.00258
O2 -0.18205 0.04872 -0.04933
O3 -0.00049 -0.01336 -0.00614
O4 0.01747 -0.00416 0.00288
O5 0.00436 0.01025 0.00607
O6 -0.01203 0.00072 -0.00528
O7 -0.00058 -0.00163 0.00034
O8 0.00994 -0.00374 0.00334
O9 0.00417 0.00361 0.00377
O10 -0.00049 0.00118 0.00487
O11 -0.01251 -0.00794 -0.00319
O12 0.00223 0.00140 -0.00129
Ga1 0.00792 0.00562 0.00790
Ga2 0.03879 -0.01985 0.01978
Ir1 0.08559 -0.00836 0.02224
Ir2 0.00272 0.00045 0.00460
Ir3 0.00442 -0.00047 -0.00116
Pb1 0.00372 0.00147 0.00032
Pb2 0.02545 0.00171 -0.00306
Pb3 -0.00546 -0.00346 -0.00410

O2 moved by -0.01500 -0.00002 -0.00001
O1 0.00207 0.00666 0.00313
O2 0.17365 -0.04697 0.04336
O3 0.00268 0.01318 0.00334
O4 -0.02128 0.00515 -0.00621
O5 -0.00180 -0.00295 -0.00911
O6 0.00944 -0.00082 0.00346
O7 0.00027 -0.00029 -0.00022
O8 -0.00907 0.00310 -0.00404
O9 -0.00294 -0.00569 -0.00079
O10 0.00445 0.00202 -0.00419
O11 -0.00872 -0.00567 -0.00402
O12 -0.00116 0.00263 -0.00131
Ga1 0.00895 0.00537 0.00182
Ga2 -0.03281 0.02638 -0.02168
Ir1 -0.08226 0.00834 -0.01481
Ir2 -0.00744 -0.00482 0.00061
Ir3 -0.00748 -0.00617 0.00246
Pb1 -0.00247 -0.00221 0.00218
Pb2 -0.02533 0.00011 0.00438
Pb3 0.00125 0.00265 0.00164

O2 moved by -0.00383 0.01450 -0.00001
O1 0.00327 0.00408 0.00239
O2 0.09370 -0.15212 0.09201
O3 -0.00932 0.04173 0.00766
O4 -0.01061 0.00144 -0.00296
O5 -0.00045 -0.00225 -0.00603
O6 0.00952 -0.00207 -0.02237
O7 0.00421 0.00096 0.00006
O8 -0.01146 0.01004 -0.00316
O9 0.00340 0.00570 0.00462
O10 -0.00201 0.00078 -0.00929
O11 -0.00733 -0.00724 -0.00361
O12 -0.00231 0.00126 -0.00129
Ga1 0.01132 0.00681 0.00253
Ga2 -0.03674 0.07331 -0.04761
Ir1 -0.01503 0.03506 -0.00463
Ir2 -0.01165 -0.00589 0.00064
Ir3 -0.01472 -0.01171 -0.00067
Pb1 0.00115 -0.00789 -0.00159
Pb2 -0.00214 0.00604 -0.00431
Pb3 -0.00279 0.00194 -0.00241

O2 moved by 0.00383 -0.01450 0.00001
O1 0.00538 -0.00953 -0.00193
O2 -0.09017 0.15103 -0.08877
O3 0.01111 -0.04069 -0.01007
O4 0.00713 -0.00064 -0.00014
O5 0.00302 0.00951 0.00317
O6 -0.01163 0.00196 0.02004
O7 -0.00440 -0.00288 0.00003
O8 0.01258 -0.01130 0.00215
O9 -0.00219 -0.00805 -0.00181
O10 0.00617 0.00236 0.01038
O11 -0.01388 -0.00611 -0.00353
O12 0.00329 0.00264 -0.00126
Ga1 0.00557 0.00416 0.00708
Ga2 0.03930 -0.06411 0.04197
Ir1 0.00853 -0.03520 0.00789
Ir2 0.00703 0.00154 0.00460
Ir3 0.01156 0.00538 0.00193
Pb1 0.00026 0.00642 0.00405
Pb2 0.00273 -0.00374 0.00429
Pb3 -0.00138 -0.00276 -0.00009

O2 moved by -0.00098 -0.00776 0.01280
O1 0.00710 -0.00900 0.00399
O2 -0.04986 0.13952 -0.18930
O3 0.00506 -0.01822 -0.01248
O4 0.00318 -0.00084 -0.00266
O5 0.00267 0.00911 0.00166
O6 -0.01839 -0.01072 0.04768
O7 -0.00350 -0.00070 0.00068
O8 0.00565 0.00017 -0.00048
O9 -0.00122 -0.00586 0.00814
O10 0.01768 -0.00730 0.02647
O11 -0.01151 -0.00615 -0.00347
O12 0.00278 0.00349 -0.00109
Ga1 0.00606 0.00002 0.00077
Ga2 0.03678 -0.06214 0.05304
Ir1 0.00620 -0.02774 0.04435
Ir2 0.00133 -0.00341 0.00504
Ir3 0.01600 0.00884 -0.00181
Pb1 -0.00156 -0.00178 0.00535
Pb2 -0.02253 -0.00247 0.01722
Pb3 -0.00192 -0.00483 -0.00311

O2 moved by 0.00098 0.00776 -0.01280
O1 0.00150 0.00348 -0.00346
O2 0.05582 -0.14182 0.18856
O3 -0.00303 0.01827 0.00996
O4 -0.00658 0.00168 -0.00041
O5 -0.00008 -0.00189 -0.00467
O6 0.01660 0.01102 -0.05132
O7 0.00336 -0.00119 -0.00061
O8 -0.00526 -0.00080 -0.00064
O9 0.00253 0.00356 -0.00521
O10 -0.01266 0.01004 -0.02420
O11 -0.00977 -0.00718 -0.00375
O12 -0.00187 0.00037 -0.00146
Ga1 0.01077 0.01100 0.00895
Ga2 -0.03516 0.07252 -0.05724
Ir1 -0.01242 0.02782 -0.04042
Ir2 -0.00585 -0.00101 0.00024
Ir3 -0.01940 -0.01511 0.00287
Pb1 0.00281 0.00098 -0.00282
Pb2 0.02092 0.00424 -0.01500
Pb3 -0.00224 0.00401 0.00060

O3 moved by 0.01500 0.00002 0.00001
O1 0.04641 -0.00321 0.00322
O2 -0.00178 -0.00910 -0.00335
O3 -0.20230 -0.04179 -0.02803
O4 0.00554 0.00898 0.00283
O5 -0.00135 0.00543 -0.00311
O6 -0.00359 -0.00409 -0.00240
O7 -0.00262 -0.00274 0.00172
O8 0.00543 -0.00587 0.00155
O9 -0.00057 -0.00226 0.01323
O10 0.00177 0.00291 0.00178
O11 -0.00304 -0.00103 -0.00664
O12 0.00430 0.00536 0.00355
Ga1 0.01518 0.01866 0.01012
Ga2 0.02174 0.00269 -0.00952
Ir1 -0.00505 -0.00385 0.00314
Ir2 0.11319 0.04006 0.01075
Ir3 -0.00568 -0.00359 -0.00279
Pb1 0.00849 0.00053 0.00587
Pb2 0.00422 -0.00517 -0.00192
Pb3 -0.00029 -0.00191 -0.00006

O3 moved by -0.01500 -0.00002 -0.00001
O1 -0.03754 -0.00130 -0.00236
O2 0.00141 0.01272 0.00073
O3 0.19519 0.03571 0.02181
O4 -0.00879 -0.00822 -0.00596
O5 0.00404 0.00183 0.00008
O6 0.00128 0.00396 0.00000
O7 0.00227 0.00073 -0.00165
O8 -0.00483 0.00499 -0.00239
O9 0.00203 -0.00002 -0.01002
O10 0.00232 0.00009 -0.00074
O11 -0.01846 -0.01230 -0.00042
O12 -0.00311 -0.00109 -0.00627
Ga1 0.00118 -0.00730 0.00087
Ga2 -0.01483 0.00189 0.00949
Ir1 -0.00116 0.00388 0.00052
Ir2 -0.10822 -0.03993 -0.00374
Ir3 0.00251 -0.00293 0.00406
Pb1 -0.00752 -0.00101 -0.00356
Pb2 -0.00394 0.00727 0.00197
Pb3 -0.00381 0.00104 -0.00241

O3 moved by -0.00383 0.01450 -0.00001
O1 -0.00464 -0.00219 0.00367
O2 -0.01236 0.04183 0.00050
O3 0.01545 -0.17348 -0.07064
O4 0.00368 0.00539 0.00115
O5 0.00218 0.00392 -0.01207
O6 -0.00252 0.00220 0.00364
O7 0.01211 0.00294 0.01108
O8 0.00834 0.01063 -0.00281
O9 0.00444 -0.00217 0.00753
O10 0.00143 0.00217 0.00034
O11 -0.01169 -0.00922 -0.00347
O12 -0.00160 0.00152 -0.00148
Ga1 0.00344 0.02066 0.00938
Ga2 -0.00106 0.04565 0.03447
Ir1 0.00661 0.00012 0.00609
Ir2 -0.01087 0.05640 0.01222
Ir3 0.00050 -0.00690 -0.00295
Pb1 -0.01055 0.00906 -0.00060
Pb2 -0.00340 -0.00771 0.00317
Pb3 0.00053 -0.00081 0.00076

O3 moved by 0.00383 -0.01450 0.00001
O1 0.01286 -0.00326 -0.00313
O2 0.01261 -0.03938 -0.00310
O3 -0.01193 0.17499 0.07344
O4 -0.00704 -0.00461 -0.00424
O5 0.00041 0.00344 0.00898
O6 0.00031 -0.00222 -0.00602
O7 -0.01229 -0.00501 -0.01086
O8 -0.00754 -0.01040 0.00172
O9 -0.00320 -0.00005 -0.00434
O10 0.00268 0.00082 0.00067
O11 -0.00941 -0.00410 -0.00368
O12 0.00264 0.00238 -0.00115
Ga1 0.01325 -0.00964 0.00073
Ga2 0.00739 -0.04436 -0.03896
Ir1 -0.01295 -0.00025 -0.00257
Ir2 0.00575 -0.06085 -0.00737
Ir3 -0.00359 0.00054 0.00420
Pb1 0.01101 -0.00813 0.00218
Pb2 0.00372 0.01008 -0.00325
Pb3 -0.00469 0.00001 -0.00327

O3 moved by -0.00098 -0.00776 0.01280
O1 -0.00633 0.00923 -0.00980
O2 0.00286 -0.01095 -0.00934
O3 0.01412 0.03072 -0.12259
O4 -0.00244 0.00005 -0.00223
O5 0.00135 -0.00516 0.02222
O6 -0.00031 0.00409 0.00026
O7 0.01389 0.01358 0.01790
O8 -0.00367 -0.00870 -0.00189
O9 0.01432 -0.00289 0.02440
O10 0.00157 0.00155 0.00039
O11 -0.01444 -0.00760 -0.00331
O12 -0.00935 -0.00295 -0.00133
Ga1 0.00891 -0.00645 0.00827
Ga2 -0.00330 0.01175 0.03018
Ir1 -0.00690 0.00184 0.00423
Ir2 -0.01545 -0.02961 0.04565
Ir3 0.00111 -0.00796 -0.00035
Pb1 0.00835 -0.00198 0.01087
Pb2 0.00359 0.00916 -0.00537
Pb3 -0.00787 0.00226 -0.00818

O3 moved by 0.00098 0.00776 -0.01280
O1 0.01502 -0.01485 0.01013
O2 -0.00304 0.01459 0.00663
O3 -0.00935 -0.03298 0.11866
O4 -0.00075 0.00079 -0.00080
O5 0.00117 0.01215 -0.02459
O6 -0.00193 -0.00413 -0.00265
O7 -0.01391 -0.01513 -0.01748
O8 0.00407 0.00865 0.00101
O9 -0.01350 0.00047 -0.02180
O10 0.00253 0.00141 0.00061
O11 -0.00681 -0.00576 -0.00388
O12 0.01060 0.00686 -0.00124
Ga1 0.00675 0.01798 0.00357
Ga2 0.00984 -0.00775 -0.03007
Ir1 0.00075 -0.00191 -0.00056
Ir2 0.01009 0.02506 -0.04060
Ir3 -0.00412 0.00170 0.00147
Pb1 -0.00770 0.00261 -0.00947
Pb2 -0.00333 -0.00668 0.00546
Pb3 0.00362 -0.00309 0.00558

O4 moved by 0.01500 0.00002 0.00001
O1 0.00492 -0.00332 -0.00136
O2 0.01959 -0.00249 0.00372
O3 0.00828 0.00754 0.00281
O4 -0.22370 -0.01810 0.01293
O5 -0.00117 0.00751 0.00081
O6 0.00316 -0.00034 -0.00072
O7 0.00027 -0.00142 -0.00085
O8 0.00190 0.00105 -0.00024
O9 -0.00078 0.02491 -0.01890
O10 -0.01938 0.00085 -0.00528
O11 -0.01127 -0.00408 -0.00927
O12 -0.00079 -0.00062 0.00449
Ga1 0.00945 0.00557 0.00403
Ga2 0.06446 0.01817 0.00143
Ir1 0.05984 -0.00869 -0.00324
Ir2 -0.00413 -0.00142 0.00228
Ir3 0.08782 -0.01990 0.00823
Pb1 0.00116 -0.00357 0.00091
Pb2 -0.00278 0.00155 0.00199
Pb3 0.00314 -0.00322 -0.00375

O4 moved by -0.01500 -0.00002 -0.00001
O1 0.00395 -0.00205 0.00180
O2 -0.01916 0.00562 -0.00576
O3 -0.00605 -0.00736 -0.00535
O4 0.21456 0.01456 -0.01654
O5 0.00377 -0.00035 -0.00382
O6 -0.00520 0.00054 -0.00182
O7 -0.00048 -0.00050 0.00093
O8 -0.00144 -0.00169 -0.00073
O9 0.00189 -0.02686 0.02173
O10 0.02432 0.00209 0.00653
O11 -0.00996 -0.00921 0.00213
O12 0.00176 0.00474 -0.00711
Ga1 0.00740 0.00548 0.00572
Ga2 -0.04996 -0.01094 -0.00204
Ir1 -0.06807 0.00808 0.00877
Ir2 -0.00067 -0.00302 0.00306
Ir3 -0.09237 0.01476 -0.00835
Pb1 0.00008 0.00286 0.00165
Pb2 0.00295 0.00067 -0.00213
Pb3 -0.00730 0.00257 0.00131

O4 moved by -0.00383 0.01450 -0.00001
O1 0.00486 -0.00109 0.00042
O2 -0.00953 0.00266 -0.00434
O3 0.00752 0.00524 0.00221
O4 0.04019 -0.16244 0.07433
O5 0.00501 0.00204 -0.00130
O6 -0.00043 -0.00174 -0.00017
O7 -0.00230 0.00247 0.00643
O8 0.00445 0.00605 -0.00725
O9 0.00242 0.01402 -0.01497
O10 0.00519 -0.00071 -0.01312
O11 -0.01495 -0.00664 0.01430
O12 0.00035 0.00579 -0.01102
Ga1 0.00644 0.00465 0.00099
Ga2 0.00642 0.01405 0.00136
Ir1 -0.01824 0.04882 -0.01852
Ir2 -0.00392 -0.00338 0.00104
Ir3 -0.03029 0.07131 -0.02886
Pb1 0.00165 -0.00560 0.00357
Pb2 -0.00152 -0.00001 -0.00049
Pb3 -0.00332 0.00451 -0.00462

O4 moved by 0.00383 -0.01450 0.00001
O1 0.00403 -0.00428 0.00006
O2 0.00937 0.00089 0.00181
O3 -0.00543 -0.00535 -0.00488
O4 -0.04075 0.16108 -0.07223
O5 -0.00233 0.00523 -0.00165
O6 -0.00177 0.00168 -0.00206
O7 0.00200 -0.00413 -0.00607
O8 -0.00430 -0.00727 0.00644
O9 -0.00078 -0.01594 0.01765
O10 -0.00115 0.00372 0.01407
O11 -0.00626 -0.00655 -0.02125
O12 0.00054 -0.00126 0.00810
Ga1 0.01027 0.00629 0.00870
Ga2 0.00008 -0.00988 -0.00168
Ir1 0.01194 -0.04913 0.02196
Ir2 -0.00090 -0.00120 0.00449
Ir3 0.02493 -0.07478 0.02545
Pb1 -0.00042 0.00486 -0.00102
Pb2 0.00168 0.00222 0.00049
Pb3 -0.00074 -0.00621 0.00161

O4 moved by -0.00098 -0.00776 0.01280
O1 0.00442 -0.00378 0.00116
O2 0.00477 0.00193 -0.00174
O3 -0.00021 -0.00105 -0.00251
O4 0.03697 0.15612 -0.22244
O5 0.00075 0.00383 -0.00167
O6 -0.00630 -0.00043 -0.00124
O7 0.00452 -0.00762 0.00068
O8 -0.00556 0.00010 0.00530
O9 0.00085 -0.03132 0.02196
O10 0.00536 -0.00974 0.02109
O11 -0.01163 -0.01287 -0.00644
O12 -0.00373 0.00582 0.00059
Ga1 0.00910 0.00532 0.00445
Ga2 -0.01321 -0.00555 0.01310
Ir1 -0.01976 -0.03646 0.07526
Ir2 0.00164 -0.00267 -0.00036
Ir3 -0.00868 -0.06154 0.08412
Pb1 0.00048 0.00245 0.00323
Pb2 0.00418 -0.00088 0.00096
Pb3 -0.00396 -0.00166 0.00448

O4 moved by 0.00098 0.00776 -0.01280
O1 0.00437 -0.00163 -0.00069
O2 -0.00527 0.00168 -0.00118
O3 0.00213 0.00088 -0.00030
O4 -0.03329 -0.15946 0.21963
O5 0.00192 0.00343 -0.00131
O6 0.00409 0.00033 -0.00088
O7 -0.00502 0.00575 -0.00080
O8 0.00565 -0.00093 -0.00626
O9 0.00080 0.02997 -0.01935
O10 -0.00209 0.01337 -0.01986
O11 -0.00950 -0.00072 -0.00051
O12 0.00490 -0.00178 -0.00345
Ga1 0.00776 0.00570 0.00524
Ga2 0.02094 0.01025 -0.01310
Ir1 0.01004 0.03356 -0.06475
Ir2 -0.00644 -0.00165 0.00581
Ir3 0.00241 0.06065 -0.08984
Pb1 0.00079 -0.00319 -0.00067
Pb2 -0.00381 0.00299 -0.00062
Pb3 -0.00036 0.00078 -0.00714

O5 moved by 0.01500 0.00002 0.00001
O1 0.00735 0.00217 -0.00239
O2 0.00309 0.00070 -0.00001
O3 -0.00165 0.00011 -0.00122
O4 -0.00406 0.00356 -0.00049
O5 -0.14315 0.00328 -0.04374
O6 -0.00124 -0.00994 -0.00579
O7 0.00648 0.01384 -0.00084
O8 0.00382 0.00034 0.00072
O9 -0.00067 0.00051 -0.00186
O10 0.00673 -0.00329 0.00041
O11 0.00696 -0.00591 0.00482
O12 0.00260 0.00101 -0.00122
Ga1 0.02873 -0.01515 0.01942
Ga2 0.00131 -0.00090 0.00057
Ir1 -0.00321 -0.00305 0.00644
Ir2 -0.00748 0.00220 0.00628
Ir3 0.00197 -0.00622 -0.00477
Pb1 -0.00116 0.00170 -0.00141
Pb2 0.00924 0.00123 0.00216
Pb3 0.08434 0.01379 0.02289

O5 moved by -0.01500 -0.00002 -0.00001
O1 0.00148 -0.00736 0.00272
O2 -0.00310 0.00268 -0.00253
O3 0.00375 -0.00027 -0.00125
O4 0.00088 -0.00272 -0.00254
O5 0.13823 0.00205 0.03871
O6 -0.00084 0.00991 0.00346
O7 -0.00680 -0.01558 0.00090
O8 -0.00339 -0.00089 -0.00165
O9 0.00201 -0.00279 0.00489
O10 -0.00247 0.00612 0.00060
O11 -0.02851 -0.00727 -0.01227
O12 -0.00151 0.00301 -0.00135
Ga1 -0.01161 0.02684 -0.00994
Ga2 0.00534 0.00512 -0.00078
Ir1 -0.00322 0.00306 -0.00287
Ir2 0.00271 -0.00677 -0.00099
Ir3 -0.00516 -0.00011 0.00585
Pb1 0.00221 -0.00244 0.00412
Pb2 -0.00871 0.00094 -0.00195
Pb3 -0.08128 -0.01355 -0.02315

O5 moved by -0.00383 0.01450 -0.00001
O1 0.00511 0.00592 -0.00062
O2 0.00547 -0.00223 0.00258
O3 0.00349 0.00064 -0.01063
O4 0.00281 -0.00099 -0.00163
O5 0.03997 -0.19580 0.04722
O6 -0.00501 0.03287 0.01345
O7 0.02235 0.02084 -0.00758
O8 0.00269 -0.00409 -0.00071
O9 0.00456 0.00741 -0.00266
O10 -0.00421 0.00650 0.00443
O11 -0.02229 -0.00863 -0.01070
O12 -0.00351 -0.00212 -0.00070
Ga1 -0.02277 0.09331 -0.04514
Ga2 0.00991 0.00557 -0.00241
Ir1 -0.01280 0.01408 -0.00003
Ir2 -0.00654 -0.00390 0.00580
Ir3 -0.01021 -0.00509 -0.00189
Pb1 0.00203 0.00411 0.00182
Pb2 0.00775 0.02059 0.01788
Pb3 -0.01881 0.01099 -0.00848

O5 moved by 0.00383 -0.01450 0.00001
O1 0.00385 -0.01122 0.00106
O2 -0.00572 0.00565 -0.00513
O3 -0.00137 -0.00066 0.00789
O4 -0.00606 0.00179 -0.00142
O5 -0.03379 0.19692 -0.04202
O6 0.00266 -0.03198 -0.01534
O7 -0.02200 -0.02233 0.00752
O8 -0.00234 0.00354 -0.00027
O9 -0.00365 -0.01012 0.00572
O10 0.00872 -0.00375 -0.00357
O11 0.00094 -0.00482 0.00348
O12 0.00451 0.00598 -0.00188
Ga1 0.03628 -0.07434 0.04847
Ga2 -0.00320 -0.00128 0.00222
Ir1 0.00666 -0.01413 0.00373
Ir2 0.00183 -0.00057 -0.00050
Ir3 0.00698 -0.00127 0.00306
Pb1 -0.00074 -0.00487 0.00075
Pb2 -0.00770 -0.02063 -0.01956
Pb3 0.01414 -0.01191 0.00577

O5 moved by -0.00098 -0.00776 0.01280
O1 -0.00755 -0.00097 0.00743
O2 0.00282 0.00162 -0.00137
O3 -0.00096 -0.00991 0.02073
O4 -0.00149 0.00117 -0.00130
O5 -0.02299 0.13434 -0.11220
O6 -0.00034 -0.01037 -0.00879
O7 -0.02115 -0.02685 0.00067
O8 -0.00528 -0.00302 -0.00026
O9 -0.00409 -0.00643 0.00886
O10 0.00365 0.00212 -0.00240
O11 0.00118 -0.00508 0.00091
O12 0.00579 0.00610 -0.00226
Ga1 0.03116 -0.06604 0.06351
Ga2 -0.00117 -0.00073 -0.00549
Ir1 0.00123 -0.00353 0.00099
Ir2 0.00660 0.00516 0.00156
Ir3 0.00010 -0.00375 0.00595
Pb1 -0.00035 -0.00228 -0.00200
Pb2 0.00184 -0.00528 0.00831
Pb3 0.01100 -0.00628 0.01714

O5 moved by 0.00098 0.00776 -0.01280
O1 0.01638 -0.00432 -0.00698
O2 -0.00289 0.00169 -0.00121
O3 0.00326 0.01015 -0.02407
O4 -0.00169 -0.00041 -0.00176
O5 0.03002 -0.13560 0.11283
O6 -0.00194 0.01032 0.00657
O7 0.02137 0.02542 -0.00049
O8 0.00550 0.00237 -0.00056
O9 0.00510 0.00389 -0.00572
O10 0.00039 0.00095 0.00340
O11 -0.02264 -0.00831 -0.00815
O12 -0.00469 -0.00207 -0.00021
Ga1 -0.01807 0.08553 -0.05839
Ga2 0.00784 0.00515 0.00536
Ir1 -0.00751 0.00361 0.00268
Ir2 -0.01135 -0.00966 0.00376
Ir3 -0.00323 -0.00273 -0.00486
Pb1 0.00134 0.00103 0.00563
Pb2 -0.00149 0.00757 -0.00806
Pb3 -0.01570 0.00540 -0.01978

O6 moved by 0.01500 0.00002 0.00001
O1 0.00378 -0.00519 0.01664
O2 -0.01077 0.00987 -0.01788
O3 -0.00144 -0.00216 -0.00187
O4 0.00245 0.00218 -0.00611
O5 0.00099 -0.00012 -0.00300
O6 -0.25207 -0.01942 0.08182
O7 0.02943 -0.00466 -0.01703
O8 -0.00094 -0.00115 -0.00213
O9 0.05747 -0.01881 0.00431
O10 0.00247 0.00063 0.00406
O11 -0.01022 -0.00368 -0.00233
O12 -0.00212 -0.00325 -0.00749
Ga1 0.02609 -0.00138 -0.01358
Ga2 0.04722 0.00076 -0.04307
Ir1 0.00697 -0.00136 0.00590
Ir2 0.00016 0.00053 0.00736
Ir3 0.10710 0.04302 -0.00409
Pb1 0.00490 -0.00013 0.00088
Pb2 -0.00381 0.00584 0.00006
Pb3 -0.00766 -0.00154 -0.00245

O6 moved by -0.01500 -0.00002 -0.00001
O1 0.00545 -0.00023 -0.01577
O2 0.01071 -0.00630 0.01495
O3 0.00344 0.00205 -0.00085
O4 -0.00591 -0.00141 0.00326
O5 0.00141 0.00780 0.00001
O6 0.24257 0.01189 -0.08843
O7 -0.02871 0.00236 0.01621
O8 0.00126 0.00050 0.00110
O9 -0.05631 0.01713 -0.00124
O10 0.00164 0.00219 -0.00281
O11 -0.01105 -0.00958 -0.00482
O12 0.00290 0.00704 0.00462
Ga1 -0.00923 0.01219 0.02286
Ga2 -0.04300 0.00459 0.04797
Ir1 -0.01304 0.00140 -0.00231
Ir2 -0.00478 -0.00498 -0.00180
Ir3 -0.10133 -0.04345 0.00562
Pb1 -0.00361 -0.00055 0.00173
Pb2 0.00388 -0.00350 -0.00030
Pb3 0.00369 0.00085 -0.00002

O6 moved by -0.00383 0.01450 -0.00001
O1 0.00716 -0.00833 0.00187
O2 0.00346 -0.00208 -0.01057
O3 -0.00224 0.00172 0.00391
O4 -0.00305 -0.00187 -0.00186
O5 -0.00817 0.03412 0.00449
O6 0.04743 -0.11516 -0.08568
O7 -0.02428 -0.00210 0.01340
O8 -0.00079 -0.00006 -0.00049
O9 -0.02519 0.01198 0.00054
O10 0.00769 0.00694 -0.00251
O11 -0.01070 -0.00460 -0.00217
O12 0.00372 0.00132 -0.00378
Ga1 0.00677 0.02927 0.01770
Ga2 -0.01996 0.02565 0.03907
Ir1 -0.00122 0.00103 0.00323
Ir2 -0.00357 -0.00709 -0.00436
Ir3 0.01857 0.05890 0.01395
Pb1 -0.00107 -0.01109 0.00238
Pb2 0.00225 -0.01351 0.01018
Pb3 0.00317 -0.00505 0.00068

O6 moved by 0.00383 -0.01450 0.00001
O1 0.00173 0.00303 -0.00126
O2 -0.00353 0.00568 0.00780
O3 0.00430 -0.00172 -0.00650
O4 -0.00008 0.00269 -0.00113
O5 0.01103 -0.02768 -0.00761
O6 -0.04920 0.11720 0.08534
O7 0.02435 0.00030 -0.01344
O8 0.00117 -0.00052 -0.00045
O9 0.02548 -0.01412 0.00243
O10 -0.00341 -0.00373 0.00319
O11 -0.01060 -0.00876 -0.00508
O12 -0.00254 0.00269 0.00128
Ga1 0.01020 -0.01972 -0.01090
Ga2 0.02609 -0.02191 -0.03805
Ir1 -0.00504 -0.00107 0.00043
Ir2 -0.00117 0.00260 0.00963
Ir3 -0.02185 -0.06544 -0.01257
Pb1 0.00235 0.01038 0.00009
Pb2 -0.00189 0.01583 -0.01000
Pb3 -0.00739 0.00426 -0.00322

O6 moved by -0.00098 -0.00776 0.01280
O1 0.02227 -0.00332 0.03060
O2 -0.00347 -0.01777 0.04484
O3 0.00223 0.00348 -0.00020
O4 -0.00121 0.00221 0.00009
O5 0.00249 -0.00035 -0.00531
O6 0.09721 0.00880 -0.17320
O7 -0.02182 0.00218 0.00634
O8 0.00178 0.00072 0.00103
O9 -0.00376 0.00294 -0.01799
O10 -0.00254 -0.00678 0.00483
O11 -0.01073 -0.00685 -0.00355
O12 0.00653 0.00560 -0.00102
Ga1 0.00245 0.01241 0.03128
Ga2 -0.03958 0.01127 0.06061
Ir1 -0.01254 -0.00280 -0.00454
Ir2 -0.01433 -0.00909 0.00046
Ir3 -0.02311 -0.02709 0.03860
Pb1 0.00203 0.00781 -0.00185
Pb2 -0.00103 0.01587 -0.01199
Pb3 -0.00288 0.00076 0.00097

O6 moved by 0.00098 0.00776 -0.01280
O1 -0.01399 -0.00222 -0.03077
O2 0.00337 0.02070 -0.04616
O3 -0.00018 -0.00351 -0.00242
O4 -0.00204 -0.00142 -0.00306
O5 0.00007 0.00780 0.00237
O6 -0.09651 -0.00924 0.16787
O7 0.02197 -0.00428 -0.00620
O8 -0.00139 -0.00127 -0.00198
O9 0.00513 -0.00540 0.02109
O10 0.00698 0.01024 -0.00402
O11 -0.01052 -0.00650 -0.00366
O12 -0.00557 -0.00172 -0.00150
Ga1 0.01459 -0.00237 -0.02221
Ga2 0.04297 -0.00511 -0.05786
Ir1 0.00608 0.00278 0.00818
Ir2 0.00977 0.00467 0.00475
Ir3 0.01976 0.02061 -0.03729
Pb1 -0.00078 -0.00851 0.00446
Pb2 0.00151 -0.01373 0.01192
Pb3 -0.00121 -0.00152 -0.00350

O7 moved by 0.01500 0.00002 0.00001
O1 0.01284 -0.00544 -0.00167
O2 -0.00055 0.00608 -0.00269
O3 -0.00139 0.01201 0.02212
O4 -0.00129 -0.00180 0.00284
O5 0.00796 0.02833 -0.01100
O6 0.02736 -0.01722 -0.03459
O7 -0.15525 0.01459 0.09087
O8 -0.00094 -0.00126 0.00372
O9 0.00456 -0.00036 0.00916
O10 0.00091 0.00080 -0.00327
O11 -0.00874 -0.00887 -0.00686
O12 -0.02048 -0.01661 -0.01713
Ga1 0.01540 0.00230 0.00703
Ga2 -0.00304 -0.00101 0.00033
Ir1 0.00052 0.00128 0.00147
Ir2 0.06944 -0.00620 -0.04542
Ir3 0.04842 -0.00350 -0.01394
Pb1 -0.00536 0.00396 -0.00338
Pb2 -0.00113 -0.00236 -0.00114
Pb3 0.01076 -0.00474 0.00351

O7 moved by -0.01500 -0.00002 -0.00001
O1 -0.00407 0.00000 0.00187
O2 0.00031 -0.00260 0.00016
O3 0.00355 -0.01197 -0.02472
O4 -0.00204 0.00243 -0.00581
O5 -0.00530 -0.02110 0.00794
O6 -0.03085 0.01772 0.03348
O7 0.16074 -0.01334 -0.08801
O8 0.00126 0.00069 -0.00453
O9 -0.00324 -0.00184 -0.00605
O10 0.00325 0.00234 0.00416
O11 -0.01236 -0.00494 -0.00045
O12 0.02116 0.02034 0.01428
Ga1 -0.00328 0.00704 0.00185
Ga2 0.00979 0.00519 -0.00064
Ir1 -0.00657 -0.00130 0.00211
Ir2 -0.07347 0.00115 0.04845
Ir3 -0.05201 -0.00351 0.01486
Pb1 0.00658 -0.00452 0.00585
Pb2 0.00140 0.00453 0.00115
Pb3 -0.01484 0.00367 -0.00597

O7 moved by -0.00383 0.01450 -0.00001
O1 0.00536 -0.00170 -0.00160
O2 -0.00061 0.00238 0.00040
O3 -0.00009 0.00056 0.01097
O4 -0.00219 0.00422 -0.00855
O5 0.01372 0.02263 -0.01214
O6 -0.01201 0.00227 0.00967
O7 0.05449 -0.21136 -0.10209
O8 0.00460 -0.00196 -0.01357
O9 0.00055 0.00140 0.00217
O10 -0.00073 0.00830 0.01020
O11 -0.01523 -0.00221 0.00121
O12 -0.00635 -0.00397 0.02668
Ga1 0.00704 0.01929 0.00246
Ga2 0.00669 0.00101 -0.00178
Ir1 -0.00409 -0.00306 0.00472
Ir2 -0.01942 0.05989 0.02495
Ir3 -0.02461 0.09323 0.04658
Pb1 0.00162 0.00104 0.00985
Pb2 0.00049 -0.00502 -0.00374
Pb3 -0.00923 0.01304 -0.00639

O7 moved by 0.00383 -0.01450 0.00001
O1 0.00374 -0.00362 0.00205
O2 0.00048 0.00110 -0.00292
O3 0.00203 -0.00039 -0.01363
O4 -0.00110 -0.00321 0.00504
O5 -0.01128 -0.01542 0.00936
O6 0.00963 -0.00247 -0.01198
O7 -0.05401 0.20704 0.09487
O8 -0.00412 0.00118 0.01216
O9 0.00077 -0.00364 0.00097
O10 0.00451 -0.00490 -0.00881
O11 -0.00547 -0.01117 -0.00867
O12 0.00723 0.00810 -0.02871
Ga1 0.00922 -0.00844 0.00710
Ga2 0.00003 0.00325 0.00165
Ir1 -0.00212 0.00296 -0.00116
Ir2 0.01461 -0.06494 -0.01905
Ir3 0.02049 -0.09500 -0.03975
Pb1 -0.00038 -0.00164 -0.00731
Pb2 -0.00021 0.00722 0.00365
Pb3 0.00597 -0.01601 0.00514

O7 moved by -0.00098 -0.00776 0.01280
O1 0.00848 -0.00216 0.00102
O2 0.00055 0.00061 -0.00115
O3 0.00346 0.00731 0.01124
O4 -0.00207 0.00428 0.00536
O5 -0.00748 -0.01847 0.00244
O6 -0.01550 0.01036 0.00988
O7 0.07716 0.04356 -0.22494
O8 -0.00388 0.00394 0.00986
O9 -0.00294 -0.00116 0.00089
O10 0.00735 -0.00967 -0.00710
O11 -0.00744 -0.01426 -0.00124
O12 -0.00632 0.02911 0.00925
Ga1 0.00584 -0.00285 0.01370
Ga2 0.00356 0.00042 -0.00361
Ir1 -0.00505 0.00310 0.00048
Ir2 -0.04549 -0.02091 0.10302
Ir3 -0.01219 -0.02602 0.06033
Pb1 -0.00084 -0.00049 -0.00312
Pb2 -0.00128 0.00517 0.00290
Pb3 0.00409 -0.01187 0.01077

O7 moved by 0.00098 0.00776 -0.01280
O1 0.00049 -0.00333 -0.00053
O2 -0.00068 0.00289 -0.00137
O3 -0.00149 -0.00746 -0.01392
O4 -0.00096 -0.00323 -0.00797
O5 0.01003 0.02559 -0.00562
O6 0.01304 -0.01034 -0.01247
O7 -0.08168 -0.04113 0.23013
O8 0.00442 -0.00457 -0.01155
O9 0.00435 -0.00102 0.00225
O10 -0.00352 0.01277 0.00837
O11 -0.01401 0.00149 -0.00604
O12 0.00742 -0.02533 -0.01234
Ga1 0.01058 0.01371 -0.00405
Ga2 0.00297 0.00379 0.00345
Ir1 -0.00115 -0.00314 0.00330
Ir2 0.04484 0.01434 -0.10361
Ir3 0.00921 0.01892 -0.05888
Pb1 0.00204 -0.00008 0.00554
Pb2 0.00155 -0.00289 -0.00289
Pb3 -0.00744 0.00901 -0.01183

O8 moved by 0.01500 0.00002 0.00001
O1 0.00757 -0.00545 0.00585
O2 0.00928 -0.00791 -0.00016
O3 0.00624 0.00957 0.00032
O4 -0.00003 0.00538 -0.00505
O5 0.00488 0.00721 -0.00542
O6 -0.00222 -0.00132 -0.00016
O7 -0.00127 0.00330 -0.00235
O8 -0.16411 0.04061 -0.04206
O9 0.00247 0.00230 0.00161
O10 0.00130 -0.00317 0.00054
O11 -0.03183 -0.02176 -0.01044
O12 0.01211 0.00244 -0.01008
Ga1 0.00776 0.00696 0.00899
Ga2 0.00070 0.00296 -0.00818
Ir1 0.04887 -0.00912 0.01222
Ir2 0.04994 -0.02574 0.03453
Ir3 -0.00392 -0.01186 -0.00479
Pb1 0.05305 0.00698 0.01562
Pb2 0.00135 0.00135 0.00782
Pb3 -0.00214 -0.00277 0.00118

O8 moved by -0.01500 -0.00002 -0.00001
O1 0.00146 -0.00023 -0.00537
O2 -0.00976 0.01189 -0.00240
O3 -0.00397 -0.00958 -0.00299
O4 -0.00336 -0.00455 0.00179
O5 -0.00232 0.00012 0.00237
O6 -0.00002 0.00130 -0.00213
O7 0.00094 -0.00512 0.00241
O8 0.16878 -0.03832 0.04357
O9 -0.00128 -0.00452 0.00148
O10 0.00284 0.00605 0.00068
O11 0.01071 0.00851 0.00360
O12 -0.01085 0.00129 0.00733
Ga1 0.00909 0.00413 0.00077
Ga2 0.00602 0.00125 0.00799
Ir1 -0.05573 0.00912 -0.00928
Ir2 -0.05461 0.01959 -0.02885
Ir3 0.00085 0.00537 0.00588
Pb1 -0.05584 -0.00905 -0.01509
Pb2 -0.00103 0.00088 -0.00783
Pb3 -0.00192 0.00187 -0.00393

O8 moved by -0.00383 0.01450 -0.00001
O1 0.00369 -0.00289 -0.00012
O2 -0.00611 0.01433 0.00477
O3 -0.00550 0.00644 -0.00632
O4 -0.00058 0.00629 0.00428
O5 0.00107 -0.00099 -0.00577
O6 -0.00166 0.00031 -0.00030
O7 -0.00075 -0.00393 0.00421
O8 0.07993 -0.30992 -0.02087
O9 0.00147 -0.00177 -0.00044
O10 0.00454 0.00286 -0.00669
O11 -0.01408 0.01854 -0.00113
O12 -0.01151 0.01634 0.00517
Ga1 0.00812 0.00846 0.00488
Ga2 0.00415 0.00283 0.00011
Ir1 -0.03901 0.12997 0.03269
Ir2 -0.01941 0.10062 -0.02018
Ir3 -0.00337 -0.00045 0.00142
Pb1 -0.00146 0.00487 0.00352
Pb2 0.00455 -0.00108 0.00268
Pb3 -0.00407 0.00916 -0.00191

O8 moved by 0.00383 -0.01450 0.00001
O1 0.00532 -0.00216 0.00065
O2 0.00541 -0.01032 -0.00713
O3 0.00762 -0.00691 0.00393
O4 -0.00235 -0.00519 -0.00734
O5 0.00171 0.00815 0.00269
O6 -0.00064 -0.00040 -0.00196
O7 0.00058 0.00186 -0.00431
O8 -0.08260 0.30841 0.01081
O9 -0.00025 -0.00043 0.00335
O10 -0.00046 0.00031 0.00748
O11 -0.00639 -0.03176 -0.00505
O12 0.01328 -0.01260 -0.00827
Ga1 0.00874 0.00270 0.00494
Ga2 0.00252 0.00149 -0.00034
Ir1 0.03127 -0.11869 -0.02417
Ir2 0.01772 -0.11555 0.02947
Ir3 0.00046 -0.00611 -0.00022
Pb1 0.00237 -0.00605 -0.00113
Pb2 -0.00408 0.00316 -0.00244
Pb3 -0.00025 -0.00990 -0.00097

O8 moved by -0.00098 -0.00776 0.01280
O1 0.00292 -0.00055 -0.00097
O2 0.00418 -0.00441 -0.00524
O3 0.00522 -0.00720 -0.00119
O4 -0.00206 -0.00931 -0.00183
O5 0.00178 0.00543 0.00167
O6 -0.00200 -0.00031 -0.00064
O7 0.00405 -0.01090 0.00302
O8 -0.04795 0.13636 -0.10727
O9 -0.00031 -0.00162 0.00125
O10 -0.00150 0.00736 0.00582
O11 -0.00838 -0.01882 -0.01753
O12 0.00348 0.01058 -0.00340
Ga1 0.00959 0.00840 0.00316
Ga2 0.00302 0.00289 -0.00109
Ir1 0.00931 -0.03329 0.04968
Ir2 0.00926 -0.07254 0.07779
Ir3 -0.00161 -0.00511 -0.00514
Pb1 0.00810 -0.00396 0.00996
Pb2 0.00337 0.00035 0.00161
Pb3 -0.00048 -0.00336 -0.00968

O8 moved by 0.00098 0.00776 -0.01280
O1 0.00610 -0.00479 0.00139
O2 -0.00444 0.00779 0.00276
O3 -0.00311 0.00692 -0.00148
O4 -0.00086 0.01081 -0.00132
O5 0.00088 0.00183 -0.00497
O6 -0.00024 0.00030 -0.00168
O7 -0.00418 0.00854 -0.00268
O8 0.04461 -0.13114 0.10540
O9 0.00152 -0.00062 0.00175
O10 0.00544 -0.00417 -0.00474
O11 -0.01281 0.00533 0.01013
O12 -0.00230 -0.00617 0.00106
Ga1 0.00746 0.00269 0.00669
Ga2 0.00354 0.00133 0.00088
Ir1 -0.01523 0.03309 -0.04685
Ir2 -0.01152 0.06183 -0.07031
Ir3 -0.00145 -0.00147 0.00615
Pb1 -0.00670 0.00316 -0.00742
Pb2 -0.00307 0.00196 -0.00157
Pb3 -0.00365 0.00276 0.00680

O9 moved by 0.01500 0.00002 0.00001
O1 -0.00134 -0.00600 0.00265
O2 0.00335 0.00547 -0.00087
O3 -0.00032 0.00357 0.01707
O4 -0.00279 0.00185 -0.00097
O5 -0.00002 0.00758 -0.00464
O6 0.05580 -0.01168 -0.00889
O7 0.00385 0.00003 -0.00329
O8 0.00204 0.00108 -0.00056
O9 -0.24294 -0.01844 0.01026
O10 0.00092 0.00291 -0.00270
O11 -0.01135 -0.00832 -0.00412
O12 0.01985 0.01038 0.00559
Ga1 0.01513 0.00344 0.00469
Ga2 0.01558 -0.00110 0.01106
Ir1 -0.00208 -0.00166 0.00288
Ir2 -0.00210 -0.00057 0.00095
Ir3 0.14474 0.01489 -0.02088
Pb1 0.00770 -0.00561 -0.00845
Pb2 -0.00028 0.00386 0.00204
Pb3 -0.00572 -0.00167 -0.00183

O9 moved by -0.01500 -0.00002 -0.00001
O1 0.01045 0.00070 -0.00216
O2 -0.00376 -0.00221 -0.00166
O3 0.00230 -0.00366 -0.01974
O4 -0.00017 -0.00079 -0.00235
O5 0.00266 -0.00022 0.00161
O6 -0.05798 0.01061 0.00638
O7 -0.00396 -0.00181 0.00354
O8 -0.00172 -0.00169 -0.00037
O9 0.25826 0.02321 -0.00796
O10 0.00340 0.00009 0.00364
O11 -0.00992 -0.00491 -0.00311
O12 -0.01981 -0.00643 -0.00790
Ga1 0.00157 0.00752 0.00493
Ga2 -0.00830 0.00424 -0.00983
Ir1 -0.00403 0.00161 0.00100
Ir2 -0.00289 -0.00404 0.00424
Ir3 -0.16202 -0.02628 0.02184
Pb1 -0.00635 0.00486 0.01101
Pb2 0.00075 -0.00151 -0.00244
Pb3 0.00152 0.00070 -0.00069

O9 moved by -0.00383 0.01450 -0.00001
O1 0.00064 -0.00460 0.00271
O2 0.00348 0.00886 -0.00148
O3 0.00028 -0.00234 -0.00897
O4 0.02349 0.02144 -0.02110
O5 0.00333 0.01197 -0.00085
O6 -0.03253 0.01118 0.00923
O7 -0.00049 0.00146 0.00246
O8 0.00301 -0.00045 -0.00066
O9 0.04328 -0.14864 0.03672
O10 -0.00081 -0.00139 0.00151
O11 -0.00829 -0.00527 -0.00286
O12 -0.00742 0.01299 0.00865
Ga1 0.00842 0.00030 0.00302
Ga2 -0.01433 0.03566 -0.02291
Ir1 -0.00700 -0.00280 0.00108
Ir2 -0.00718 -0.00514 0.00339
Ir3 0.00095 0.04681 -0.01054
Pb1 -0.00747 0.01661 0.00928
Pb2 -0.00017 0.00866 -0.00680
Pb3 -0.00115 -0.00531 -0.00191

O9 moved by 0.00383 -0.01450 0.00001
O1 0.00821 -0.00083 -0.00229
O2 -0.00367 -0.00531 -0.00108
O3 0.00178 0.00222 0.00608
O4 -0.02722 -0.02108 0.01872
O5 -0.00053 -0.00441 -0.00214
O6 0.03136 -0.01144 -0.01176
O7 0.00009 -0.00350 -0.00253
O8 -0.00263 -0.00015 -0.00033
O9 -0.04507 0.14794 -0.03926
O10 0.00481 0.00434 -0.00044
O11 -0.01293 -0.00804 -0.00431
O12 0.00828 -0.00905 -0.01098
Ga1 0.00846 0.01066 0.00669
Ga2 0.02299 -0.03418 0.02629
Ir1 0.00066 0.00271 0.00245
Ir2 0.00239 0.00069 0.00190
Ir3 -0.00330 -0.05270 0.01213
Pb1 0.00871 -0.01578 -0.00551
Pb2 0.00064 -0.00659 0.00700
Pb3 -0.00302 0.00450 -0.00065

O9 moved by -0.00098 -0.00776 0.01280
O1 0.00601 0.00105 -0.00177
O2 -0.00091 0.00054 0.00750
O3 0.01182 0.00843 0.02783
O4 -0.03273 -0.03085 0.01717
O5 -0.00225 -0.00587 0.00310
O6 0.00686 -0.00391 -0.02474
O7 0.00578 -0.00019 0.00057
O8 -0.00158 -0.00210 -0.00159
O9 0.03343 0.12007 -0.17618
O10 0.00547 0.00353 0.00309
O11 -0.01223 -0.00666 -0.00311
O12 -0.01063 0.00128 -0.00555
Ga1 0.00961 0.01022 0.00219
Ga2 0.02258 -0.02739 0.03643
Ir1 -0.01332 -0.00162 0.00182
Ir2 -0.00678 -0.00591 0.00335
Ir3 -0.02637 -0.03844 0.06351
Pb1 0.00081 -0.00783 0.00959
Pb2 0.00574 -0.01704 0.03515
Pb3 -0.00131 0.00270 0.00162

O9 moved by 0.00098 0.00776 -0.01280
O1 0.00278 -0.00651 0.00229
O2 0.00048 0.00297 -0.01027
O3 -0.00930 -0.00828 -0.03004
O4 0.02850 0.03036 -0.01950
O5 0.00501 0.01339 -0.00619
O6 -0.00910 0.00412 0.02238
O7 -0.00592 -0.00166 -0.00050
O8 0.00208 0.00161 0.00070
O9 -0.03599 -0.11808 0.17883
O10 -0.00133 -0.00058 -0.00206
O11 -0.00899 -0.00672 -0.00410
O12 0.01161 0.00284 0.00304
Ga1 0.00724 0.00066 0.00747
Ga2 -0.01292 0.02743 -0.03281
Ir1 0.00725 0.00166 0.00144
Ir2 0.00213 0.00147 0.00193
Ir3 0.02301 0.03155 -0.06282
Pb1 0.00048 0.00704 -0.00727
Pb2 -0.00410 0.02028 -0.03840
Pb3 -0.00292 -0.00355 -0.00415

O10 moved by 0.01500 0.00002 0.00001
O1 0.00820 -0.00247 0.00213
O2 -0.00266 -0.00314 0.01310
O3 0.00077 -0.00074 -0.00236
O4 -0.02375 -0.00211 -0.00034
O5 0.00578 -0.00162 -0.00245
O6 -0.00062 0.00585 -0.00311
O7 -0.00128 -0.00400 0.00446
O8 -0.00061 0.00204 -0.00315
O9 -0.00070 -0.00449 0.00360
O10 -0.17410 0.01779 0.00634
O11 -0.00684 -0.00885 -0.00371
O12 -0.00075 0.00897 -0.00500
Ga1 0.00872 0.00471 -0.00003
Ga2 -0.00324 0.00525 0.00132
Ir1 0.08104 0.00125 -0.02084
Ir2 -0.00509 -0.00014 0.00338
Ir3 0.08146 -0.02041 -0.00247
Pb1 -0.00126 -0.00073 0.00157
Pb2 0.03169 -0.00047 0.00566
Pb3 0.00322 0.00330 0.00187

O10 moved by -0.01500 -0.00002 -0.00001
O1 0.00050 -0.00319 -0.00183
O2 0.00228 0.00663 -0.01614
O3 0.00131 0.00069 -0.00033
O4 0.01996 0.00289 -0.00267
O5 -0.00343 0.00930 -0.00035
O6 -0.00144 -0.00586 0.00090
O7 0.00106 0.00199 -0.00441
O8 0.00096 -0.00271 0.00218
O9 0.00176 0.00198 -0.00027
O10 0.18032 -0.01446 -0.00239
O11 -0.01453 -0.00438 -0.00355
O12 0.00171 -0.00491 0.00241
Ga1 0.00811 0.00621 0.00974
Ga2 0.01009 -0.00083 -0.00138
Ir1 -0.08494 -0.00062 0.02190
Ir2 0.00052 -0.00434 0.00188
Ir3 -0.08394 0.01273 0.00458
Pb1 0.00251 -0.00004 0.00094
Pb2 -0.03525 0.00309 -0.00674
Pb3 -0.00756 -0.00417 -0.00448

O10 moved by -0.00383 0.01450 -0.00001
O1 0.00931 0.00161 0.00295
O2 0.00010 0.00197 -0.01543
O3 0.00249 0.00118 -0.00030
O4 0.00330 -0.00131 -0.01632
O5 -0.00451 0.00902 0.00157
O6 -0.00204 0.00360 -0.00713
O7 -0.00051 0.00599 -0.00981
O8 -0.00403 -0.00080 0.00629
O9 0.00234 -0.00275 0.00197
O10 0.06224 -0.13964 0.07792
O11 -0.00747 -0.00176 -0.00895
O12 -0.00200 -0.00116 0.00361
Ga1 0.00756 0.00071 0.00892
Ga2 0.00594 0.00048 -0.00240
Ir1 -0.02984 0.05061 -0.01495
Ir2 -0.00164 -0.00737 0.00060
Ir3 -0.03048 0.06805 -0.01358
Pb1 -0.00152 0.00146 -0.00498
Pb2 -0.00958 0.01558 -0.00256
Pb3 0.00034 -0.00548 -0.00742

O10 moved by 0.00383 -0.01450 0.00001
O1 -0.00044 -0.00696 -0.00254
O2 -0.00037 0.00127 0.01286
O3 -0.00038 -0.00125 -0.00245
O4 -0.00670 0.00216 0.01347
O5 0.00697 -0.00161 -0.00436
O6 -0.00032 -0.00368 0.00502
O7 0.00040 -0.00833 0.01025
O8 0.00449 0.00021 -0.00758
O9 -0.00103 0.00060 0.00113
O10 -0.05990 0.14513 -0.08192
O11 -0.01340 -0.01107 0.00157
O12 0.00332 0.00512 -0.00644
Ga1 0.00924 0.01021 0.00079
Ga2 0.00089 0.00388 0.00226
Ir1 0.02368 -0.05034 0.01917
Ir2 -0.00331 0.00298 0.00486
Ir3 0.02921 -0.07816 0.01886
Pb1 0.00276 -0.00215 0.00749
Pb2 0.00941 -0.01327 0.00257
Pb3 -0.00450 0.00526 0.00499

O10 moved by -0.00098 -0.00776 0.01280
O1 0.00401 -0.00452 -0.00194
O2 0.00393 -0.00506 0.02384
O3 0.00140 -0.00038 -0.00168
O4 -0.00429 -0.01167 0.01812
O5 0.00345 0.00530 -0.00363
O6 0.00222 -0.00499 0.00616
O7 -0.00286 0.00342 0.00127
O8 0.00256 -0.00663 -0.00228
O9 -0.00274 0.00065 0.00331
O10 0.00545 0.14789 -0.25209
O11 -0.01426 -0.00239 0.00279
O12 0.00695 -0.00001 0.01012
Ga1 0.00668 0.00490 0.00419
Ga2 0.00108 0.00383 0.00125
Ir1 -0.01125 -0.03982 0.08833
Ir2 -0.00326 -0.00127 0.00578
Ir3 -0.00086 -0.07242 0.07480
Pb1 0.00240 -0.00282 0.00214
Pb2 0.00204 -0.00794 0.01455
Pb3 -0.00263 -0.00608 0.00498

O10 moved by 0.00098 0.00776 -0.01280
O1 0.00491 -0.00086 0.00239
O2 -0.00455 0.00864 -0.02737
O3 0.00067 0.00036 -0.00106
O4 0.00229 0.01210 -0.02137
O5 -0.00066 0.00177 0.00066
O6 -0.00439 0.00474 -0.00834
O7 0.00255 -0.00523 -0.00088
O8 -0.00221 0.00631 0.00111
O9 0.00397 -0.00275 -0.00037
O10 -0.00823 -0.14090 0.25504
O11 -0.00660 -0.01077 -0.00992
O12 -0.00572 0.00419 -0.01214
Ga1 0.01007 0.00604 0.00540
Ga2 0.00569 0.00043 -0.00137
Ir1 0.00901 0.04260 -0.09312
Ir2 -0.00130 -0.00323 -0.00039
Ir3 -0.00012 0.05907 -0.06668
Pb1 -0.00121 0.00202 0.00043
Pb2 -0.00249 0.00997 -0.01460
Pb3 -0.00165 0.00548 -0.00745

O11 moved by 0.01500 0.00002 0.00001
O1 0.00006 0.02563 -0.00548
O2 -0.00193 0.00452 -0.00071
O3 0.00896 0.00093 -0.00481
O4 -0.00227 -0.00419 -0.00571
O5 0.01925 -0.00380 0.00963
O6 -0.00068 0.00008 -0.00117
O7 0.00161 -0.00535 0.00141
O8 -0.02087 -0.00972 -0.00525
O9 -0.00012 0.00108 0.00089
O10 0.00595 0.00549 -0.00107
O11 -0.14086 0.03518 -0.03050
O12 -0.00039 0.00486 -0.00489
Ga1 -0.00164 -0.00989 -0.00475
Ga2 0.00302 0.00526 0.00125
Ir1 0.04962 -0.00106 0.01603
Ir2 0.08052 -0.03849 0.03299
Ir3 -0.00066 -0.00251 0.00179
Pb1 0.00148 -0.00585 0.00294
Pb2 -0.00048 -0.00233 0.00102
Pb3 -0.00056 0.00014 -0.00362

O11 moved by -0.01500 -0.00002 -0.00001
O1 0.00862 -0.03108 0.00589
O2 0.00187 -0.00125 -0.00188
O3 -0.00648 -0.00078 0.00192
O4 -0.00098 0.00512 0.00256
O5 -0.01625 0.01085 -0.01213
O6 -0.00153 -0.00005 -0.00107
O7 -0.00201 0.00377 -0.00100
O8 0.02169 0.00942 0.00449
O9 0.00132 -0.00334 0.00211
O10 -0.00172 -0.00267 0.00234
O11 0.11896 -0.05205 0.02380
O12 0.00148 -0.00106 0.00238
Ga1 0.01979 0.02145 0.01493
Ga2 0.00362 -0.00093 -0.00139
Ir1 -0.05587 0.00080 -0.01264
Ir2 -0.08678 0.03685 -0.02923
Ir3 -0.00245 -0.00383 -0.00086
Pb1 -0.00025 0.00497 -0.00052
Pb2 0.00079 0.00470 -0.00090
Pb3 -0.00382 -0.00089 0.00118

O11 moved by -0.00383 0.01450 -0.00001
O1 0.00255 0.03293 -0.01492
O2 -0.00067 0.00022 -0.00140
O3 0.00446 -0.00147 -0.00173
O4 0.00112 0.00209 -0.00671
O5 -0.00270 0.00391 -0.00362
O6 0.00159 0.00278 0.00063
O7 -0.00271 0.00425 -0.00695
O8 -0.00910 0.02352 -0.00158
O9 -0.00083 -0.00076 0.00214
O10 -0.00120 0.00446 0.00800
O11 0.06795 -0.30402 0.01715
O12 0.00265 0.00159 0.00408
Ga1 -0.00350 0.01179 0.00602
Ga2 0.00280 -0.00035 0.00002
Ir1 -0.01022 0.09122 0.01729
Ir2 -0.04167 0.12544 -0.01504
Ir3 -0.00202 -0.00558 -0.00335
Pb1 -0.00062 0.00317 0.00454
Pb2 -0.00441 0.00045 -0.00547
Pb3 -0.00348 0.00434 0.00090

O11 moved by 0.00383 -0.01450 0.00001
O1 0.00696 -0.03727 0.01514
O2 0.00056 0.00341 -0.00106
O3 -0.00250 0.00121 -0.00084
O4 -0.00418 -0.00150 0.00383
O5 0.00506 0.00362 0.00027
O6 -0.00389 -0.00285 -0.00288
O7 0.00203 -0.00603 0.00698
O8 0.00936 -0.02393 -0.00030
O9 0.00210 -0.00152 0.00085
O10 0.00510 -0.00163 -0.00700
O11 -0.08380 0.28892 -0.01637
O12 -0.00159 0.00287 -0.00651
Ga1 0.02148 0.00027 0.00416
Ga2 0.00386 0.00465 -0.00045
Ir1 0.00325 -0.10043 -0.01701
Ir2 0.03147 -0.12094 0.01663
Ir3 -0.00108 -0.00102 0.00409
Pb1 0.00175 -0.00398 -0.00207
Pb2 0.00502 0.00133 0.00569
Pb3 -0.00095 -0.00519 -0.00319

O11 moved by -0.00098 -0.00776 0.01280
O1 0.00461 -0.02458 0.00224
O2 0.00097 0.00207 -0.00110
O3 -0.00501 -0.00010 -0.00066
O4 -0.00770 0.01472 0.00744
O5 0.00718 0.00077 -0.00027
O6 -0.00159 0.00001 -0.00101
O7 -0.00188 0.00085 0.00770
O8 0.00345 -0.01090 -0.01338
O9 0.00114 -0.00126 0.00207
O10 0.00276 -0.00586 0.00046
O11 -0.04598 0.14885 -0.12901
O12 0.00540 -0.01045 -0.00280
Ga1 0.00958 0.00028 0.01420
Ga2 0.00580 0.00188 -0.00171
Ir1 0.00404 -0.04613 0.04007
Ir2 0.02172 -0.06933 0.06857
Ir3 -0.00222 -0.00188 0.00002
Pb1 0.00039 0.00141 -0.00427
Pb2 0.00289 0.00440 0.00334
Pb3 -0.00554 -0.00476 0.00810

O11 moved by 0.00098 0.00776 -0.01280
O1 0.00462 0.01977 -0.00160
O2 -0.00115 0.00141 -0.00146
O3 0.00713 0.00002 -0.00192
O4 0.00465 -0.01402 -0.01067
O5 -0.00439 0.00663 -0.00289
O6 -0.00060 -0.00007 -0.00132
O7 0.00180 -0.00275 -0.00805
O8 -0.00306 0.01035 0.01237
O9 0.00014 -0.00101 0.00095
O10 0.00106 0.00836 0.00075
O11 0.02896 -0.16792 0.12252
O12 -0.00451 0.01512 -0.00017
Ga1 0.00747 0.01109 -0.00428
Ga2 0.00084 0.00232 0.00147
Ir1 -0.01042 0.04622 -0.03614
Ir2 -0.03037 0.07002 -0.06477
Ir3 -0.00092 -0.00487 0.00102
Pb1 0.00064 -0.00211 0.00673
Pb2 -0.00254 -0.00225 -0.00332
Pb3 0.00065 0.00368 -0.00924

O12 moved by 0.01500 0.00002 0.00001
O1 0.01695 0.00986 0.00698
O2 0.00166 -0.00070 0.00018
O3 0.00456 -0.00127 -0.01326
O4 -0.00290 -0.00005 -0.00710
O5 0.00346 -0.00002 0.00265
O6 -0.00371 0.00241 0.00723
O7 -0.02103 -0.01378 -0.01704
O8 0.01197 -0.00988 -0.00184
O9 0.02093 -0.00393 -0.01204
O10 0.00084 -0.00171 0.00617
O11 -0.01157 -0.00461 0.00333
O12 -0.12922 0.06137 0.09687
Ga1 0.00740 0.01136 0.00129
Ga2 0.00073 0.00479 -0.00295
Ir1 -0.00620 0.00145 -0.00469
Ir2 0.04436 -0.00682 -0.03633
Ir3 0.06694 -0.03084 -0.03384
Pb1 -0.00063 -0.01093 0.00753
Pb2 -0.00288 -0.00782 0.00198
Pb3 -0.00165 0.00111 -0.00517

O12 moved by -0.01500 -0.00002 -0.00001
O1 -0.00800 -0.01503 -0.00682
O2 -0.00174 0.00420 -0.00257
O3 -0.00289 0.00117 0.01106
O4 -0.00036 0.00081 0.00371
O5 -0.00066 0.00720 -0.00557
O6 0.00135 -0.00273 -0.00970
O7 0.02063 0.01128 0.01734
O8 -0.01102 0.00962 0.00142
O9 -0.01877 0.00179 0.01448
O10 0.00328 0.00444 -0.00477
O11 -0.00969 -0.00850 -0.01045
O12 0.12986 -0.05780 -0.09959
Ga1 0.00951 -0.00029 0.00834
Ga2 0.00604 -0.00015 0.00263
Ir1 -0.00034 -0.00169 0.00817
Ir2 -0.04951 0.00304 0.04230
Ir3 -0.07086 0.02447 0.03420
Pb1 0.00279 0.01014 -0.00504
Pb2 0.00306 0.00991 -0.00172
Pb3 -0.00267 -0.00189 0.00256

O12 moved by -0.00383 0.01450 -0.00001
O1 0.00420 -0.00583 -0.00381
O2 -0.00110 0.00153 -0.00038
O3 0.00315 0.00067 -0.00336
O4 -0.00381 0.00339 0.00543
O5 -0.00012 0.00030 -0.00063
O6 -0.00543 -0.00262 -0.00075
O7 -0.01262 -0.00852 0.02703
O8 -0.00249 0.01713 0.01869
O9 0.00375 0.01281 0.01261
O10 0.00899 0.00083 -0.00324
O11 -0.00749 -0.00677 -0.01944
O12 0.09042 -0.21907 -0.13098
Ga1 0.01101 0.00966 0.01199
Ga2 0.00609 0.00215 -0.00745
Ir1 -0.00857 -0.00642 0.00449
Ir2 -0.02412 0.06475 0.02617
Ir3 -0.06082 0.13218 0.06041
Pb1 0.00155 -0.00148 -0.00348
Pb2 -0.00007 -0.00016 0.00544
Pb3 -0.00252 0.00545 0.00124

O12 moved by 0.00383 -0.01450 0.00001
O1 0.00512 0.00057 0.00439
O2 0.00097 0.00197 -0.00211
O3 -0.00118 -0.00073 0.00060
O4 0.00075 -0.00252 -0.00899
O5 0.00286 0.00706 -0.00242
O6 0.00322 0.00268 -0.00154
O7 0.01247 0.00658 -0.02768
O8 0.00233 -0.01711 -0.01896
O9 -0.00231 -0.01498 -0.00961
O10 -0.00507 0.00200 0.00498
O11 -0.01371 -0.00600 0.01249
O12 -0.09185 0.22913 0.13720
Ga1 0.00548 0.00121 -0.00248
Ga2 0.00051 0.00208 0.00744
Ir1 0.00223 0.00612 -0.00080
Ir2 0.01876 -0.06877 -0.02050
Ir3 0.06100 -0.14692 -0.06846
Pb1 -0.00006 0.00100 0.00619
Pb2 0.00025 0.00238 -0.00563
Pb3 -0.00176 -0.00575 -0.00413

O12 moved by -0.00098 -0.00776 0.01280
O1 -0.01107 -0.00873 0.00522
O2 0.00016 0.00237 -0.00182
O3 0.00334 0.00088 0.00307
O4 0.00496 -0.00815 -0.00643
O5 0.00179 0.00677 -0.00355
O6 -0.00347 -0.00276 -0.00547
O7 -0.00280 0.02675 0.01150
O8 -0.00813 -0.00388 -0.01084
O9 0.00096 0.00222 0.00066
O10 -0.00468 0.00584 0.01432
O11 -0.01523 -0.00266 0.00444
O12 0.06403 0.01205 -0.26189
Ga1 0.00683 0.00332 0.00808
Ga2 0.00058 -0.00174 -0.00094
Ir1 0.00091 0.00617 0.00352
Ir2 -0.01821 -0.02089 0.16530
Ir3 -0.01528 -0.02407 0.07200
Pb1 0.00051 0.00330 0.00149
Pb2 -0.00058 0.00529 -0.00152
Pb3 -0.00460 -0.00208 0.00285

O12 moved by 0.00098 0.00776 -0.01280
O1 0.02007 0.00329 -0.00465
O2 -0.00028 0.00117 -0.00070
O3 -0.00122 -0.00079 -0.00568
O4 -0.00792 0.00908 0.00295
O5 0.00092 0.00062 0.00046
O6 0.00118 0.00264 0.00305
O7 0.00225 -0.02817 -0.01106
O8 0.00879 0.00260 0.00945
O9 0.00074 -0.00442 0.00257
O10 0.00868 -0.00323 -0.01400
O11 -0.00607 -0.00999 -0.01141
O12 -0.05904 -0.01132 0.24962
Ga1 0.00968 0.00761 0.00177
Ga2 0.00598 0.00582 0.00061
Ir1 -0.00728 -0.00642 0.00025
Ir2 0.00968 0.01869 -0.14807
Ir3 0.01184 0.01786 -0.07187
Pb1 0.00084 -0.00374 0.00089
Pb2 0.00084 -0.00299 0.00154
Pb3 0.00032 0.00167 -0.00572

Ga1 moved by 0.01500 0.00002 0.00001
O1 0.03413 -0.03248 0.01849
O2 -0.00060 0.00452 -0.00235
O3 0.00823 -0.00334 -0.00199
O4 -0.00059 -0.00131 -0.00169
O5 0.02135 -0.02158 0.01369
O6 0.01650 0.00280 -0.00525
O7 0.01142 0.00131 -0.00074
O8 -0.00045 -0.00076 0.00043
O9 0.00734 0.00062 0.00448
O10 0.00238 0.00070 -0.00193
O11 -0.02198 -0.02277 -0.01289
O12 -0.00059 0.00455 -0.00152
Ga1 -0.15338 0.07801 -0.03189
Ga2 0.00480 -0.00778 -0.01075
Ir1 -0.01120 0.02264 0.00732
Ir2 0.07431 -0.01637 -0.01162
Ir3 -0.01200 0.02025 0.02955
Pb1 -0.01197 0.00313 0.00961
Pb2 -0.00029 -0.01814 -0.00612
Pb3 0.03258 -0.01401 0.00517

Ga1 moved by -0.01500 -0.00002 -0.00001
O1 -0.02641 0.02963 -0.01976
O2 0.00043 -0.00115 -0.00017
O3 -0.00582 0.00304 -0.00171
O4 -0.00265 0.00211 -0.00134
O5 -0.01900 0.02850 -0.01638
O6 -0.01878 -0.00307 0.00266
O7 -0.00725 -0.00146 0.00175
O8 0.00087 0.00023 -0.00137
O9 -0.00620 -0.00290 -0.00148
O10 0.00177 0.00229 0.00295
O11 -0.00055 0.00871 0.00537
O12 0.00151 -0.00064 -0.00117
Ga1 0.16818 -0.06977 0.04398
Ga2 0.00202 0.01211 0.01060
Ir1 0.00498 -0.02283 -0.00370
Ir2 -0.07903 0.01237 0.01586
Ir3 0.00877 -0.02640 -0.02816
Pb1 0.01328 -0.00393 -0.00698
Pb2 0.00057 0.02046 0.00614
Pb3 -0.03669 0.01270 -0.00711

Ga1 moved by -0.00383 0.01450 -0.00001
O1 -0.02276 0.05675 -0.02721
O2 0.00019 0.00234 -0.00638
O3 0.01185 0.01922 -0.00308
O4 -0.00182 0.00004 -0.00219
O5 -0.02272 0.08449 -0.04212
O6 -0.01236 0.02272 0.02285
O7 -0.00489 0.01191 -0.00120
O8 0.00172 0.00304 0.00460
O9 -0.00311 -0.00732 0.00251
O10 0.00124 -0.00328 -0.00258
O11 -0.02310 -0.00099 -0.00751
O12 0.00640 0.00703 0.00020
Ga1 0.12204 -0.24232 0.08051
Ga2 -0.00758 0.00906 0.01677
Ir1 -0.00348 0.00411 0.00156
Ir2 -0.04621 -0.03261 -0.00775
Ir3 0.02453 0.00932 0.01122
Pb1 0.01428 0.00469 -0.03676
Pb2 -0.00744 0.05648 0.01214
Pb3 -0.02678 -0.00468 -0.01559

Ga1 moved by 0.00383 -0.01450 0.00001
O1 0.02759 -0.05775 0.02393
O2 -0.00031 0.00108 0.00385
O3 -0.00961 -0.01934 0.00025
O4 -0.00138 0.00077 -0.00087
O5 0.02851 -0.08523 0.04539
O6 0.00986 -0.02131 -0.02255
O7 0.00454 -0.01392 0.00121
O8 -0.00134 -0.00369 -0.00556
O9 0.00429 0.00499 0.00041
O10 0.00283 0.00621 0.00357
O11 0.00174 -0.01255 0.00027
O12 -0.00539 -0.00307 -0.00281
Ga1 -0.10395 0.25628 -0.07572
Ga2 0.01429 -0.00465 -0.01689
Ir1 -0.00279 -0.00400 0.00205
Ir2 0.04118 0.02806 0.01322
Ir3 -0.02753 -0.01578 -0.00994
Pb1 -0.01296 -0.00552 0.03920
Pb2 0.00763 -0.05450 -0.01219
Pb3 0.02282 0.00392 0.01317

Ga1 moved by -0.00098 -0.00776 0.01280
O1 0.02777 -0.04524 0.03569
O2 0.00249 -0.00051 -0.00302
O3 -0.00155 -0.00508 0.00413
O4 -0.00241 -0.00265 -0.00377
O5 0.02531 -0.07884 0.06010
O6 -0.01436 -0.00353 0.01849
O7 0.00264 -0.00961 0.00913
O8 0.00299 -0.00111 -0.00435
O9 0.00109 0.00014 -0.00331
O10 -0.00175 0.00667 0.00323
O11 -0.01023 -0.00803 0.00809
O12 -0.00547 0.00433 0.00425
Ga1 -0.05239 0.18644 -0.20028
Ga2 -0.00121 0.01970 0.02212
Ir1 -0.00308 0.00099 0.00366
Ir2 0.00242 0.00552 0.00414
Ir3 0.01335 0.00019 -0.00531
Pb1 -0.00546 -0.02918 0.05756
Pb2 0.00282 -0.03798 -0.02052
Pb3 0.01703 -0.00223 0.00994

Ga1 moved by 0.00098 0.00776 -0.01280
O1 -0.02267 0.04372 -0.03746
O2 -0.00264 0.00395 0.00045
O3 0.00492 0.00452 -0.00890
O4 -0.00080 0.00345 0.00072
O5 -0.01913 0.07774 -0.05839
O6 0.01201 0.00422 -0.02025
O7 -0.00305 0.00767 -0.00898
O8 -0.00265 0.00050 0.00336
O9 0.00007 -0.00244 0.00631
O10 0.00586 -0.00370 -0.00222
O11 -0.01105 -0.00542 -0.01526
O12 0.00646 -0.00040 -0.00685
Ga1 0.06839 -0.17102 0.20977
Ga2 0.00792 -0.01540 -0.02235
Ir1 -0.00316 -0.00083 0.00007
Ir2 -0.00695 -0.01001 0.00127
Ir3 -0.01658 -0.00675 0.00633
Pb1 0.00670 0.02865 -0.05563
Pb2 -0.00258 0.04017 0.02051
Pb3 -0.02105 0.00137 -0.01250

Ga2 moved by 0.01500 0.00002 0.00001
O1 0.01263 -0.00398 0.00597
O2 0.03597 -0.02892 0.02616
O3 0.01923 0.00020 -0.00761
O4 0.05156 0.01725 -0.00572
O5 -0.00071 0.00987 -0.00310
O6 0.04503 -0.01246 -0.05539
O7 -0.00648 0.00078 0.00095
O8 -0.00245 -0.00017 -0.00091
O9 0.01251 -0.01666 0.01292
O10 -0.00453 0.00235 -0.00213
O11 -0.01091 -0.00728 -0.00109
O12 -0.00217 0.00423 -0.00331
Ga1 0.00987 -0.00542 -0.00703
Ga2 -0.23044 0.04898 0.00742
Ir1 0.02155 0.00502 -0.01566
Ir2 -0.00562 0.00251 0.01091
Ir3 0.06906 -0.01435 0.02691
Pb1 -0.00127 -0.01784 -0.00624
Pb2 -0.01279 0.00305 0.00831
Pb3 -0.00004 0.01284 0.00862

Ga2 moved by -0.01500 -0.00002 -0.00001
O1 -0.00382 -0.00140 -0.00553
O2 -0.03565 0.03052 -0.02726
O3 -0.01734 -0.00088 0.00428
O4 -0.06286 -0.01964 0.00330
O5 0.00335 -0.00263 0.00021
O6 -0.04523 0.01126 0.04878
O7 0.00636 -0.00270 -0.00087
O8 0.00287 -0.00045 -0.00006
O9 -0.01140 0.01549 -0.01085
O10 0.00879 0.00066 0.00327
O11 -0.01032 -0.00602 -0.00608
O12 0.00314 -0.00013 0.00079
Ga1 0.00709 0.01644 0.01663
Ga2 0.24349 -0.03879 -0.00310
Ir1 -0.02805 -0.00533 0.01931
Ir2 0.00076 -0.00691 -0.00548
Ir3 -0.07275 0.00811 -0.02662
Pb1 0.00265 0.01696 0.00883
Pb2 0.01306 -0.00079 -0.00830
Pb3 -0.00415 -0.01377 -0.01127

Ga2 moved by -0.00383 0.01450 -0.00001
O1 0.00107 -0.01267 -0.00537
O2 -0.02963 0.06958 -0.04542
O3 -0.00313 0.04652 0.04077
O4 -0.00196 0.01149 0.00128
O5 -0.00104 0.00470 -0.00297
O6 -0.01432 0.02656 0.03503
O7 -0.00142 -0.00331 -0.00347
O8 0.00173 0.00056 0.00110
O9 -0.00606 0.03862 -0.01366
O10 0.00670 0.00036 0.00283
O11 -0.00754 -0.00822 -0.00527
O12 0.00354 0.00208 -0.00448
Ga1 -0.00155 0.01267 0.02965
Ga2 0.10516 -0.24307 -0.00409
Ir1 -0.03328 -0.00133 -0.00679
Ir2 0.01815 0.00795 0.01554
Ir3 -0.04599 -0.02892 -0.01079
Pb1 -0.01157 0.05703 0.00390
Pb2 0.01724 0.01085 -0.03232
Pb3 0.00392 0.00855 0.00452

Ga2 moved by 0.00383 -0.01450 0.00001
O1 0.00771 0.00726 0.00577
O2 0.03363 -0.07122 0.04817
O3 0.00559 -0.04342 -0.03922
O4 -0.00078 -0.01044 -0.00424
O5 0.00374 0.00259 0.00006
O6 0.01249 -0.02609 -0.03805
O7 0.00128 0.00140 0.00359
O8 -0.00129 -0.00115 -0.00209
O9 0.00537 -0.03809 0.01344
O10 -0.00258 0.00265 -0.00173
O11 -0.01368 -0.00512 -0.00188
O12 -0.00261 0.00185 0.00186
Ga1 0.01843 -0.00155 -0.01995
Ga2 -0.10171 0.24529 -0.00185
Ir1 0.02709 0.00123 0.01025
Ir2 -0.02286 -0.01231 -0.01014
Ir3 0.04271 0.02229 0.01194
Pb1 0.01268 -0.05722 -0.00122
Pb2 -0.01702 -0.00865 0.03241
Pb3 -0.00819 -0.00931 -0.00714

Ga2 moved by -0.00098 -0.00776 0.01280
O1 0.00127 0.00190 -0.00372
O2 0.02987 -0.06781 0.05588
O3 -0.00846 0.00605 0.02609
O4 -0.01141 -0.00741 0.01210
O5 0.00359 -0.00009 -0.00688
O6 -0.04036 0.01133 0.05909
O7 0.00238 -0.00146 -0.00261
O8 -0.00693 -0.00243 -0.00375
O9 0.00881 -0.03573 0.02801
O10 0.00208 0.00018 0.00022
O11 -0.01107 -0.00519 -0.00437
O12 -0.00299 -0.00568 -0.00449
Ga1 0.00438 0.01636 0.02299
Ga2 -0.00214 0.12597 -0.22953
Ir1 0.02433 0.00093 0.01703
Ir2 0.01102 0.00095 0.00320
Ir3 0.00818 0.01671 0.00370
Pb1 0.00427 -0.02979 -0.01691
Pb2 -0.01501 -0.02213 0.04919
Pb3 -0.00180 -0.00266 -0.00526

Ga2 moved by 0.00098 0.00776 -0.01280
O1 0.00756 -0.00721 0.00424
O2 -0.02503 0.06514 -0.05413
O3 0.01059 -0.00604 -0.02921
O4 0.00806 0.00827 -0.01530
O5 -0.00096 0.00735 0.00389
O6 0.04132 -0.01287 -0.06419
O7 -0.00251 -0.00047 0.00267
O8 0.00740 0.00180 0.00279
O9 -0.01039 0.03750 -0.02882
O10 0.00205 0.00280 0.00091
O11 -0.01016 -0.00810 -0.00278
O12 0.00396 0.00972 0.00195
Ga1 0.01254 -0.00533 -0.01342
Ga2 0.00388 -0.11786 0.23187
Ir1 -0.03066 -0.00101 -0.01358
Ir2 -0.01592 -0.00548 0.00208
Ir3 -0.01150 -0.02343 -0.00256
Pb1 -0.00303 0.02910 0.01965
Pb2 0.01515 0.02416 -0.04887
Pb3 -0.00234 0.00196 0.00280

Ir1 moved by 0.01500 0.00002 0.00001
O1 -0.00428 0.01058 0.00144
O2 0.07872 0.01130 0.02010
O3 -0.00084 0.00952 -0.00015
O4 0.06309 0.00214 -0.01442
O5 0.00134 -0.00626 -0.00242
O6 0.00889 0.00461 -0.00844
O7 0.00340 -0.00105 -0.00200
O8 0.05281 -0.02218 0.00491
O9 0.00158 -0.00478 -0.01261
O10 0.08388 -0.00454 -0.00683
O11 0.04227 0.00012 0.01336
O12 -0.00237 -0.00439 -0.00059
Ga1 0.00036 0.00307 0.00283
Ga2 0.02795 -0.02237 0.01882
Ir1 -0.43814 0.00718 -0.01220
Ir2 -0.00416 -0.00369 -0.01702
Ir3 -0.04133 0.01209 0.00319
Pb1 0.00326 0.02540 0.01401
Pb2 0.12179 -0.00458 0.00920
Pb3 0.00175 -0.01216 -0.01123

Ir1 moved by -0.01500 -0.00002 -0.00001
O1 0.01336 -0.01639 -0.00105
O2 -0.08908 -0.00876 -0.02675
O3 0.00310 -0.00967 -0.00254
O4 -0.06480 -0.00058 0.00902
O5 0.00131 0.01381 -0.00048
O6 -0.01111 -0.00463 0.00628
O7 -0.00370 -0.00088 0.00212
O8 -0.05183 0.02241 -0.00471
O9 -0.00039 0.00264 0.01586
O10 -0.08213 0.00678 0.01107
O11 -0.06319 -0.01414 -0.02017
O12 0.00348 0.00834 -0.00203
Ga1 0.01647 0.00803 0.00697
Ga2 -0.02171 0.02695 -0.01954
Ir1 0.43841 -0.00496 0.01547
Ir2 -0.00077 -0.00050 0.02186
Ir3 0.03825 -0.01871 -0.00219
Pb1 -0.00245 -0.02643 -0.01175
Pb2 -0.11720 0.00534 -0.00614
Pb3 -0.00600 0.01134 0.00869

Ir1 moved by -0.00383 0.01450 -0.00001
O1 0.00216 -0.00840 0.00313
O2 -0.02973 0.03190 -0.01938
O3 -0.00229 -0.00345 -0.00030
O4 -0.02632 0.04685 -0.01018
O5 -0.00170 0.01944 0.00239
O6 -0.00504 -0.00053 -0.00204
O7 0.00015 -0.00368 0.00261
O8 -0.02145 0.12093 0.03119
O9 -0.00121 -0.00334 0.00124
O10 -0.01798 0.05376 -0.01330
O11 -0.02491 0.09192 -0.00042
O12 0.00282 -0.00215 0.00216
Ga1 0.03261 0.01629 0.01419
Ga2 0.00212 0.00860 -0.00364
Ir1 0.11372 -0.41575 -0.02931
Ir2 -0.01807 0.02613 0.00336
Ir3 0.01819 0.00619 -0.01370
Pb1 0.02913 0.01241 0.01070
Pb2 -0.03259 0.01166 -0.00935
Pb3 -0.01959 -0.00879 0.03065

Ir1 moved by 0.00383 -0.01450 0.00001
O1 0.00699 0.00302 -0.00262
O2 0.02931 -0.02894 0.01679
O3 0.00419 0.00306 -0.00239
O4 0.02273 -0.04610 0.00762
O5 0.00427 -0.01234 -0.00573
O6 0.00275 0.00044 -0.00012
O7 -0.00053 0.00163 -0.00246
O8 0.02337 -0.13446 -0.03772
O9 0.00245 0.00111 0.00176
O10 0.02279 -0.05055 0.01391
O11 0.00413 -0.09561 -0.00293
O12 -0.00172 0.00632 -0.00484
Ga1 -0.01545 -0.00473 -0.00427
Ga2 0.00479 -0.00409 0.00316
Ir1 -0.12329 0.41976 0.03470
Ir2 0.01339 -0.03026 0.00178
Ir3 -0.02113 -0.01255 0.01470
Pb1 -0.02850 -0.01365 -0.00853
Pb2 0.03408 -0.01012 0.01024
Pb3 0.01539 0.00807 -0.03307

Ir1 moved by -0.00098 -0.00776 0.01280
O1 0.00843 0.00021 0.00025
O2 0.01424 -0.01808 0.04653
O3 0.00425 0.00388 0.00282
O4 -0.00457 -0.04246 0.05971
O5 0.00682 -0.00343 -0.00445
O6 0.00247 0.00141 -0.00382
O7 -0.00135 0.00292 -0.00080
O8 0.01069 -0.03624 0.04598
O9 0.00226 0.00034 0.00459
O10 -0.02426 -0.04669 0.09154
O11 -0.00124 -0.04018 0.04239
O12 -0.00559 0.00648 -0.00152
Ga1 0.00197 0.00147 0.00313
Ga2 -0.01568 -0.00758 0.00493
Ir1 0.01039 0.19108 -0.32846
Ir2 -0.00641 -0.02304 -0.01052
Ir3 0.00215 -0.01139 0.02968
Pb1 -0.00682 -0.00155 -0.00175
Pb2 0.00363 -0.00746 0.00814
Pb3 -0.00136 0.03029 0.01161

Ir1 moved by 0.00098 0.00776 -0.01280
O1 0.00049 -0.00564 0.00015
O2 -0.01500 0.02123 -0.04890
O3 -0.00223 -0.00396 -0.00552
O4 0.00535 0.04626 -0.07048
O5 -0.00432 0.01074 0.00133
O6 -0.00466 -0.00156 0.00175
O7 0.00100 -0.00501 0.00087
O8 -0.01036 0.03635 -0.04650
O9 -0.00091 -0.00276 -0.00146
O10 0.02402 0.04656 -0.08118
O11 -0.01984 0.02626 -0.04984
O12 0.00662 -0.00239 -0.00098
Ga1 0.01503 0.00966 0.00662
Ga2 0.02273 0.01217 -0.00539
Ir1 -0.01687 -0.19074 0.32973
Ir2 0.00204 0.01864 0.01562
Ir3 -0.00542 0.00521 -0.02855
Pb1 0.00788 0.00070 0.00424
Pb2 -0.00270 0.00929 -0.00739
Pb3 -0.00285 -0.03102 -0.01415

Ir2 moved by 0.01500 0.00002 0.00001
O1 0.14126 0.02440 0.03212
O2 0.00491 -0.00627 -0.00171
O3 0.10639 0.01841 0.00404
O4 -0.00340 -0.00152 0.00179
O5 -0.00370 -0.00207 0.00507
O6 0.00120 -0.00062 -0.01544
O7 0.07064 0.00043 -0.04509
O8 0.05279 -0.00489 0.01248
O9 0.00118 -0.00589 -0.00657
O10 -0.00071 0.00159 -0.00078
O11 0.07405 -0.02341 0.02490
O12 0.04689 -0.00797 -0.01981
Ga1 0.08524 -0.01973 0.00175
Ga2 0.00001 0.02232 0.02753
Ir1 -0.00478 -0.01684 -0.01367
Ir2 -0.62013 -0.02714 -0.01203
Ir3 0.00043 -0.00821 0.00130
Pb1 0.06294 0.00044 -0.00789
Pb2 -0.00091 0.04047 0.00871
Pb3 -0.01432 0.01650 0.00328

Ir2 moved by -0.01500 -0.00002 -0.00001
O1 -0.12046 -0.02444 -0.02715
O2 -0.00528 0.01036 -0.00081
O3 -0.11510 -0.02326 -0.00809
O4 0.00006 0.00252 -0.00495
O5 0.00646 0.00928 -0.00833
O6 -0.00375 0.00058 0.01319
O7 -0.07227 -0.00232 0.04807
O8 -0.05171 0.00546 -0.01335
O9 0.00038 0.00382 0.00971
O10 0.00488 0.00136 0.00179
O11 -0.09317 0.00751 -0.02995
O12 -0.04697 0.01134 0.01719
Ga1 -0.06815 0.03023 0.00935
Ga2 0.00645 -0.01847 -0.02832
Ir1 -0.00143 0.01652 0.01682
Ir2 0.61387 0.02387 0.01030
Ir3 -0.00378 0.00110 -0.00037
Pb1 -0.06150 -0.00036 0.00895
Pb2 0.00126 -0.03774 -0.00833
Pb3 0.01020 -0.01737 -0.00574

Ir2 moved by -0.00383 0.01450 -0.00001
O1 0.01886 0.08298 0.01068
O2 0.00108 0.00091 -0.00413
O3 0.01121 0.06362 0.01095
O4 -0.00028 0.00007 -0.00350
O5 0.00711 0.00465 0.00509
O6 0.00089 -0.00397 -0.00754
O7 -0.02215 0.06039 0.02892
O8 -0.03749 0.10920 -0.02193
O9 0.00214 -0.00228 -0.00189
O10 0.00472 -0.00317 -0.00063
O11 -0.06536 0.10626 -0.02114
O12 -0.01591 0.07032 0.02020
Ga1 -0.02490 -0.02197 -0.00691
Ga2 0.00869 0.00825 0.00354
Ir1 -0.00438 0.03177 -0.00124
Ir2 0.13014 -0.49114 0.01969
Ir3 -0.00979 -0.00310 0.01562
Pb1 -0.02640 -0.01680 -0.01699
Pb2 0.00824 0.01181 0.00529
Pb3 0.01357 -0.00782 -0.03408

Ir2 moved by 0.00383 -0.01450 0.00001
O1 -0.00862 -0.08850 -0.01018
O2 -0.00143 0.00274 0.00166
O3 -0.00923 -0.06340 -0.01337
O4 -0.00270 0.00081 0.00033
O5 -0.00416 0.00278 -0.00832
O6 -0.00318 0.00401 0.00535
O7 0.02165 -0.06183 -0.02882
O8 0.03348 -0.09799 0.01644
O9 -0.00102 0.00018 0.00506
O10 -0.00079 0.00616 0.00180
O11 0.05073 -0.12872 0.01880
O12 0.01781 -0.06560 -0.02290
Ga1 0.04197 0.03329 0.01692
Ga2 -0.00202 -0.00400 -0.00393
Ir1 -0.00208 -0.03232 0.00474
Ir2 -0.13782 0.48344 -0.01404
Ir3 0.00640 -0.00411 -0.01542
Pb1 0.02672 0.01604 0.01905
Pb2 -0.00773 -0.00966 -0.00504
Pb3 -0.01798 0.00670 0.03185

Ir2 moved by -0.00098 -0.00776 0.01280
O1 0.01492 -0.03537 0.04389
O2 -0.00025 0.00281 0.00218
O3 -0.02050 -0.02774 0.04111
O4 -0.00211 -0.00060 -0.00540
O5 0.00261 0.00799 -0.00551
O6 0.00113 -0.00297 0.00012
O7 -0.04545 -0.02325 0.10284
O8 0.03397 -0.06589 0.07247
O9 -0.00139 0.00073 0.00590
O10 0.00162 0.00245 0.00367
O11 0.03216 -0.07574 0.06639
O12 -0.03152 -0.02097 0.14546
Ga1 -0.00101 0.01300 0.00538
Ga2 0.00807 0.00773 0.00122
Ir1 -0.01843 -0.01747 -0.00966
Ir2 0.04152 0.27396 -0.54815
Ir3 -0.00701 0.01601 0.01300
Pb1 -0.00158 -0.01025 0.01924
Pb2 -0.00101 -0.00948 -0.00432
Pb3 -0.00573 -0.03493 0.05017

Ir2 moved by 0.00098 0.00776 -0.01280
O1 -0.00662 0.02942 -0.04297
O2 -0.00026 0.00106 -0.00459
O3 0.02288 0.02805 -0.04311
O4 -0.00085 0.00141 0.00208
O5 0.00040 -0.00050 0.00175
O6 -0.00352 0.00280 -0.00262
O7 0.04026 0.02486 -0.09623
O8 -0.03701 0.07223 -0.07714
O9 0.00327 -0.00313 -0.00266
O10 0.00216 0.00091 -0.00234
O11 -0.04919 0.05750 -0.07278
O12 0.03677 0.02419 -0.16142
Ga1 0.01756 -0.00196 0.00497
Ga2 -0.00143 -0.00384 -0.00168
Ir1 0.01279 0.01750 0.01411
Ir2 -0.04592 -0.28178 0.56212
Ir3 0.00360 -0.02434 -0.01245
Pb1 0.00255 0.01052 -0.01779
Pb2 0.00134 0.01180 0.00444
Pb3 0.00124 0.03331 -0.05171

Ir3 moved by 0.01500 0.00002 0.00001
O1 0.00233 0.00294 -0.00514
O2 0.00577 -0.01022 0.01251
O3 -0.00311 0.00095 0.00195
O4 0.08931 -0.00517 -0.00308
O5 0.00491 -0.00413 -0.00419
O6 0.09811 0.04537 0.01073
O7 0.05011 -0.01070 -0.01457
O8 -0.00218 -0.00295 -0.00230
O9 0.16182 0.04456 0.01088
O10 0.08456 -0.00676 0.00038
O11 -0.00987 -0.00678 -0.00446
O12 0.06962 -0.04265 -0.03917
Ga1 -0.00213 0.02942 0.03593
Ga2 0.07454 -0.02534 0.00124
Ir1 -0.04275 0.00979 0.00933
Ir2 -0.00056 -0.01036 -0.00811
Ir3 -0.61414 -0.01753 -0.00048
Pb1 0.00255 0.02098 0.01961
Pb2 0.03094 0.00261 -0.01589
Pb3 0.00016 -0.01403 -0.00518

Ir3 moved by -0.01500 -0.00002 -0.00001
O1 0.00727 -0.00812 0.00587
O2 -0.00614 0.01383 -0.01534
O3 0.00510 -0.00109 -0.00476
O4 -0.09085 0.00409 0.00200
O5 -0.00223 0.01178 0.00100
O6 -0.11027 -0.05191 -0.01380
O7 -0.05033 0.00903 0.01482
O8 0.00261 0.00226 0.00142
O9 -0.14483 -0.04118 -0.00653
O10 -0.08080 0.01101 -0.00033
O11 -0.01166 -0.00627 -0.00275
O12 -0.06821 0.04636 0.03606
Ga1 0.01866 -0.01901 -0.02697
Ga2 -0.06737 0.02900 0.00022
Ir1 0.03681 -0.00988 -0.00543
Ir2 -0.00476 0.00528 0.01343
Ir3 0.60286 0.01237 0.00014
Pb1 -0.00106 -0.02089 -0.01679
Pb2 -0.03052 0.00019 0.01497
Pb3 -0.00424 0.01313 0.00274

Ir3 moved by -0.00383 0.01450 -0.00001
O1 0.00331 -0.00351 0.00358
O2 0.00112 -0.00285 0.00428
O3 0.00171 -0.00410 -0.01009
O4 -0.04034 0.06893 -0.02761
O5 -0.00243 0.00303 -0.00334
O6 0.01391 0.06091 0.01607
O7 -0.01250 0.09320 0.03196
O8 -0.00735 0.00080 -0.00257
O9 -0.01899 0.04259 -0.00564
O10 -0.03659 0.07495 -0.03591
O11 -0.01023 -0.00847 -0.00277
O12 -0.04557 0.15089 0.06747
Ga1 0.03317 0.01758 0.01339
Ga2 -0.02541 -0.01934 0.00465
Ir1 0.02209 0.01073 -0.00036
Ir2 -0.00802 -0.00123 0.02817
Ir3 0.14214 -0.57262 -0.07387
Pb1 0.02053 0.02333 0.01454
Pb2 -0.01437 0.00795 -0.01850
Pb3 -0.01619 0.05722 -0.00347

Ir3 moved by 0.00383 -0.01450 0.00001
O1 0.00614 -0.00173 -0.00270
O2 -0.00137 0.00664 -0.00669
O3 0.00023 0.00404 0.00725
O4 0.03942 -0.07060 0.02894
O5 0.00529 0.00435 0.00020
O6 -0.01609 -0.06067 -0.01876
O7 0.01346 -0.10001 -0.03891
O8 0.00810 -0.00178 0.00110
O9 0.01981 -0.04554 0.00843
O10 0.03794 -0.06727 0.03223
O11 -0.01106 -0.00437 -0.00412
O12 0.04367 -0.13677 -0.06100
Ga1 -0.01719 -0.00708 -0.00432
Ga2 0.03252 0.02373 -0.00438
Ir1 -0.02795 -0.01090 0.00382
Ir2 0.00207 -0.00389 -0.02155
Ir3 -0.14218 0.55959 0.07307
Pb1 -0.01930 -0.02321 -0.01169
Pb2 0.01434 -0.00573 0.01806
Pb3 0.01216 -0.05881 0.00100

Ir3 moved by -0.00098 -0.00776 0.01280
O1 0.00147 -0.00477 0.00273
O2 -0.00348 0.00521 -0.01051
O3 -0.00140 -0.00189 -0.00096
O4 0.01102 -0.06138 0.09189
O5 -0.00184 0.00232 0.00305
O6 -0.03450 -0.03170 0.03091
O7 -0.01565 -0.01591 0.06374
O8 0.00038 -0.00100 -0.00546
O9 -0.03783 -0.04795 0.05672
O10 0.00077 -0.04611 0.07588
O11 -0.00974 -0.00839 -0.00593
O12 -0.01824 -0.01681 0.07167
Ga1 0.02156 0.00977 -0.00058
Ga2 0.02759 0.01514 -0.00012
Ir1 -0.00641 -0.01973 0.02360
Ir2 0.00011 0.01269 0.01298
Ir3 0.04407 0.23700 -0.38872
Pb1 0.00190 -0.00062 -0.00456
Pb2 0.01753 -0.00357 0.01079
Pb3 0.00269 -0.02231 -0.02714

Ir3 moved by 0.00098 0.00776 -0.01280
O1 0.00753 -0.00079 -0.00229
O2 0.00334 -0.00160 0.00778
O3 0.00356 0.00201 -0.00187
O4 -0.00953 0.05559 -0.08763
O5 0.00452 0.00517 -0.00591
O6 0.03197 0.03171 -0.03362
O7 0.01548 0.01391 -0.06387
O8 0.00025 0.00028 0.00438
O9 0.03972 0.04605 -0.05287
O10 0.00022 0.05664 -0.08312
O11 -0.01121 -0.00472 -0.00110
O12 0.02016 0.02091 -0.07388
Ga1 -0.00487 0.00107 0.01025
Ga2 -0.02044 -0.01089 0.00001
Ir1 -0.00030 0.01962 -0.01978
Ir2 -0.00579 -0.01682 -0.00714
Ir3 -0.04943 -0.24520 0.39005
Pb1 -0.00079 -0.00020 0.00696
Pb2 -0.01749 0.00597 -0.01099
Pb3 -0.00688 0.02130 0.02460

Pb1 moved by 0.01500 0.00002 0.00001
O1 0.00745 -0.00162 -0.01301
O2 0.00298 0.00292 -0.00284
O3 0.00914 -0.00935 0.00339
O4 -0.00110 0.00159 -0.00095
O5 -0.00026 0.00465 -0.00212
O6 0.00314 -0.00067 0.00042
O7 -0.00605 -0.00149 -0.00236
O8 0.05693 0.01300 0.02107
O9 0.00760 -0.00759 -0.00167
O10 0.00019 -0.00122 0.00086
O11 -0.00982 -0.00766 -0.00423
O12 -0.00162 0.00214 -0.00154
Ga1 -0.00417 0.01627 0.00319
Ga2 0.00135 -0.01076 -0.00385
Ir1 -0.00025 0.03069 0.01200
Ir2 0.05976 -0.01354 -0.00125
Ir3 0.00037 0.01782 0.01497
Pb1 -0.17827 -0.01092 -0.01476
Pb2 0.00159 -0.01564 -0.01445
Pb3 0.05104 -0.00861 0.00711

Pb1 moved by -0.01500 -0.00002 -0.00001
O1 0.00151 -0.00377 0.01392
O2 -0.00321 0.00039 0.00028
O3 -0.00689 0.00867 -0.00570
O4 -0.00216 -0.00082 -0.00214
O5 0.00311 0.00265 -0.00110
O6 -0.00537 0.00064 -0.00275
O7 0.00588 -0.00042 0.00259
O8 -0.05196 -0.01187 -0.01972
O9 -0.00645 0.00538 0.00475
O10 0.00395 0.00420 0.00022
O11 -0.01154 -0.00569 -0.00287
O12 0.00183 0.00139 -0.00135
Ga1 0.02110 -0.00521 0.00637
Ga2 0.00529 0.01518 0.00377
Ir1 -0.00594 -0.03048 -0.00831
Ir2 -0.06469 0.00857 0.00753
Ir3 -0.00325 -0.02443 -0.01408
Pb1 0.17586 0.00920 0.01483
Pb2 -0.00132 0.01792 0.01455
Pb3 -0.05573 0.00848 -0.01080

Pb1 moved by -0.00383 0.01450 -0.00001
O1 0.00658 0.00792 0.00888
O2 0.00088 -0.00484 -0.00627
O3 0.00014 0.01014 0.00074
O4 -0.00478 -0.00591 -0.00237
O5 0.00370 0.00834 -0.00005
O6 -0.00202 -0.01051 0.00131
O7 0.00549 0.00162 0.00220
O8 -0.00622 0.00397 -0.00474
O9 -0.00621 0.01446 0.00189
O10 0.00218 0.00393 -0.00130
O11 -0.01607 -0.00420 -0.00050
O12 -0.00918 -0.00199 -0.00043
Ga1 0.01502 0.00878 -0.02353
Ga2 -0.01301 0.05781 -0.00188
Ir1 0.02135 0.01176 0.01191
Ir2 -0.01767 -0.01555 -0.01784
Ir3 0.01804 0.01993 0.01543
Pb1 0.03603 -0.10068 -0.00411
Pb2 -0.01754 -0.00318 0.03461
Pb3 -0.01671 -0.00179 -0.01396

Pb1 moved by 0.00383 -0.01450 0.00001
O1 0.00240 -0.01349 -0.00875
O2 -0.00113 0.00917 0.00390
O3 0.00280 -0.01205 -0.00248
O4 0.00169 0.00680 -0.00066
O5 -0.00115 -0.00119 -0.00296
O6 -0.00027 0.01052 -0.00345
O7 -0.00575 -0.00351 -0.00217
O8 0.00616 -0.00469 0.00347
O9 0.00754 -0.01858 -0.00017
O10 0.00188 -0.00089 0.00232
O11 -0.00515 -0.00909 -0.00671
O12 0.01033 0.00606 -0.00214
Ga1 0.00173 0.00225 0.03342
Ga2 0.01981 -0.05418 0.00160
Ir1 -0.02724 -0.01192 -0.00803
Ir2 0.01329 0.01142 0.02319
Ir3 -0.02142 -0.02653 -0.01450
Pb1 -0.03541 0.10360 0.00720
Pb2 0.01775 0.00548 -0.03442
Pb3 0.01215 0.00081 0.01130

Pb1 moved by -0.00098 -0.00776 0.01280
O1 -0.00030 -0.01234 0.02045
O2 -0.00201 0.00259 0.00418
O3 0.00456 -0.00500 0.00787
O4 -0.00030 0.00552 0.00192
O5 -0.00176 0.00094 -0.00694
O6 -0.00190 0.00656 -0.00543
O7 -0.00594 0.00430 -0.00129
O8 0.00535 0.00042 0.01050
O9 -0.00544 -0.00430 0.01217
O10 0.00260 -0.00468 -0.00101
O11 -0.00635 -0.00443 -0.00846
O12 0.01149 0.00120 -0.00278
Ga1 0.01453 -0.03011 0.05868
Ga2 0.00609 -0.02471 -0.01691
Ir1 -0.00575 -0.00127 -0.00088
Ir2 -0.01387 -0.01052 0.02164
Ir3 0.00310 -0.00408 -0.00535
Pb1 0.00500 0.04867 -0.12033
Pb2 -0.00500 0.04091 0.02566
Pb3 -0.00410 -0.00969 0.00630

Pb1 moved by 0.00098 0.00776 -0.01280
O1 0.00781 0.00654 -0.01764
O2 0.00189 0.00099 -0.00667
O3 -0.00168 0.00354 -0.00934
O4 -0.00290 -0.00469 -0.00497
O5 0.00488 0.00677 0.00258
O6 -0.00039 -0.00678 0.00301
O7 0.00557 -0.00622 0.00139
O8 -0.00542 -0.00095 -0.01173
O9 0.00666 0.00211 -0.00887
O10 0.00145 0.00767 0.00203
O11 -0.01479 -0.00883 0.00134
O12 -0.01039 0.00274 0.00012
Ga1 0.00233 0.04095 -0.04834
Ga2 0.00057 0.02886 0.01656
Ir1 -0.00053 0.00099 0.00440
Ir2 0.00902 0.00617 -0.01644
Ir3 -0.00605 -0.00203 0.00666
Pb1 -0.00326 -0.04799 0.12038
Pb2 0.00529 -0.03873 -0.02579
Pb3 -0.00006 0.00888 -0.00870

Pb2 moved by 0.01500 0.00002 0.00001
O1 0.01434 -0.01929 -0.00299
O2 0.02550 0.00607 -0.02304
O3 0.00514 -0.00263 0.00143
O4 -0.00455 -0.00203 0.00144
O5 0.01015 0.01394 0.00741
O6 -0.00498 0.00110 -0.00226
O7 -0.00137 -0.00093 -0.00170
O8 0.00134 0.00439 0.00624
O9 -0.00006 -0.00170 0.00699
O10 0.03778 0.00036 0.00583
O11 -0.01130 -0.01167 -0.00349
O12 -0.00254 0.00100 -0.00293
Ga1 0.00797 -0.00237 0.00319
Ga2 -0.00959 0.01642 -0.01006
Ir1 0.11454 -0.00212 0.01130
Ir2 -0.00326 0.00580 0.00601
Ir3 0.02936 -0.00997 0.01968
Pb1 0.00208 -0.01828 -0.01544
Pb2 -0.21305 0.00595 -0.01697
Pb3 0.00250 0.01595 0.00933

Pb2 moved by -0.01500 -0.00002 -0.00001
O1 -0.00577 0.01417 0.00341
O2 -0.02529 -0.00232 0.01889
O3 -0.00301 0.00261 -0.00415
O4 0.00117 0.00279 -0.00456
O5 -0.00776 -0.00686 -0.01047
O6 0.00270 -0.00112 -0.00008
O7 0.00117 -0.00095 0.00178
O8 -0.00103 -0.00516 -0.00729
O9 0.00097 -0.00061 -0.00382
O10 -0.02917 0.00229 -0.00344
O11 -0.01003 -0.00158 -0.00366
O12 0.00343 0.00292 0.00034
Ga1 0.00886 0.01325 0.00658
Ga2 0.01628 -0.01217 0.00995
Ir1 -0.12442 0.00366 -0.01089
Ir2 -0.00120 -0.01022 -0.00076
Ir3 -0.03208 0.00345 -0.01791
Pb1 -0.00083 0.01744 0.01790
Pb2 0.21281 -0.00511 0.01989
Pb3 -0.00679 -0.01648 -0.01170

Pb2 moved by -0.00383 0.01450 -0.00001
O1 -0.01463 0.03517 0.00270
O2 -0.00588 0.00575 0.00354
O3 -0.00599 -0.00984 0.00020
O4 -0.00047 0.00000 -0.00506
O5 -0.00081 0.02292 0.00235
O6 0.00433 -0.01375 0.00790
O7 -0.00315 -0.00797 0.00057
O8 0.00012 -0.00353 -0.00434
O9 0.00326 0.00740 -0.01583
O10 -0.00801 0.01573 -0.00245
O11 -0.01382 -0.00668 -0.00088
O12 -0.00731 -0.00135 0.00097
Ga1 -0.01015 0.05818 -0.00972
Ga2 0.00846 0.00869 -0.01743
Ir1 -0.03889 0.01019 -0.00524
Ir2 0.03555 0.01636 0.00511
Ir3 -0.00804 0.00589 -0.00515
Pb1 -0.01594 -0.00445 0.04406
Pb2 0.05996 -0.14352 -0.01050
Pb3 0.02143 0.00481 0.00918

Pb2 moved by 0.00383 -0.01450 0.00001
O1 0.02424 -0.04484 -0.00351
O2 0.00557 -0.00230 -0.00586
O3 0.00809 0.00979 -0.00269
O4 -0.00279 0.00078 0.00201
O5 0.00354 -0.01306 -0.00360
O6 -0.00671 0.01377 -0.01056
O7 0.00285 0.00604 -0.00044
O8 0.00026 0.00303 0.00341
O9 -0.00219 -0.00950 0.01877
O10 0.01256 -0.01270 0.00354
O11 -0.00736 -0.00658 -0.00623
O12 0.00831 0.00523 -0.00365
Ga1 0.02709 -0.04691 0.01952
Ga2 -0.00185 -0.00448 0.01726
Ir1 0.03177 -0.01052 0.00847
Ir2 -0.04054 -0.02100 0.00005
Ir3 0.00534 -0.01186 0.00642
Pb1 0.01727 0.00366 -0.04179
Pb2 -0.05999 0.14715 0.01047
Pb3 -0.02546 -0.00570 -0.01157

Pb2 moved by -0.00098 -0.00776 0.01280
O1 0.01186 -0.02599 -0.00030
O2 -0.00445 -0.00562 0.01239
O3 0.00233 0.00803 -0.00681
O4 0.00015 0.00113 0.00069
O5 0.00239 0.00882 0.01360
O6 -0.00326 0.01623 -0.01238
O7 0.00078 -0.00072 0.00082
O8 0.00669 0.00454 0.00478
O9 0.00040 -0.01171 0.04514
O10 0.00620 -0.00674 0.01561
O11 -0.00793 -0.01034 -0.00450
O12 0.00683 0.00925 -0.00036
Ga1 0.01322 -0.01175 -0.00223
Ga2 0.01030 -0.03079 0.04446
Ir1 -0.00207 -0.01192 0.00739
Ir2 -0.01511 -0.00731 0.00072
Ir3 -0.01737 -0.02618 -0.00222
Pb1 -0.00325 0.03263 0.02301
Pb2 -0.00437 0.06453 -0.13937
Pb3 -0.00334 0.00390 -0.00045

Pb2 moved by 0.00098 0.00776 -0.01280
O1 -0.00310 0.02059 0.00047
O2 0.00605 0.00963 -0.01716
O3 -0.00024 -0.00832 0.00404
O4 -0.00327 -0.00032 -0.00375
O5 0.00024 -0.00168 -0.01685
O6 0.00081 -0.01593 0.01010
O7 -0.00100 -0.00118 -0.00072
O8 -0.00624 -0.00509 -0.00571
O9 -0.00065 0.00828 -0.03827
O10 -0.00185 0.00981 -0.01465
O11 -0.01331 -0.00302 -0.00269
O12 -0.00588 -0.00525 -0.00216
Ga1 0.00359 0.02264 0.01193
Ga2 -0.00363 0.03536 -0.04493
Ir1 -0.00472 0.01183 -0.00361
Ir2 0.01068 0.00296 0.00459
Ir3 0.01413 0.01980 0.00320
Pb1 0.00443 -0.03327 -0.02031
Pb2 0.00495 -0.06193 0.13874
Pb3 -0.00100 -0.00492 -0.00228

Pb3 moved by 0.01500 0.00002 0.00001
O1 0.00339 -0.00558 0.00051
O2 -0.00343 0.00011 -0.00235
O3 0.00279 0.00314 -0.00600
O4 0.00359 0.00053 -0.00320
O5 0.08012 0.00801 0.02211
O6 -0.00681 0.00385 -0.00017
O7 0.01268 -0.00533 0.00500
O8 0.00002 -0.00231 0.00024
O9 -0.00295 -0.00113 0.00218
O10 0.00745 0.00546 0.00275
O11 -0.00896 -0.00748 -0.00775
O12 0.00103 0.00179 -0.00432
Ga1 0.04294 -0.01077 0.01953
Ga2 0.00533 0.00896 0.00455
Ir1 0.00080 -0.01712 -0.00730
Ir2 -0.01466 0.01081 0.00560
Ir3 0.00068 -0.01724 -0.00219
Pb1 0.05412 -0.00150 0.00301
Pb2 0.00476 0.02642 0.01435
Pb3 -0.18288 -0.00065 -0.04653

Pb3 moved by -0.01500 -0.00002 -0.00001
O1 0.00555 0.00023 -0.00006
O2 0.00328 0.00334 -0.00023
O3 -0.00072 -0.00318 0.00336
O4 -0.00685 0.00042 0.00015
O5 -0.08553 -0.00173 -0.02779
O6 0.00457 -0.00405 -0.00214
O7 -0.01292 0.00356 -0.00503
O8 0.00024 0.00167 -0.00104
O9 0.00430 -0.00112 0.00083
O10 -0.00332 -0.00237 -0.00166
O11 -0.01222 -0.00574 0.00031
O12 0.00001 0.00228 0.00167
Ga1 -0.02634 0.02224 -0.01038
Ga2 0.00120 -0.00469 -0.00467
Ir1 -0.00696 0.01701 0.01093
Ir2 0.00984 -0.01529 -0.00014
Ir3 -0.00373 0.01072 0.00334
Pb1 -0.05263 0.00014 0.00061
Pb2 -0.00450 -0.02457 -0.01458
Pb3 0.18673 0.00111 0.04650

Pb3 moved by -0.00383 0.01450 -0.00001
O1 0.00333 -0.00334 0.00299
O2 -0.00218 0.00369 -0.00529
O3 -0.00080 -0.00161 0.00229
O4 -0.00586 0.00547 0.00049
O5 -0.00654 0.01733 -0.00432
O6 -0.00078 -0.00596 -0.00321
O7 -0.00788 0.01463 -0.00598
O8 -0.00206 0.00913 0.00117
O9 0.00044 -0.00633 0.00165
O10 0.00429 -0.00417 -0.00911
O11 -0.01050 -0.00154 -0.00447
O12 0.00183 0.00780 0.00124
Ga1 -0.01353 0.00183 -0.00669
Ga2 0.01573 0.01275 0.00463
Ir1 -0.01545 -0.00704 0.03104
Ir2 0.01712 -0.00858 -0.03722
Ir3 -0.01540 0.05493 0.00867
Pb1 -0.02104 -0.00352 -0.01230
Pb2 0.01453 0.00410 0.00819
Pb3 0.04478 -0.08958 0.02620

Pb3 moved by 0.00383 -0.01450 0.00001
O1 0.00558 -0.00201 -0.00254
O2 0.00201 -0.00027 0.00274
O3 0.00295 0.00157 -0.00500
O4 0.00243 -0.00375 -0.00278
O5 0.00940 -0.01008 0.00151
O6 -0.00140 0.00599 0.00091
O7 0.00685 -0.01455 0.00457
O8 0.00240 -0.00975 -0.00207
O9 0.00086 0.00408 0.00141
O10 -0.00021 0.00665 0.00993
O11 -0.01066 -0.01177 -0.00296
O12 -0.00079 -0.00430 -0.00352
Ga1 0.02998 0.00882 0.01638
Ga2 -0.00891 -0.00842 -0.00470
Ir1 0.00924 0.00710 -0.02751
Ir2 -0.02196 0.00396 0.04266
Ir3 0.01217 -0.06128 -0.00749
Pb1 0.02275 0.00304 0.01485
Pb2 -0.01442 -0.00166 -0.00822
Pb3 -0.04828 0.08663 -0.02821

Pb3 moved by -0.00098 -0.00776 0.01280
O1 0.00455 0.00042 -0.00389
O2 -0.00073 -0.00069 -0.00198
O3 0.00272 0.00226 -0.00790
O4 -0.00261 -0.00530 0.00166
O5 0.00856 -0.00581 0.01435
O6 -0.00114 0.00388 0.00277
O7 0.00485 -0.01081 0.01044
O8 0.00351 -0.00484 -0.00930
O9 0.00099 0.00098 0.00376
O10 0.00249 -0.00124 0.00866
O11 -0.01269 -0.00801 0.00610
O12 -0.00358 0.00005 0.00310
Ga1 0.01825 -0.00066 0.01287
Ga2 0.00474 0.00238 -0.00245
Ir1 -0.00583 0.03313 0.01592
Ir2 -0.00650 -0.02954 0.05758
Ir3 0.00198 -0.03443 -0.03110
Pb1 0.00931 -0.00754 0.01073
Pb2 0.00045 0.00611 0.00139
Pb3 -0.02931 0.05966 -0.09274

Pb3 moved by 0.00098 0.00776 -0.01280
O1 0.00437 -0.00586 0.00432
O2 0.00056 0.00412 -0.00058
O3 -0.00059 -0.00225 0.00524
O4 -0.00063 0.00629 -0.00454
O5 -0.00576 0.01301 -0.01730
O6 -0.00102 -0.00381 -0.00509
O7 -0.00597 0.01103 -0.01153
O8 -0.00329 0.00414 0.00864
O9 0.00027 -0.00322 -0.00070
O10 0.00165 0.00406 -0.00771
O11 -0.00782 -0.00542 -0.01489
O12 0.00462 0.00343 -0.00545
Ga1 -0.00155 0.01153 -0.00296
Ga2 0.00181 0.00170 0.00221
Ir1 -0.00039 -0.03304 -0.01225
Ir2 0.00171 0.02511 -0.05240
Ir3 -0.00517 0.02783 0.03214
Pb1 -0.00787 0.00686 -0.00842
Pb2 -0.00009 -0.00356 -0.00117
Pb3 0.02514 -0.06195 0.09242
```

### The modes' shifts

Each relaxed mode's eigenvector was applied to the two cells' dynamical matrices, which gives its frequency in each to first order and keeps the modes paired. The bulk modulus from the two cells is 3.6973/0.02400 = 154.1 GPa. For the highest mode the slope is (766.71 − 749.44)/3.6973 = 4.67 cm⁻¹ per GPa, and its Grüneisen parameter, the modulus times the slope over the frequency, is 154.1 × 4.67/758.0 = 0.95. An error bar is half the difference between the slopes from squeezing and from stretching, so it holds both the noise and the curvature.

| cm⁻¹ | Symmetry | Squeezed | Stretched | Slope (cm⁻¹ per GPa) | Grüneisen parameter | Kinetic energy and motion |
| --- | --- | --- | --- | --- | --- | --- |
| 67.35 | A | 69.85 | 65.04 | 1.30 ± 0.01 | 2.97 | Pb 94% |
| 75.71 | A | 77.14 | 74.35 | 0.75 ± 0.01 | 1.53 | Pb 87% |
| 82.40 | A | 83.58 | 81.30 | 0.62 ± 0.01 | 1.16 | Pb 78% |
| 89.83 | A | 91.50 | 88.23 | 0.89 ± 0.02 | 1.52 | Pb 76%, Ir 18% |
| 97.92 | A | 100.74 | 95.25 | 1.49 ± 0.01 | 2.34 | Pb 61%, Ir 28% |
| 106.58 | A | 108.72 | 104.52 | 1.14 ± 0.02 | 1.64 | Pb 63%, Ir 23% |
| 114.15 | A | 117.08 | 111.50 | 1.51 ± 0.03 | 2.04 | Pb 42%, Ir 35% |
| 120.25 | A | 122.27 | 118.36 | 1.06 ± 0.01 | 1.35 | Pb 75% |
| 128.48 | A | 131.70 | 125.39 | 1.71 ± 0.02 | 2.05 | Pb 76% |
| 138.86 | A | 143.55 | 134.86 | 2.35 ± 0.12 | 2.61 | Ir 39%, Ga 34% |
| 144.46 | A | 147.79 | 141.60 | 1.67 ± 0.08 | 1.79 | Ga 38%, Ir 34%, Pb 18% |
| 164.77 | A | 167.41 | 162.43 | 1.35 ± 0.04 | 1.26 | Ir 71% |
| 173.09 | A | 175.71 | 170.60 | 1.38 ± 0.01 | 1.23 | Ga 41%, Ir 41%, O 16% |
| 181.67 | A | 187.17 | 176.68 | 2.84 ± 0.06 | 2.41 | Ir 65%, Ga 15% |
| 185.97 | A | 188.57 | 183.50 | 1.37 ± 0.01 | 1.14 | Ir 43%, Pb 20%, Ga 19% |
| 192.29 | A | 195.03 | 189.66 | 1.45 ± 0.02 | 1.17 | Ir 71% |
| 194.83 | A | 197.36 | 192.36 | 1.35 ± 0.03 | 1.07 | Ir 39%, Ga 37%, O 18% |
| 218.72 | A | 221.51 | 216.30 | 1.41 ± 0.06 | 0.99 | O 52%, Ir 28%, Ga 15% |
| 228.76 | A | 231.88 | 225.67 | 1.68 ± 0.05 | 1.13 | Ir 33%, Ga 32%, O 27% |
| 235.53 | A | 239.46 | 231.69 | 2.10 ± 0.04 | 1.37 | Ga 49%, O 38% |
| 241.98 | A | 246.30 | 238.16 | 2.20 ± 0.07 | 1.40 | Ga 50%, Ir 26%, O 21% |
| 253.96 | A | 257.45 | 250.60 | 1.85 ± 0.02 | 1.12 | O 44%, Ga 34%, Ir 17% |
| 266.27 | A | 269.39 | 263.30 | 1.65 ± 0.02 | 0.95 | O 54%, Ga 42% |
| 288.37 | A | 293.12 | 283.84 | 2.51 ± 0.03 | 1.34 | O 84% |
| 307.98 | A | 313.38 | 302.83 | 2.85 ± 0.02 | 1.43 | O 78% |
| 310.86 | A | 314.46 | 307.47 | 1.89 ± 0.01 | 0.94 | O 81% |
| 321.20 | A | 324.63 | 317.93 | 1.81 ± 0.02 | 0.87 | O 87% |
| 350.88 | A | 354.70 | 347.32 | 2.00 ± 0.01 | 0.88 | O 96% |
| 362.78 | A | 369.64 | 356.64 | 3.51 ± 0.09 | 1.49 | O 96% |
| 367.69 | A | 374.54 | 361.22 | 3.60 ± 0.02 | 1.51 | O 92% |
| 383.70 | A | 388.31 | 379.25 | 2.45 ± 0.04 | 0.98 | O 94% |
| 387.51 | A | 392.57 | 382.58 | 2.70 ± 0.05 | 1.07 | O 93% |
| 394.70 | A | 401.87 | 387.66 | 3.84 ± 0.09 | 1.50 | O 94% |
| 400.74 | A | 406.88 | 394.67 | 3.30 ± 0.09 | 1.27 | O 91% |
| 407.20 | A | 411.18 | 403.45 | 2.09 ± 0.01 | 0.79 | O 97% |
| 422.56 | A | 427.39 | 417.84 | 2.58 ± 0.05 | 0.94 | O 95% |
| 438.31 | A | 443.90 | 432.85 | 2.99 ± 0.06 | 1.05 | O 96% |
| 450.46 | A | 456.64 | 444.45 | 3.30 ± 0.06 | 1.13 | O 96% |
| 465.31 | A | 473.85 | 456.94 | 4.57 ± 0.10 | 1.51 | O 95% |
| 471.90 | A | 478.23 | 465.69 | 3.39 ± 0.08 | 1.11 | O 93%; stretches Ir–O |
| 488.03 | A | 495.15 | 481.06 | 3.81 ± 0.09 | 1.20 | O 91% |
| 501.09 | A | 506.72 | 495.54 | 3.02 ± 0.08 | 0.93 | O 94% |
| 513.04 | A | 521.35 | 505.03 | 4.41 ± 0.06 | 1.33 | O 94% |
| 525.42 | A | 533.89 | 517.05 | 4.55 ± 0.12 | 1.34 | O 92%; stretches Ir–O |
| 537.68 | A | 544.82 | 530.55 | 3.86 ± 0.12 | 1.11 | O 92%; stretches Ga–O and Ir–O |
| 541.68 | A | 549.83 | 533.54 | 4.41 ± 0.14 | 1.25 | O 91%; stretches Ir–O and Ga–O |
| 550.87 | A | 555.72 | 546.05 | 2.62 ± 0.08 | 0.73 | O 95%; stretches Ir–O |
| 570.86 | A | 578.75 | 562.93 | 4.28 ± 0.15 | 1.15 | O 97%; stretches Ir–O and Ga–O |
| 591.13 | A | 598.24 | 584.03 | 3.84 ± 0.12 | 1.00 | O 97%; stretches Ir–O |
| 594.71 | A | 603.98 | 585.47 | 5.01 ± 0.15 | 1.30 | O 96%; stretches Ir–O |
| 601.94 | A | 610.55 | 593.29 | 4.67 ± 0.16 | 1.19 | O 97%; stretches Ir–O |
| 608.49 | A | 618.54 | 598.38 | 5.45 ± 0.19 | 1.38 | O 95%; stretches Ir–O |
| 622.45 | A | 632.72 | 612.17 | 5.56 ± 0.18 | 1.38 | O 98%; stretches Ir–O |
| 640.06 | A | 650.03 | 629.97 | 5.43 ± 0.21 | 1.31 | O 100%; stretches Ir–O |
| 667.14 | A | 677.91 | 656.38 | 5.82 ± 0.19 | 1.34 | O 97%; stretches Ir–O and Ga–O |
| 697.37 | A | 706.68 | 688.05 | 5.04 ± 0.17 | 1.11 | O 96%; stretches Ir–O and Ga–O |
| 758.04 | A | 766.71 | 749.44 | 4.67 ± 0.13 | 0.95 | O 99%; stretches Ir–O |

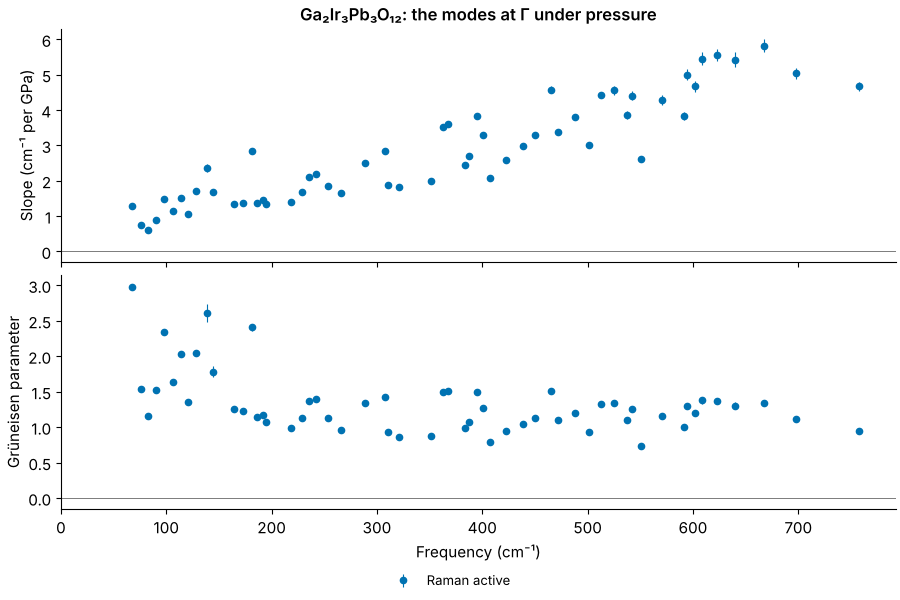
The slope with pressure (top) and the Grüneisen parameter (bottom) of each mode at Γ of polymorph F1 of Ga2Ir3Pb3O12. An error bar is half the difference between the slopes from squeezing and from stretching.

The error bars are numerical, and rounded up. They leave out the functional's own error, which is usually the larger, and all effects of temperature.

```
Our DFT code, r²SCAN+rVV10, the stress and forces of a strained cell: 20 atoms (P1 at rest), 8×7×7 k-points, 500 eV, 8 s (median of 12 runs) on one NVIDIA GB200 GPU
Our DFT code, r²SCAN+rVV10, the forces in the squeezed cell: 20 atoms (P1 at rest), 7×6×6 k-points, 500 eV, 5 s (median of 121 runs) on one NVIDIA GB200 GPU
Our DFT code, r²SCAN+rVV10, the forces in the stretched cell: 20 atoms (P1 at rest), 7×6×6 k-points, 500 eV, 5 s (median of 121 runs) on one NVIDIA GB200 GPU
```

## Thermal expansion and heat capacity of polymorph F1

The phonons here are calculated in the learned interatomic potential that was used for the structure search.

A harmonic crystal doesn't expand. A real one does because its frequencies change with strain, so that straining it can lower the phonons' free energy at the cost of some elastic energy. Two routes are taken. The first expands to first order about the static structure, which gives every direction. The second finds the least of the free energy over several volumes, which also gives the bulk modulus against temperature, but it keeps the static shape of the cell at each volume. Neither includes the change of frequency that the phonons' own amplitudes bring.

Polymorph F1's values are those of ordering F1-1 (P1, 20 atoms) alone. It stands for 100% of the weight at 300 K, which is its own and that of any other orderings that weren't calculated and are assigned to it. It is periodic, so disorder among the sites isn't included.

### Polymorph F1

The ordering (P1, 20 atoms) was taken from DFT and relaxed again in the learned potential, since phonons need a structure at rest in the forces that are used. Its volume went from 12.204 to 12.042 Å³ per atom, a change of −1.3%, and the furthest that an atom moved within the cell was 0.038 Å. The conventional cell is then a = 5.583, b = 7.217 and c = 7.254 Å, with α = 119.0°, β = 93.6° and γ = 105.0°.

The force constants come from moving each of the 20 atoms of the primitive cell by ±0.02 Å along three axes, in a supercell of 3440 atoms whose shortest repeat is 35.9 Å. On a mesh of 10×10×8 wave vectors, which avoids Γ, the frequencies reach 22.84 THz and average 10.34 THz. The lowest is 0.31 THz, so none is imaginary.

The mesh's modes are spread as follows, per atom of the crystal. Each mode is divided among the elements by their shares of its kinetic energy.

| Frequency (THz) | All | O | Ga | Ir | Pb |
| --- | --- | --- | --- | --- | --- |
| 0.00 to 0.76 | 0.0029 | 0.0004 | 0.0003 | 0.0010 | 0.0012 |
| 0.76 to 1.52 | 0.0240 | 0.0025 | 0.0018 | 0.0071 | 0.0126 |
| 1.52 to 2.28 | 0.1563 | 0.0073 | 0.0059 | 0.0180 | 0.1250 |
| 2.28 to 3.05 | 0.1821 | 0.0113 | 0.0097 | 0.0348 | 0.1264 |
| 3.05 to 3.81 | 0.1635 | 0.0148 | 0.0165 | 0.0521 | 0.0801 |
| 3.81 to 4.57 | 0.1671 | 0.0190 | 0.0256 | 0.0728 | 0.0497 |
| 4.57 to 5.33 | 0.1339 | 0.0171 | 0.0305 | 0.0682 | 0.0181 |
| 5.33 to 6.09 | 0.1608 | 0.0265 | 0.0428 | 0.0724 | 0.0189 |
| 6.09 to 6.85 | 0.1044 | 0.0330 | 0.0332 | 0.0329 | 0.0053 |
| 6.85 to 7.61 | 0.1299 | 0.0360 | 0.0668 | 0.0228 | 0.0043 |
| 7.61 to 8.37 | 0.0544 | 0.0318 | 0.0169 | 0.0048 | 0.0009 |
| 8.37 to 9.14 | 0.0989 | 0.0801 | 0.0121 | 0.0047 | 0.0020 |
| 9.14 to 9.90 | 0.1047 | 0.0849 | 0.0126 | 0.0058 | 0.0014 |
| 9.90 to 10.66 | 0.0701 | 0.0636 | 0.0025 | 0.0037 | 0.0003 |
| 10.66 to 11.42 | 0.1411 | 0.1320 | 0.0026 | 0.0059 | 0.0006 |
| 11.42 to 12.18 | 0.1442 | 0.1355 | 0.0022 | 0.0060 | 0.0006 |
| 12.18 to 12.94 | 0.1040 | 0.0984 | 0.0019 | 0.0032 | 0.0005 |
| 12.94 to 13.70 | 0.0951 | 0.0903 | 0.0014 | 0.0030 | 0.0005 |
| 13.70 to 14.46 | 0.1055 | 0.0994 | 0.0014 | 0.0043 | 0.0005 |
| 14.46 to 15.23 | 0.1091 | 0.1009 | 0.0021 | 0.0057 | 0.0004 |
| 15.23 to 15.99 | 0.0756 | 0.0697 | 0.0015 | 0.0042 | 0.0002 |
| 15.99 to 16.75 | 0.1051 | 0.0984 | 0.0030 | 0.0035 | 0.0001 |
| 16.75 to 17.51 | 0.0997 | 0.0944 | 0.0018 | 0.0035 | 0.0001 |
| 17.51 to 18.27 | 0.1035 | 0.0997 | 0.0013 | 0.0024 | 0.0001 |
| 18.27 to 19.03 | 0.1171 | 0.1135 | 0.0012 | 0.0024 | 0.0001 |
| 19.03 to 19.79 | 0.0966 | 0.0940 | 0.0011 | 0.0015 | 0.0000 |
| 19.79 to 20.55 | 0.0263 | 0.0253 | 0.0004 | 0.0006 | 0.0000 |
| 20.55 to 21.32 | 0.0240 | 0.0233 | 0.0001 | 0.0006 | 0.0000 |
| 21.32 to 22.08 | 0.0500 | 0.0484 | 0.0007 | 0.0009 | 0.0000 |
| 22.08 to 22.84 | 0.0500 | 0.0489 | 0.0000 | 0.0010 | 0.0000 |

#### Heat capacity and entropy

With x = hν/kT, a mode adds k·x²eˣ/(eˣ − 1)² to the heat capacity, k[x/(eˣ − 1) − ln(1 − e⁻ˣ)] to the entropy, and hν/2 + kT ln(1 − e⁻ˣ) to the free energy. These are averaged over the mesh, and given per atom. The mean square frequency is 142.24 THz², which corresponds to a Debye temperature of (h/k)·√(5⟨ν²⟩/3) = 739 K.

| T (K) | Free energy (meV) | Energy (meV) | Entropy (k) | Cv (k) | Cv (J/(g K)) |
| --- | --- | --- | --- | --- | --- |
| 0 | 64.14 | 64.14 | 0.0000 | 0.0000 | 0.0000 |
| 30 | 64.10 | 64.27 | 0.0657 | 0.1775 | 0.0193 |
| 40 | 64.02 | 64.48 | 0.1344 | 0.3076 | 0.0334 |
| 50 | 63.87 | 64.80 | 0.2171 | 0.4380 | 0.0476 |
| 75 | 63.15 | 66.08 | 0.4531 | 0.7398 | 0.0804 |
| 100 | 61.90 | 67.97 | 0.7035 | 1.0103 | 0.1098 |
| 125 | 60.12 | 70.41 | 0.9559 | 1.2577 | 0.1367 |
| 150 | 57.79 | 73.37 | 1.2054 | 1.4819 | 0.1611 |
| 200 | 51.55 | 80.59 | 1.6851 | 1.8534 | 0.2015 |
| 250 | 43.32 | 89.20 | 2.1298 | 2.1275 | 0.2313 |
| 300 | 33.25 | 98.82 | 2.5361 | 2.3249 | 0.2527 |
| 350 | 21.52 | 109.16 | 2.9058 | 2.4674 | 0.2682 |
| 400 | 8.26 | 120.02 | 3.2424 | 2.5718 | 0.2796 |
| 450 | −6.38 | 131.28 | 3.5501 | 2.6496 | 0.2880 |
| 500 | −22.30 | 142.83 | 3.8324 | 2.7088 | 0.2945 |
| 600 | −57.54 | 166.55 | 4.3341 | 2.7906 | 0.3034 |
| 700 | −96.80 | 190.84 | 4.7685 | 2.8429 | 0.3090 |
| 800 | −139.57 | 215.50 | 5.1505 | 2.8780 | 0.3129 |
| 900 | −185.45 | 240.41 | 5.4910 | 2.9026 | 0.3155 |
| 1000 | −234.11 | 265.51 | 5.7978 | 2.9206 | 0.3175 |

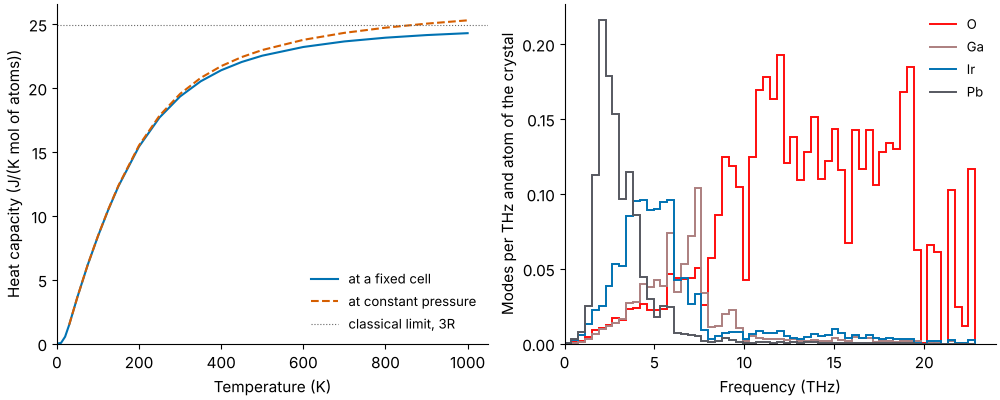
The lattice's heat capacity in F1 (left), and the density of the phonons from which it comes, divided among the elements by their shares of each mode's kinetic energy (right).

#### Stiffness

The cell was strained by ±0.6% in each of the six Voigt directions, with shears as engineering strains, and its atoms were relaxed each time. x, y and z are the Cartesian axes in which the conventional cell's unit vectors are a = (1.000, 0.000, 0.000), b = (−0.259, 0.966, 0.000), c = (−0.063, −0.518, 0.853). Stresses are in GPa, and positive in tension.

| Strain | xx | yy | zz | yz | xz | xy | Energy (meV/atom) | Largest shift (Å) |
| --- | --- | --- | --- | --- | --- | --- | --- | --- |
| +xx | 1.418 | 0.534 | 0.703 | −0.077 | −0.032 | −0.193 | 0.322 | 0.012 |
| −xx | −1.473 | −0.566 | −0.740 | 0.076 | 0.026 | 0.189 | 0.330 | 0.012 |
| +yy | 0.535 | 1.577 | 0.597 | 0.122 | −0.032 | −0.120 | 0.358 | 0.011 |
| −yy | −0.567 | −1.650 | −0.628 | −0.131 | 0.035 | 0.122 | 0.370 | 0.010 |
| +zz | 0.704 | 0.595 | 1.692 | −0.033 | −0.123 | −0.068 | 0.384 | 0.010 |
| −zz | −0.740 | −0.631 | −1.774 | 0.034 | 0.129 | 0.063 | 0.397 | 0.010 |
| +yz | −0.080 | 0.122 | −0.038 | 0.506 | −0.033 | −0.023 | 0.114 | 0.006 |
| −yz | 0.072 | −0.131 | 0.028 | −0.507 | 0.032 | 0.020 | 0.114 | 0.005 |
| +xz | −0.033 | −0.036 | −0.128 | −0.034 | 0.521 | −0.053 | 0.118 | 0.006 |
| −xz | 0.024 | 0.030 | 0.122 | 0.033 | −0.522 | 0.053 | 0.118 | 0.006 |
| +xy | −0.195 | −0.128 | −0.069 | −0.024 | −0.055 | 0.404 | 0.091 | 0.007 |
| −xy | 0.187 | 0.116 | 0.063 | 0.018 | 0.052 | −0.406 | 0.091 | 0.007 |

Each column of the stiffness is the difference between two such stresses over 0.012. So C₁₁ = (1.418 − (−1.473))/0.012 = 241.0 GPa. Making the matrix symmetric and giving it the relaxed structure's symmetry changes no entry by more than 0.1 GPa.

| C (GPa) | xx | yy | zz | yz | xz | xy |
| --- | --- | --- | --- | --- | --- | --- |
| xx | 241.0 | 91.7 | 120.3 | −12.7 | −4.8 | −31.8 |
| yy | 91.7 | 268.8 | 102.1 | 21.1 | −5.5 | −20.3 |
| zz | 120.3 | 102.1 | 288.9 | −5.6 | −20.9 | −10.9 |
| yz | −12.7 | 21.1 | −5.6 | 84.4 | −5.5 | −3.5 |
| xz | −4.8 | −5.5 | −20.9 | −5.5 | 86.9 | −8.9 |
| xy | −31.8 | −20.3 | −10.9 | −3.5 | −8.9 | 67.5 |

Its least eigenvalue is 56.6 GPa, so it resists every strain. Its inverse is the compliance S, and one over the sum of S's upper left nine entries is the static bulk modulus under even pressure, 147.9 GPa.

#### Grüneisen parameters

The force constants were calculated again in each of the twelve strained cells. A mode with eigenvector e and angular frequency ω then has γᵢ = −⟨e|∂D/∂εᵢ|e⟩/(2ω²) = −∂ln ω/∂εᵢ, where D is the dynamical matrix, and its volume parameter is the mean of γ along x, y and z. The optical modes at Γ are these. Modes within 0.005 THz share their mean. No separate long-range electric term is added to the phonons, so the splitting of longitudinal from transverse optical modes is missing at Γ and rough near it.

| Mode | THz | Mostly | γ xx | γ yy | γ zz | γ volume |
| --- | --- | --- | --- | --- | --- | --- |
| 4 | 2.05 | Pb 95% | 2.00 | 3.37 | 2.87 | 2.75 |
| 5 | 2.29 | Pb 88% | 1.55 | 2.17 | 1.77 | 1.83 |
| 6 | 2.54 | Pb 80% | 1.23 | 1.30 | 1.74 | 1.43 |
| 7 | 2.69 | Pb 71% | 1.47 | 1.97 | 1.96 | 1.80 |
| 8 | 2.96 | Pb 65% | 1.65 | 2.59 | 2.01 | 2.08 |
| 9 | 3.26 | Pb 64% | 1.79 | 1.36 | 1.37 | 1.50 |
| 10 | 3.48 | Pb 45% | 2.12 | 1.24 | 1.03 | 1.46 |
| 11 | 3.66 | Pb 74% | 1.39 | 1.13 | 1.77 | 1.43 |
| 12 | 3.91 | Pb 75% | 1.99 | 2.03 | 1.72 | 1.92 |
| 13 | 4.25 | Ir 41% | 1.96 | 2.40 | 1.49 | 1.95 |
| 14 | 4.40 | Ir 37% | 2.15 | 1.11 | 0.92 | 1.39 |
| 15 | 5.00 | Ir 67% | 1.30 | 1.42 | 1.62 | 1.45 |
| 16 | 5.27 | Ir 43% | 0.93 | 1.11 | 1.49 | 1.18 |
| 17 | 5.58 | Ir 63% | 2.73 | 1.92 | 2.27 | 2.31 |
| 18 | 5.72 | Ir 44% | 1.24 | 1.15 | 1.26 | 1.22 |
| 19 | 5.86 | Ir 68% | 0.97 | 1.79 | 1.15 | 1.30 |
| 20 | 5.94 | Ir 40% | 0.77 | 1.04 | 1.23 | 1.02 |
| 21 | 6.66 | O 51% | 0.48 | 0.97 | 0.84 | 0.76 |
| 22 | 6.96 | Ga 35% | 0.75 | 1.40 | 1.20 | 1.12 |
| 23 | 7.14 | Ga 56% | 1.29 | 1.01 | 1.96 | 1.42 |
| 24 | 7.42 | Ga 53% | 1.62 | 1.44 | 1.65 | 1.57 |
| 25 | 7.73 | O 44% | 1.28 | 1.18 | 1.79 | 1.42 |
| 26 | 8.25 | O 69% | 0.91 | 0.95 | 0.30 | 0.72 |
| 27 | 8.77 | O 81% | 1.10 | 1.48 | 1.46 | 1.35 |
| 28 | 9.28 | O 77% | 1.37 | 2.00 | 1.05 | 1.47 |
| 29 | 9.42 | O 75% | 1.30 | 0.77 | 0.89 | 0.99 |
| 30 | 9.74 | O 91% | 0.63 | 1.54 | 1.12 | 1.10 |
| 31 | 10.58 | O 95% | 0.64 | 1.03 | 0.85 | 0.84 |
| 32 | 10.93 | O 92% | 1.48 | 1.65 | 1.09 | 1.41 |
| 33 | 11.13 | O 94% | 1.81 | 1.99 | 1.59 | 1.80 |
| 34 | 11.78 | O 93% | 1.63 | 1.18 | 1.54 | 1.45 |
| 35 | 11.81 | O 94% | 1.00 | 0.85 | 0.87 | 0.90 |
| 36 | 11.97 | O 92% | 1.64 | 1.02 | 1.11 | 1.26 |
| 37 | 12.03 | O 95% | 1.39 | 0.55 | 0.92 | 0.95 |
| 38 | 12.20 | O 96% | 1.30 | 0.32 | 0.94 | 0.85 |
| 39 | 12.96 | O 95% | 0.82 | 0.75 | 1.37 | 0.98 |
| 40 | 13.35 | O 96% | 0.99 | 1.02 | 1.03 | 1.01 |
| 41 | 13.52 | O 97% | 1.26 | 1.17 | 1.18 | 1.20 |
| 42 | 14.25 | O 95% | 2.27 | 0.73 | 1.47 | 1.49 |
| 43 | 14.30 | O 92% | 1.24 | 0.85 | 1.43 | 1.17 |
| 44 | 14.79 | O 91% | 1.36 | 0.96 | 1.03 | 1.12 |
| 45 | 15.16 | O 92% | 1.23 | 1.35 | 1.15 | 1.25 |
| 46 | 15.34 | O 94% | 0.95 | 0.89 | 1.08 | 0.97 |
| 47 | 16.13 | O 93% | 1.61 | 1.07 | 1.28 | 1.32 |
| 48 | 16.24 | O 93% | 1.21 | 1.62 | 0.90 | 1.24 |
| 49 | 16.52 | O 94% | 1.01 | 0.98 | 0.77 | 0.92 |
| 50 | 16.66 | O 92% | 1.02 | 0.87 | 1.04 | 0.97 |
| 51 | 17.49 | O 97% | 0.97 | 0.93 | 1.52 | 1.14 |
| 52 | 17.85 | O 97% | 0.80 | 0.63 | 1.21 | 0.88 |
| 53 | 18.18 | O 96% | 1.32 | 1.39 | 1.75 | 1.49 |
| 54 | 18.43 | O 97% | 1.02 | 1.43 | 1.81 | 1.42 |
| 55 | 18.69 | O 95% | 0.93 | 2.29 | 0.83 | 1.35 |
| 56 | 19.09 | O 97% | 1.30 | 1.14 | 1.86 | 1.43 |
| 57 | 19.39 | O 99% | 0.90 | 2.69 | 0.65 | 1.42 |
| 58 | 20.59 | O 97% | 1.06 | 1.23 | 2.22 | 1.51 |
| 59 | 21.54 | O 96% | 1.08 | 0.94 | 2.14 | 1.39 |
| 60 | 22.84 | O 99% | 0.71 | 1.16 | 2.11 | 1.33 |

Over the whole mesh, with the branches numbered by frequency at each wave vector:

| Branch | Range (THz) | Mean γ | Its standard deviation | Heat capacity at 300 K (k) | Mostly |
| --- | --- | --- | --- | --- | --- |
| 1 | 0.31 to 1.98 | 2.08 | 0.61 | 0.995 | Pb 70% |
| 2 | 0.35 to 2.05 | 1.76 | 0.52 | 0.993 | Pb 73% |
| 3 | 0.61 to 2.31 | 2.14 | 0.51 | 0.991 | Pb 82% |
| 4 | 2.02 to 2.38 | 1.85 | 0.44 | 0.989 | Pb 80% |
| 5 | 2.25 to 2.63 | 1.88 | 0.50 | 0.987 | Pb 73% |
| 6 | 2.44 to 2.87 | 1.84 | 0.35 | 0.985 | Pb 70% |
| 7 | 2.66 to 3.08 | 1.80 | 0.39 | 0.983 | Pb 63% |
| 8 | 2.88 to 3.39 | 1.79 | 0.30 | 0.980 | Pb 57% |
| 9 | 3.03 to 3.63 | 1.66 | 0.31 | 0.976 | Pb 50% |
| 10 | 3.38 to 3.79 | 1.59 | 0.26 | 0.973 | Pb 43% |
| 11 | 3.55 to 4.03 | 1.49 | 0.34 | 0.970 | Pb 43% |
| 12 | 3.74 to 4.22 | 1.56 | 0.30 | 0.967 | Pb 42% |
| 13 | 3.99 to 4.41 | 1.56 | 0.33 | 0.963 | Ir 46% |
| 14 | 4.26 to 4.69 | 1.41 | 0.29 | 0.959 | Ir 48% |
| 15 | 4.53 to 4.97 | 1.44 | 0.21 | 0.954 | Ir 49% |
| 16 | 4.76 to 5.31 | 1.45 | 0.27 | 0.947 | Ir 52% |
| 17 | 4.97 to 5.65 | 1.54 | 0.22 | 0.942 | Ir 53% |
| 18 | 5.19 to 5.80 | 1.54 | 0.21 | 0.937 | Ir 52% |
| 19 | 5.60 to 6.02 | 1.35 | 0.27 | 0.931 | Ir 44% |
| 20 | 5.85 to 6.19 | 1.08 | 0.22 | 0.926 | Ir 37% |
| 21 | 6.12 to 6.67 | 0.82 | 0.41 | 0.918 | O 38% |
| 22 | 6.46 to 6.96 | 1.19 | 0.22 | 0.909 | Ga 37% |
| 23 | 6.78 to 7.25 | 1.21 | 0.28 | 0.902 | Ga 51% |
| 24 | 7.16 to 7.47 | 1.18 | 0.17 | 0.892 | Ga 54% |
| 25 | 7.36 to 7.80 | 1.34 | 0.18 | 0.885 | Ga 51% |
| 26 | 7.93 to 8.57 | 0.94 | 0.29 | 0.865 | O 81% |
| 27 | 8.53 to 8.93 | 1.20 | 0.23 | 0.851 | O 81% |
| 28 | 8.88 to 9.38 | 1.08 | 0.26 | 0.840 | O 80% |
| 29 | 9.33 to 9.70 | 0.96 | 0.15 | 0.829 | O 78% |
| 30 | 9.61 to 10.29 | 1.13 | 0.22 | 0.816 | O 88% |
| 31 | 10.25 to 10.68 | 1.07 | 0.23 | 0.795 | O 91% |
| 32 | 10.52 to 11.07 | 1.30 | 0.24 | 0.784 | O 93% |
| 33 | 10.74 to 11.31 | 1.28 | 0.24 | 0.776 | O 94% |
| 34 | 10.88 to 11.71 | 1.18 | 0.20 | 0.767 | O 94% |
| 35 | 11.27 to 11.86 | 1.15 | 0.25 | 0.757 | O 94% |
| 36 | 11.58 to 12.17 | 1.20 | 0.17 | 0.746 | O 94% |
| 37 | 11.86 to 12.29 | 1.08 | 0.14 | 0.738 | O 94% |
| 38 | 12.18 to 12.85 | 1.10 | 0.13 | 0.725 | O 94% |
| 39 | 12.59 to 13.04 | 1.02 | 0.16 | 0.712 | O 95% |
| 40 | 13.06 to 13.60 | 1.33 | 0.16 | 0.696 | O 95% |
| 41 | 13.41 to 13.92 | 1.21 | 0.08 | 0.683 | O 94% |
| 42 | 13.65 to 14.25 | 1.26 | 0.09 | 0.672 | O 94% |
| 43 | 13.94 to 14.88 | 1.24 | 0.10 | 0.657 | O 94% |
| 44 | 14.38 to 15.01 | 1.21 | 0.11 | 0.643 | O 94% |
| 45 | 14.81 to 15.29 | 1.04 | 0.08 | 0.628 | O 91% |
| 46 | 15.03 to 15.60 | 1.05 | 0.07 | 0.618 | O 92% |
| 47 | 15.67 to 16.27 | 1.26 | 0.06 | 0.597 | O 93% |
| 48 | 16.10 to 16.59 | 1.10 | 0.10 | 0.583 | O 94% |
| 49 | 16.45 to 16.85 | 0.95 | 0.12 | 0.569 | O 94% |
| 50 | 16.68 to 17.25 | 1.02 | 0.14 | 0.558 | O 94% |
| 51 | 17.26 to 17.70 | 0.93 | 0.09 | 0.542 | O 96% |
| 52 | 17.66 to 18.23 | 1.20 | 0.15 | 0.527 | O 96% |
| 53 | 17.88 to 18.44 | 1.44 | 0.12 | 0.516 | O 97% |
| 54 | 18.43 to 18.80 | 1.36 | 0.04 | 0.501 | O 97% |
| 55 | 18.63 to 19.07 | 1.40 | 0.06 | 0.493 | O 97% |
| 56 | 18.97 to 19.41 | 1.46 | 0.05 | 0.481 | O 97% |
| 57 | 19.17 to 19.81 | 1.34 | 0.08 | 0.472 | O 97% |
| 58 | 20.38 to 20.69 | 1.53 | 0.04 | 0.436 | O 97% |
| 59 | 21.52 to 21.73 | 1.41 | 0.01 | 0.402 | O 97% |
| 60 | 22.44 to 22.84 | 1.31 | 0.01 | 0.370 | O 98% |

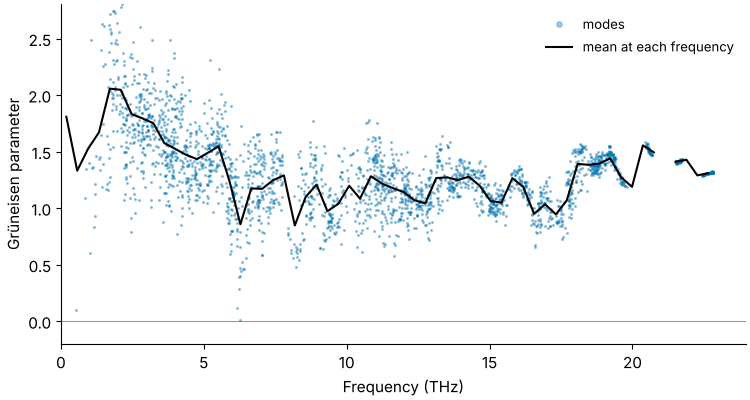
The volume Grüneisen parameters of 2,500 modes of F1 picked at random from the mesh, of which 16 lie outside the plot. A positive one softens as the crystal swells. Modes with a negative one hold 0.0% of the heat capacity at 300 K.

#### Expansion to first order

Warming at a fixed cell builds up a thermal pressure, positive in compression, whose slope with temperature is Σ c·γᵢ/V over the modes, where c is a mode's heat capacity. Letting the cell yield turns that into α = S·Σ c·γ/V. At 300 K, Cv = 2.3249 k per atom and V = 12.042 Å³ per atom, so Cv/V = 2.6656 MPa/K.

| Direction | γ, weighted by heat capacity | Thermal pressure's slope (MPa/K) | α (10⁻⁶/K) |
| --- | --- | --- | --- |
| xx | 1.308 | 3.486 | 9.85 |
| yy | 1.388 | 3.701 | 8.17 |
| zz | 1.409 | 3.756 | 6.73 |
| yz | 0.206 | 0.550 | 7.00 |
| xz | −0.062 | −0.166 | 2.32 |
| xy | 0.051 | 0.136 | 10.88 |

The first three add up to a volume coefficient of 24.8×10⁻⁶/K, and the shears are engineering strains. The tensor's principal values are 2.5, 6.6, 15.7×10⁻⁶/K. Zero-point motion alone swells the static cell by 0.69% in volume. The heat capacity at constant pressure adds T·V·α·C·α, which is 0.0248 k per atom at 300 K.

| T (K) | γ = αBV/Cv | α along a (10⁻⁶/K) | along b | along c | α volume | Volume over the static one (%) | Cp (J/(K mol of atoms)) |
| --- | --- | --- | --- | --- | --- | --- | --- |
| 30 | 1.938 | 0.97 | 0.47 | 0.19 | 2.67 | 0.687 | 1.476 |
| 40 | 1.873 | 1.70 | 0.77 | 0.35 | 4.47 | 0.691 | 2.559 |
| 50 | 1.811 | 2.40 | 1.06 | 0.51 | 6.15 | 0.696 | 3.645 |
| 75 | 1.685 | 3.88 | 1.70 | 0.91 | 9.67 | 0.716 | 6.160 |
| 100 | 1.596 | 5.08 | 2.27 | 1.31 | 12.50 | 0.744 | 8.419 |
| 125 | 1.531 | 6.11 | 2.81 | 1.74 | 14.93 | 0.778 | 10.490 |
| 150 | 1.485 | 6.99 | 3.33 | 2.18 | 17.06 | 0.818 | 12.372 |
| 200 | 1.426 | 8.33 | 4.27 | 3.03 | 20.49 | 0.913 | 15.506 |
| 250 | 1.393 | 9.24 | 5.01 | 3.73 | 22.98 | 1.022 | 17.838 |
| 300 | 1.373 | 9.85 | 5.56 | 4.26 | 24.75 | 1.141 | 19.537 |
| 350 | 1.360 | 10.28 | 5.98 | 4.66 | 26.03 | 1.268 | 20.781 |
| 400 | 1.352 | 10.58 | 6.28 | 4.95 | 26.96 | 1.401 | 21.707 |
| 450 | 1.346 | 10.80 | 6.51 | 5.17 | 27.65 | 1.538 | 22.414 |
| 500 | 1.342 | 10.96 | 6.69 | 5.34 | 28.18 | 1.677 | 22.964 |
| 600 | 1.336 | 11.19 | 6.94 | 5.58 | 28.90 | 1.963 | 23.760 |
| 700 | 1.332 | 11.33 | 7.10 | 5.73 | 29.37 | 2.254 | 24.308 |
| 800 | 1.330 | 11.42 | 7.20 | 5.83 | 29.68 | 2.550 | 24.712 |
| 900 | 1.328 | 11.48 | 7.28 | 5.90 | 29.90 | 2.848 | 25.028 |
| 1000 | 1.327 | 11.53 | 7.34 | 5.96 | 30.05 | 3.147 | 25.287 |

Under 30 K the mesh is too coarse for the few modes that count.

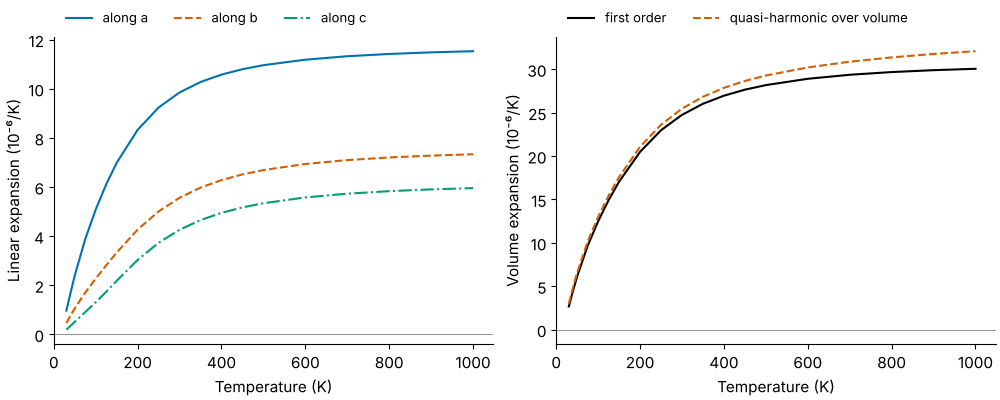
The coefficients of thermal expansion of F1, along the conventional cell's axes to first order (left) and of its volume (right). The quasi-harmonic curve ends where its least free energy leaves the volumes in the fit, or at 1,000 K.

#### The quasi-harmonic approximation over volume

At each of these volumes the cell's shape and the atoms were relaxed in the static potential, and the phonons were calculated again. Energies are in meV per atom, the static one being measured from the static minimum.

| Change (%) | Volume (Å³/atom) | Static energy | Static pressure (GPa) | Lowest mode (THz) | Mean (THz) | Phonons' free energy at 0 K | 300 K | 600 K | 900 K | In the fit |
| --- | --- | --- | --- | --- | --- | --- | --- | --- | --- | --- |
| −3.5 | 11.620 | 7.46 | 5.903 | 0.32 | 10.792 | 66.95 | 37.66 | −50.08 | −174.67 | yes |
| −2.0 | 11.801 | 2.35 | 3.204 | 0.32 | 10.593 | 65.71 | 35.76 | −53.27 | −179.28 | yes |
| −1.0 | 11.921 | 0.57 | 1.543 | 0.31 | 10.464 | 64.91 | 34.50 | −55.41 | −182.36 | yes |
| 0.0 | 12.042 | 0.00 | 0.000 | 0.30 | 10.340 | 64.14 | 33.25 | −57.54 | −185.45 | yes |
| 1.0 | 12.162 | 0.54 | −1.407 | 0.29 | 10.219 | 63.39 | 31.96 | −59.77 | −188.70 | yes |
| 2.0 | 12.283 | 2.07 | −2.642 | 0.28 | 10.109 | 62.71 | 30.70 | −61.99 | −191.94 | yes |
| 3.5 | 12.463 | 5.89 | −4.044 | 0.25 | 9.981 | 61.92 | 29.14 | −64.78 | −196.01 | yes |
| 5.0 | 12.644 | 11.09 | −5.182 | 0.25 | 9.873 | 61.25 | 27.91 | −66.96 | −199.20 | yes |
| 7.0 | 12.885 | 20.04 | −6.736 | 0.27 | 9.713 | 60.25 | 26.13 | −70.09 | −203.77 | yes |
| 9.5 | 13.186 | 34.50 | −8.596 | 0.28 | 9.495 | 58.90 | 23.58 | −74.63 | −210.41 | no |

Modes that are imaginary or under 0.1 THz are left out of the sums, and take their entropy with them. So the fit uses the longest run of volumes round the static one in which a real lowest mode keeps a third of its frequency, the share that is left out changes by under 0.05%, the cell relaxed, and the results lie on smooth curves.

The static energy is fitted by a third-order Birch–Murnaghan curve, which gives the calculated pressures within 0.24 GPa, and the phonons' free energy by a parabola, which misses it at 300 K by at most 0.140 meV per atom. Their sum F is least at the equilibrium volume. There B = V·∂²F/∂V², α = (∂s/∂V)/B with s the entropy, and Cp = Cv + T·V·B·α².

| T (K) | Volume (Å³/atom) | B (GPa) | α volume (10⁻⁶/K) | The same to first order | Cp (J/(K mol of atoms)) |
| --- | --- | --- | --- | --- | --- |
| 0 | 12.1195 | 139.2 | 0.0 | 0.0 | 0.000 |
| 50 | 12.1211 | 139.0 | 6.6 | 6.2 | 3.716 |
| 75 | 12.1237 | 138.7 | 10.1 | 9.7 | 6.235 |
| 100 | 12.1271 | 138.2 | 13.0 | 12.5 | 8.500 |
| 125 | 12.1312 | 137.8 | 15.4 | 14.9 | 10.577 |
| 150 | 12.1363 | 137.3 | 17.6 | 17.1 | 12.464 |
| 200 | 12.1483 | 136.1 | 21.1 | 20.5 | 15.602 |
| 250 | 12.1619 | 134.8 | 23.6 | 23.0 | 17.929 |
| 300 | 12.1768 | 133.6 | 25.5 | 24.8 | 19.619 |
| 350 | 12.1929 | 132.2 | 26.8 | 26.0 | 20.851 |
| 400 | 12.2093 | 130.9 | 27.9 | 27.0 | 21.766 |
| 450 | 12.2267 | 129.6 | 28.7 | 27.6 | 22.461 |
| 500 | 12.2444 | 128.3 | 29.3 | 28.2 | 23.000 |
| 600 | 12.2811 | 125.6 | 30.2 | 28.9 | 23.774 |
| 700 | 12.3184 | 123.1 | 30.9 | 29.4 | 24.301 |
| 800 | 12.3569 | 120.6 | 31.4 | 29.7 | 24.683 |
| 900 | 12.3961 | 118.1 | 31.8 | 29.9 | 24.977 |
| 1000 | 12.4356 | 115.7 | 32.1 | 30.1 | 25.213 |

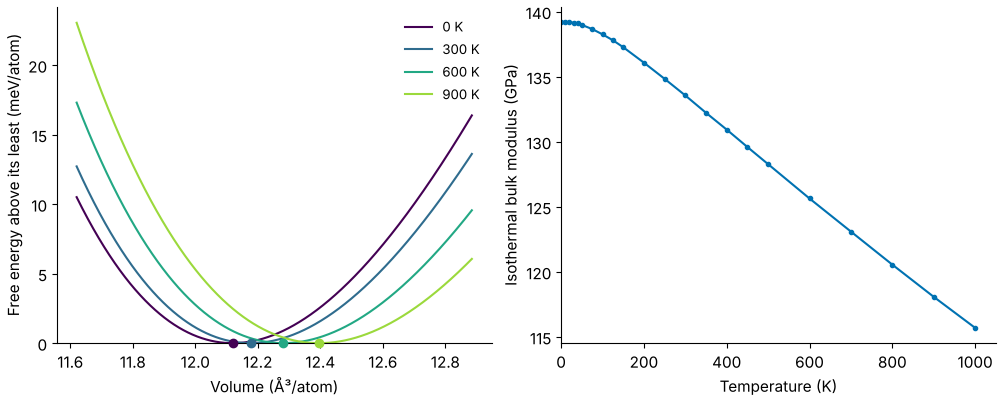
The fitted quasi-harmonic free energy of F1 against volume, each curve measured from its own lowest value, with a dot on each minimum that lies inside the range (left). The bulk modulus is the curvature at the minimum (right).

#### Error bars

The first-order calculation was repeated with a supercell of 1420 atoms, a mesh of 8×6×6 and strains of ±1.0%. Its lowest mode is 0.42 THz. At 300 K the two runs give the following.

| Run | α along a (10⁻⁶/K) | along b | along c | α volume | γ = αBV/Cv | Static B (GPa) | Cp (J/(K mol of atoms)) | Entropy (J/(K mol of atoms)) |
| --- | --- | --- | --- | --- | --- | --- | --- | --- |
| Main | 9.85 | 5.56 | 4.26 | 24.75 | 1.37 | 147.87 | 19.54 | 21.09 |
| Repeated | 9.72 | 5.60 | 4.44 | 24.70 | 1.37 | 147.72 | 19.54 | 21.09 |

The fit over volume was repeated without an outer volume.

| Fit | B (GPa) | α volume (10⁻⁶/K) |
| --- | --- | --- |
| All volumes | 133.55 | 25.47 |
| Without the smallest | 136.26 | 25.76 |
| Without the largest | 133.01 | 25.90 |

The potential was tested against r²SCAN+rVV10 (with parallel spins, and no U) in a cell of 20 atoms of F1, at rest and with every atom moved at random by about 0.06 Å along each axis, one way and then the opposite way. The part of the forces that changes sign is harmonic, and the part that keeps its sign is anharmonic.

| Part | DFT's rms force (eV/Å) | The potential's over DFT's, by least squares | Rms miss |
| --- | --- | --- | --- |
| Harmonic | 1.4607 | 1.00 | 4% |
| Anharmonic | 0.3088 | 0.97 | 7% |

Scaling each set of constants to match DFT gives a further row. The expansion goes as the cubic constants over the square of the harmonic ones, γ as their plain ratio, B as the harmonic ones, and the entropy as −1.5R times their logarithm.

| Value | Source | Arithmetic | Change |
| --- | --- | --- | --- |
| Volume expansion, first order (10⁻⁶/K) | supercell, mesh and strain | 24.70 − 24.75 | −0.05 |
| Volume expansion, first order (10⁻⁶/K) | the two theories | 25.47 − 24.75 | 0.72 |
| Volume expansion, first order (10⁻⁶/K) | the potential against DFT | 24.75 × (1.00²/0.97 − 1) | 0.77 |
| Volume expansion, quasi-harmonic over volume (10⁻⁶/K) | the two theories | 24.75 − 25.47 | −0.72 |
| Volume expansion, quasi-harmonic over volume (10⁻⁶/K) | the fit's range | 25.90 − 25.47 | 0.43 |
| Volume expansion, quasi-harmonic over volume (10⁻⁶/K) | the potential against DFT | 25.47 × (1.00²/0.97 − 1) | 0.79 |
| Grüneisen parameter, αBV/Cv | supercell, mesh and strain | 1.37 − 1.37 | 0.00 |
| Grüneisen parameter, αBV/Cv | the two theories | 0.72 × 0.0555, which is BV/Cv in 10⁶ K | 0.04 |
| Grüneisen parameter, αBV/Cv | the potential against DFT | 1.37 × (1.00/0.97 − 1) | 0.04 |
| Cp (J/(K mol of atoms)) | supercell, mesh and strain | 19.54 − 19.54 | 0.00 |
| Cp (J/(K mol of atoms)) | the expansion's bar | 2 × 1.06/24.75 × 0.21, which is Cp − Cv | 0.02 |
| Vibrational entropy (J/(K mol of atoms)) | supercell, mesh and strain | 21.09 − 21.09 | 0.00 |
| Vibrational entropy (J/(K mol of atoms)) | the potential against DFT | 1.5R × ln 1.00 | 0.00 |
| Static bulk modulus (GPa) | supercell, mesh and strain | 147.72 − 147.87 | −0.15 |
| Static bulk modulus (GPa) | the potential against DFT | 147.87 × (1/1.00 − 1) | 0.00 |
| Bulk modulus, quasi-harmonic over volume (GPa) | the fit's range | 136.26 − 133.55 | 2.71 |
| Bulk modulus, quasi-harmonic over volume (GPa) | the potential against DFT | 133.55 × (1/1.00 − 1) | 0.00 |

A value's bar is the root of the sum of the squares of its changes, and at least one in the last place that is printed.

### The polymorph's values

| At 300 K | Value | Error bar | The bar covers |
| --- | --- | --- | --- |
| Volume expansion, first order (10⁻⁶/K) | 24.8 | ±1.1 | supercell, mesh and strain; the two theories; the potential against DFT |
| Volume expansion, quasi-harmonic over volume (10⁻⁶/K) | 25.5 | ±1.2 | the two theories; the fit's range; the potential against DFT |
| Grüneisen parameter, αBV/Cv | 1.37 | ±0.06 | supercell, mesh and strain; the two theories; the potential against DFT |
| Cp (J/(K mol of atoms)) | 19.54 | ±0.02 | supercell, mesh and strain; the expansion's bar |
| Vibrational entropy (J/(K mol of atoms)) | 21.09 | ±0.01 | supercell, mesh and strain; the potential against DFT |
| Static bulk modulus (GPa) | 147.9 | ±0.1 | supercell, mesh and strain; the potential against DFT |
| Bulk modulus, quasi-harmonic over volume (GPa) | 133.6 | ±2.7 | the fit's range; the potential against DFT |
| Cp (J/(g K)) | 0.255 | ±0.001 | supercell, mesh and strain; the expansion's bar |
| Debye temperature of the hot limit, from the mean square frequency (K) | 739 | not calculated | nothing |

The linear expansion of F1 at 300 K, to first order and in 10⁻⁶/K, is:

| Run | Along a | Along b | Along c | Least principal value | Middle | Greatest |
| --- | --- | --- | --- | --- | --- | --- |
| Main | 9.9 | 5.6 | 4.3 | 2.5 | 6.6 | 15.7 |
| Repeated with other settings | 9.7 | 5.6 | 4.4 | 2.6 | 6.6 | 15.5 |

No bar covers anharmonicity beyond the quasi-harmonic level or the functional's error. The test against DFT enters only as overall ratios of the forces in a fixed cell, and strains nothing, so the potential's error can be far over these bars, most of all in the bulk modulus. The potential has no spins, so magnetic order, its heat capacity and its coupling to the lattice are left out. No separate long-range electric term is added to the phonons, so the splitting of longitudinal from transverse optical modes is missing at Γ and rough near it. Values above room temperature assume that the phase survives. The electrons' heat capacity is left out.

## Optical properties of Ga2Ir3Pb3O12 in polymorph F1

Values are for ordering F1-1 (P1) alone. It stands for 100% of this polymorph's weight at 300 K, which includes any orderings that have no DFT of their own.

#### Set-up

The cell has 20 atoms, and these vectors in Å, which fix the axes x, y and z and all fractional coordinates: a₁ = (5.6236, 0.0080, 0.0008); a₂ = (-1.8697, 6.9942, 0.0089); a₃ = (-0.4657, -3.7646, 6.1982). The ground state is that of r²SCAN+rVV10 in VASP, at 600 eV on a 6×6×6 mesh, with 197 valence electrons. No Hubbard U is added. The spins are parallel, as in the relaxation, which need not be the lowest order.

```
       N       E                     dE             d eps       ncg     rms          rms(c)
DAV:   1     0.468214459785E+04    0.46821E+04   -0.10311E+05 71952   0.298E+03
DAV:   2     0.854090182608E+03   -0.38281E+04   -0.35779E+04 68232   0.126E+03
DAV:   3    -0.308508575927E+03   -0.11626E+04   -0.10930E+04 70296   0.621E+02
DAV:   4    -0.529596228076E+03   -0.22109E+03   -0.21279E+03 93816   0.337E+02
DAV:   5    -0.546078878483E+03   -0.16483E+02   -0.15724E+02 97520   0.881E+01
DAV:   6    -0.547288187362E+03   -0.12093E+01   -0.11591E+01104896   0.195E+01    0.965E+01
DAV:   7    -0.443221864413E+03    0.10407E+03   -0.55849E+01 87848   0.446E+01    0.715E+01
DAV:   8    -0.441699815108E+03    0.15220E+01   -0.40335E+01102312   0.310E+01    0.538E+01
DAV:   9    -0.441469180313E+03    0.23063E+00   -0.30980E+00 87544   0.104E+01    0.428E+01
DAV:  10    -0.441927227890E+03   -0.45805E+00   -0.39091E+00 92680   0.140E+01    0.125E+01
DAV:  11    -0.441587545921E+03    0.33968E+00   -0.10060E+01 87528   0.971E+00    0.757E+00
DAV:  12    -0.441426462468E+03    0.16108E+00   -0.44361E-01 93392   0.433E+00    0.541E+00
DAV:  13    -0.441314006977E+03    0.11246E+00   -0.28212E-01100832   0.351E+00    0.199E+00
DAV:  14    -0.441322024821E+03   -0.80178E-02   -0.42182E-02 88896   0.124E+00    0.170E+00
DAV:  15    -0.441315569850E+03    0.64550E-02   -0.39254E-02 95720   0.115E+00    0.959E-01
DAV:  16    -0.441317318242E+03   -0.17484E-02   -0.18860E-02 89320   0.691E-01    0.828E-01
DAV:  17    -0.441316069455E+03    0.12488E-02   -0.35204E-03100704   0.366E-01    0.675E-01
DAV:  18    -0.441314840710E+03    0.12287E-02   -0.39064E-03101040   0.312E-01    0.293E-01
DAV:  19    -0.441314771301E+03    0.69409E-04   -0.12342E-03 99696   0.295E-01    0.211E-01
DAV:  20    -0.441314646319E+03    0.12498E-03   -0.22117E-04 97288   0.813E-02    0.160E-01
DAV:  21    -0.441314532693E+03    0.11363E-03   -0.60331E-05 73736   0.601E-02    0.101E-01
DAV:  22    -0.441314480651E+03    0.52042E-04   -0.59961E-05 72288   0.617E-02    0.548E-02
DAV:  23    -0.441314373269E+03    0.10738E-03   -0.36752E-05 65144   0.382E-02    0.405E-02
DAV:  24    -0.441314446735E+03   -0.73465E-04   -0.71080E-06 43760   0.278E-02    0.420E-02
DAV:  25    -0.441314540812E+03   -0.94077E-04   -0.18245E-05 46192   0.267E-02    0.132E-01
DAV:  26    -0.441314515489E+03    0.25323E-04   -0.78325E-06 44456   0.234E-02    0.104E-01
DAV:  27    -0.441314420088E+03    0.95401E-04   -0.67823E-05 62440   0.440E-02    0.317E-02
DAV:  28    -0.441314426383E+03   -0.62949E-05   -0.82470E-06 43520   0.227E-02    0.312E-02
DAV:  29    -0.441314424156E+03    0.22272E-05   -0.31409E-06 40856   0.193E-02
   1 F= -.44131442E+03 E0= -.44129947E+03  d E =-.299038E-01  mag=    -0.1188
```

Its density was then held while many empty bands were found on other meshes. ε₂ is the sum of the squared dipoles of all the vertical transitions at each energy, broadened by Gaussians of 0.2 eV, and ε₁ follows from it by the Kramers–Kronig relation. This treats electrons and holes as independent, so it has no excitons, no local fields and no transitions that need a phonon. These are the optical run's main settings.

```
ENCUT = 600
NBANDS = 182
ISMEAR = 0
SIGMA = 0.2
ISPIN = 2
METAGGA = R2SCAN
LUSE_VDW = True
BPARAM = 11.95
CPARAM = 0.0093
ICHARG = 11
LOPTICS = True
OMEGAMAX = 120
NEDOS = 12001
CSHIFT = 0.01
```

#### Convergence

Bands cross the Fermi level, so there is no gap, and the free electrons screen light with a plasma energy ωp, which their velocities at the Fermi level set. A run is complete up to its top band's lowest level, measured from the Fermi level, and VASP rounds the number of bands up to suit its processors.

On the 4×4×3 mesh VASP gives this tensor of ωp², in eV²:

```
 plasma frequency squared (from intraband transitions)
       0.337      -0.344      -0.281
      -0.344       1.510       0.510
      -0.281       0.510       0.855
```

On the 4×4×4 mesh VASP gives this tensor of ωp², in eV²:

```
 plasma frequency squared (from intraband transitions)
       0.458      -0.517      -0.634
      -0.517       2.287       0.293
      -0.634       0.293       2.570
```

On the 5×4×4 mesh VASP gives this tensor of ωp², in eV²:

```
 plasma frequency squared (from intraband transitions)
       0.468      -0.512      -0.646
      -0.512       2.299       0.309
      -0.646       0.309       2.583
```

| Mesh | Distinct points | Bands | Complete to (eV) | ωp² along x (eV²) | Along y | Along z |
| --- | --- | --- | --- | --- | --- | --- |
| 4×4×3 | 26 | 192 | 26.14 | 0.34 | 1.51 | 0.85 |
| 4×4×4 | 36 | 192 | 26.09 | 0.46 | 2.29 | 2.57 |
| 5×4×4 | 42 | 192 | 26.04 | 0.47 | 2.30 | 2.58 |

A metal's sums are rough, so the meshes are averaged. The free electrons add −ωp² / (ω (ω + iγ)) to the tensor, with an assumed damping γ of 0.1 eV. VASP's mean ωp² is 1.485 eV², whose root is 1.22 eV. That is rough, and its filling is smeared by 0.2 eV. The calculation of the carriers, which interpolates the bands to a far denser mesh, gave principal plasma energies of 0.540, 1.464 and 1.742 eV. Those are used from here on, along their own axes: 0.540 eV along (0.95, 0.16, 0.27), 1.464 eV along (0.04, 0.79, -0.61) and 1.742 eV along (-0.31, 0.59, 0.75).

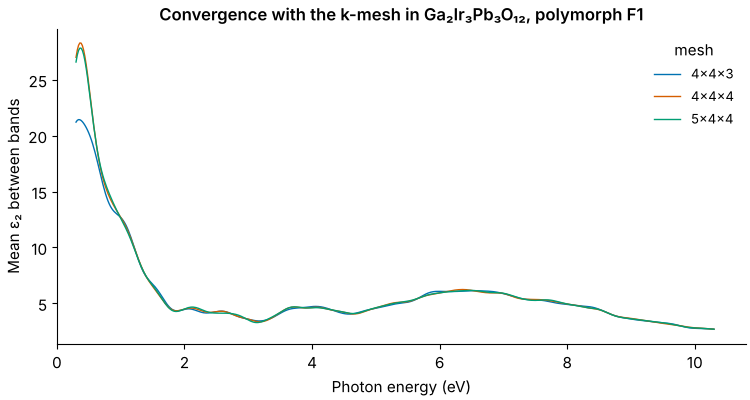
The mean ε₂ of transitions between bands on each k-mesh, as calculated, with no shift and no further smoothing.

#### The spectrum

 These are rows of VASP's imaginary part, every 0.1 eV and then every 0.5, on the 5×4×4 mesh, which has only the transitions between bands.

```
  frequency dependent IMAGINARY DIELECTRIC FUNCTION (independent particle, no local field effects) density-density
     E(ev)      X         Y         Z
    0.100000    3.236369   14.001494   15.583979
    0.200000    5.939435   25.301965   30.307113
    0.300000    8.092575   32.226216   39.475481
    0.400000    9.971810   34.012136   38.902574
    0.500000   11.618790   30.723519   30.713945
    0.600000   13.224856   24.924180   21.621632
    0.700000   14.971381   19.724417   15.892883
    0.800000   16.249797   15.782035   13.274892
    0.900000   16.217092   12.822464   12.281870
    1.000000   14.722360   11.151493   11.968285
    1.100000   12.330377   10.464840   11.624165
    1.200000    9.778894    9.718059   10.763972
    1.300000    7.516834    8.612749    9.625258
    1.400000    5.721811    7.725786    8.775721
    1.500000    4.419217    7.264906    8.115586
    1.600000    3.593689    6.682108    7.169831
    1.700000    3.375817    5.566578    5.964447
    1.800000    3.904920    4.309494    4.941686
    1.900000    4.959222    3.504171    4.404976
    2.000000    6.001116    3.195831    4.287694
    2.100000    6.597028    3.098747    4.279852
    2.200000    6.716338    3.014221    4.041332
    2.300000    6.691289    2.878876    3.518612
    2.400000    6.814038    2.714590    3.010245
    2.500000    7.076234    2.564685    2.727152
    2.600000    7.332188    2.438557    2.598767
    2.700000    7.496671    2.310255    2.500886
    2.800000    7.468582    2.179978    2.404099
    2.900000    6.939535    2.132990    2.364320
    3.000000    5.819476    2.231917    2.473715
    3.100000    4.686974    2.410996    2.787721
    3.200000    4.129046    2.615273    3.253110
    3.300000    4.066190    2.879535    3.738093
    3.400000    4.154974    3.206718    4.199467
    3.500000    4.303514    3.556888    4.705299
    3.600000    4.466120    3.901802    5.181599
    3.700000    4.474054    4.178245    5.386594
    3.800000    4.330518    4.321570    5.285264
    3.900000    4.255577    4.371319    5.126764
    4.000000    4.361091    4.397641    5.040379
    4.100000    4.513983    4.392477    4.915838
    4.200000    4.549134    4.325784    4.724556
    4.300000    4.461347    4.216245    4.578553
    4.400000    4.323252    4.101705    4.507207
    4.500000    4.171981    3.989107    4.434549
    4.600000    4.042757    3.913488    4.345609
    4.700000    4.005264    3.975785    4.344287
    4.800000    4.102880    4.184564    4.476513
    4.900000    4.303423    4.418817    4.616381
    5.000000    4.553379    4.602681    4.663170
    5.100000    4.801931    4.751356    4.692585
    5.200000    4.991742    4.885357    4.792263
    5.300000    5.139100    4.991977    4.910932
    5.400000    5.317359    5.045033    4.964667
    5.500000    5.516543    5.061974    5.009533
    5.600000    5.674617    5.126782    5.188321
    5.700000    5.809526    5.293798    5.486960
    5.800000    5.971386    5.519854    5.688437
    5.900000    6.161918    5.738314    5.658859
    6.000000    6.376081    5.916706    5.516108
    6.100000    6.582926    6.034268    5.423660
    6.200000    6.701520    6.081499    5.419184
    6.300000    6.736871    6.072084    5.488009
    6.400000    6.801024    6.003411    5.608623
    6.500000    6.919453    5.835575    5.713901
    6.600000    7.012168    5.587537    5.732531
    6.700000    7.033786    5.376399    5.671638
    6.800000    6.999276    5.305530    5.607856
    6.900000    6.928200    5.375883    5.552380
    7.000000    6.813161    5.460137    5.419957
    7.100000    6.651385    5.407170    5.205516
    7.200000    6.471033    5.225265    5.002109
    7.300000    6.285741    5.046300    4.873077
    7.400000    6.080685    4.951476    4.850665
    7.500000    5.909129    4.928813    4.945813
    7.600000    5.846434    4.913453    5.117362
    7.700000    5.810709    4.849439    5.257163
    7.800000    5.663591    4.741747    5.259835
    7.900000    5.408813    4.639897    5.171982
    8.000000    5.125905    4.569898    5.132332
    8.100000    4.859990    4.498224    5.145783
    8.200000    4.652951    4.403487    5.105455
    8.300000    4.523395    4.348502    4.993956
    8.400000    4.384876    4.405182    4.869961
    8.500000    4.116051    4.508998    4.708749
    8.600000    3.737491    4.499679    4.464342
    8.700000    3.398267    4.323928    4.221805
    8.800000    3.195885    4.078819    4.100910
    8.900000    3.114731    3.866515    4.085374
    9.000000    3.084898    3.709503    4.055171
    9.100000    3.053253    3.600372    3.966503
    9.200000    3.001560    3.523360    3.878435
    9.300000    2.922944    3.455426    3.824351
    9.400000    2.829540    3.400664    3.776108
    9.500000    2.753043    3.348750    3.692896
    9.600000    2.710698    3.258923    3.550893
    9.700000    2.687189    3.134513    3.349551
    9.800000    2.658698    3.025486    3.127033
    9.900000    2.626925    2.959161    2.954665
   10.000000    2.608033    2.916130    2.871036
   10.100000    2.590694    2.875192    2.847024
   10.200000    2.541055    2.835101    2.827354
   10.300000    2.468155    2.789620    2.780648
   10.500000    2.411619    2.704617    2.648474
   11.000000    2.367085    2.690383    2.508952
   11.500000    2.528567    2.615877    2.416165
   12.000000    2.432157    2.425668    2.453953
   12.500000    2.520206    2.398210    2.322846
   13.000000    2.390472    2.303657    2.258758
   13.500000    2.279612    2.270977    2.205024
   14.000000    2.269549    2.477769    2.377702
   14.500000    2.260762    2.520861    2.436131
   15.000000    2.273045    2.404113    2.364146
   15.500000    2.244159    2.305639    2.194560
   16.000000    2.007624    2.154367    2.119275
   16.500000    1.771064    1.914115    1.926248
   17.000000    1.579545    1.768349    1.729805
   17.500000    1.529017    1.716833    1.637914
   18.000000    1.335756    1.534090    1.543686
   18.500000    1.293603    1.483666    1.475630
   19.000000    1.170832    1.338099    1.283230
   19.500000    1.299219    1.383073    1.260513
   20.000000    1.280884    1.410018    1.301884
   20.500000    1.319816    1.286007    1.340994
   21.000000    1.229725    1.239838    1.242139
   21.500000    1.193334    1.163212    1.174422
   22.000000    1.257920    1.192779    1.211273
   22.500000    1.261971    1.248534    1.185876
   23.000000    1.142249    1.120412    1.134441
   23.500000    1.123164    1.105084    1.027363
   24.000000    1.060935    0.956162    0.972460
   24.500000    0.933848    0.865951    0.950766
   25.000000    0.872639    0.840869    0.952934
```

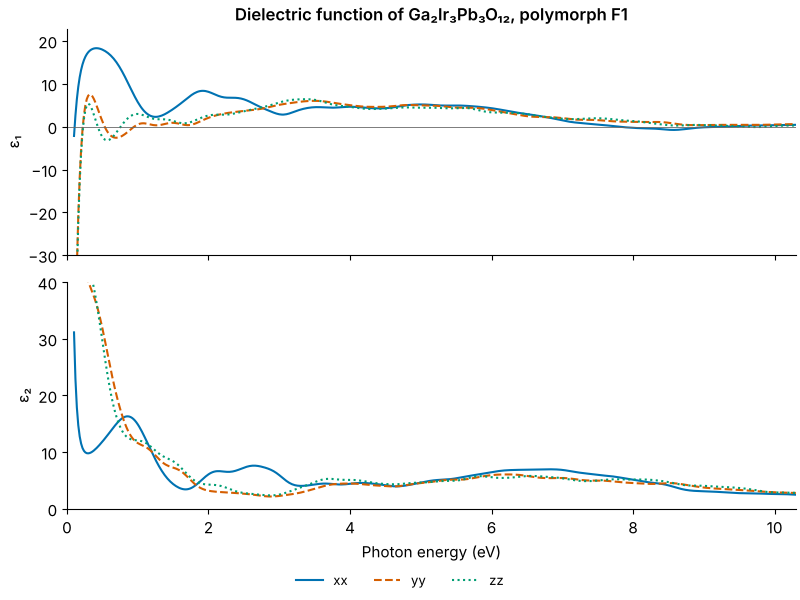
The real (top) and imaginary (bottom) diagonal parts of the dielectric tensor from independent transitions in r²SCAN+rVV10, with the free electrons' term. It is drawn from 0.1 eV, with the scales cut.

The table gives the tensor that results, in the axes above, each value as a mean over 0.02 eV. The complex index is n + ik = √ε, the absorption coefficient is α = 4πk/λ, and the reflectance face on is |(√ε − 1)/(√ε + 1)|². In the table n, k and α are those of the mean of the tensor's diagonal, and R is the mean over its three principal polarisations.

| Energy (eV) | ε₁ xx | ε₁ yy | ε₁ zz | ε₂ xx | ε₂ yy | ε₂ zz | n | k | α (1/µm) | R (%) |
| --- | --- | --- | --- | --- | --- | --- | --- | --- | --- | --- |
| 0.2 | 13.21 | -5.42 | -6.23 | 11.50 | 50.22 | 52.45 | 4.392 | 4.332 | 8.78 | 61.4 |
| 0.3 | 17.34 | 7.21 | 5.33 | 9.78 | 40.23 | 43.03 | 4.611 | 3.362 | 10.22 | 56.4 |
| 0.4 | 18.28 | 5.71 | 1.78 | 10.49 | 36.76 | 37.71 | 4.370 | 3.240 | 13.14 | 55.7 |
| 0.5 | 17.97 | 1.25 | -2.39 | 11.84 | 31.89 | 29.66 | 3.918 | 3.121 | 15.82 | 55.1 |
| 0.6 | 16.88 | -1.79 | -3.05 | 13.41 | 25.72 | 21.69 | 3.513 | 2.885 | 17.55 | 53.6 |
| 0.7 | 15.00 | -2.59 | -1.33 | 15.00 | 20.03 | 16.21 | 3.253 | 2.625 | 18.62 | 51.0 |
| 0.8 | 12.24 | -1.96 | 0.88 | 16.12 | 15.71 | 13.33 | 3.100 | 2.428 | 19.69 | 47.8 |
| 0.9 | 8.92 | -0.65 | 2.47 | 16.18 | 12.91 | 12.27 | 2.985 | 2.309 | 21.07 | 45.0 |
| 1.0 | 5.75 | 0.50 | 2.96 | 14.91 | 11.59 | 12.06 | 2.853 | 2.252 | 22.83 | 43.2 |
| 1.1 | 3.48 | 0.76 | 2.53 | 12.60 | 10.98 | 11.71 | 2.668 | 2.204 | 24.58 | 41.9 |
| 1.2 | 2.41 | 0.42 | 1.93 | 9.95 | 10.06 | 10.81 | 2.448 | 2.098 | 25.52 | 40.1 |
| 1.3 | 2.38 | 0.34 | 1.72 | 7.52 | 8.76 | 9.73 | 2.267 | 1.913 | 25.20 | 36.8 |
| 1.4 | 3.06 | 0.70 | 1.68 | 5.63 | 7.75 | 9.00 | 2.178 | 1.713 | 24.30 | 33.1 |
| 1.5 | 4.09 | 0.90 | 1.33 | 4.36 | 7.26 | 8.39 | 2.133 | 1.563 | 23.77 | 30.9 |
| 1.6 | 5.30 | 0.62 | 0.87 | 3.61 | 6.71 | 7.40 | 2.072 | 1.425 | 23.11 | 29.9 |
| 1.7 | 6.62 | 0.35 | 0.84 | 3.44 | 5.66 | 6.09 | 2.037 | 1.242 | 21.41 | 28.6 |
| 1.8 | 7.78 | 0.64 | 1.37 | 3.97 | 4.43 | 5.00 | 2.097 | 1.065 | 19.43 | 26.1 |
| 1.9 | 8.34 | 1.35 | 2.08 | 5.03 | 3.58 | 4.43 | 2.211 | 0.983 | 18.93 | 23.6 |
| 2.0 | 8.12 | 2.06 | 2.60 | 6.07 | 3.18 | 4.26 | 2.287 | 0.984 | 19.96 | 22.5 |
| 2.1 | 7.44 | 2.60 | 2.79 | 6.60 | 3.01 | 4.18 | 2.297 | 1.000 | 21.29 | 22.2 |
| 2.2 | 6.89 | 2.99 | 2.78 | 6.58 | 2.92 | 3.93 | 2.277 | 0.984 | 21.93 | 21.6 |
| 2.3 | 6.74 | 3.26 | 2.87 | 6.51 | 2.85 | 3.48 | 2.275 | 0.940 | 21.92 | 20.9 |
| 2.4 | 6.70 | 3.48 | 3.19 | 6.77 | 2.76 | 3.04 | 2.299 | 0.911 | 22.15 | 20.5 |
| 2.5 | 6.37 | 3.67 | 3.60 | 7.24 | 2.65 | 2.78 | 2.319 | 0.911 | 23.07 | 20.6 |
| 2.6 | 5.67 | 3.84 | 3.96 | 7.57 | 2.53 | 2.63 | 2.310 | 0.919 | 24.22 | 20.8 |
| 2.7 | 4.84 | 4.04 | 4.29 | 7.55 | 2.37 | 2.51 | 2.283 | 0.907 | 24.82 | 20.8 |
| 2.8 | 4.09 | 4.34 | 4.66 | 7.25 | 2.21 | 2.39 | 2.264 | 0.872 | 24.76 | 20.9 |
| 2.9 | 3.40 | 4.73 | 5.12 | 6.76 | 2.16 | 2.36 | 2.260 | 0.831 | 24.44 | 21.1 |
| 3.0 | 2.88 | 5.09 | 5.63 | 5.93 | 2.26 | 2.50 | 2.269 | 0.785 | 23.87 | 21.2 |
| 3.1 | 2.89 | 5.36 | 6.05 | 4.92 | 2.42 | 2.84 | 2.304 | 0.737 | 23.15 | 20.9 |
| 3.2 | 3.40 | 5.60 | 6.28 | 4.23 | 2.61 | 3.29 | 2.367 | 0.713 | 23.13 | 20.8 |
| 3.3 | 3.97 | 5.81 | 6.38 | 4.03 | 2.85 | 3.73 | 2.432 | 0.727 | 24.32 | 21.3 |
| 3.4 | 4.35 | 5.97 | 6.39 | 4.10 | 3.16 | 4.19 | 2.482 | 0.769 | 26.50 | 22.1 |
| 3.5 | 4.54 | 6.02 | 6.26 | 4.28 | 3.52 | 4.69 | 2.509 | 0.830 | 29.44 | 22.9 |
| 3.6 | 4.52 | 5.94 | 5.89 | 4.43 | 3.89 | 5.12 | 2.501 | 0.895 | 32.66 | 23.5 |
| 3.7 | 4.43 | 5.74 | 5.39 | 4.42 | 4.19 | 5.28 | 2.464 | 0.940 | 35.24 | 23.5 |
| 3.8 | 4.44 | 5.47 | 5.01 | 4.31 | 4.37 | 5.20 | 2.425 | 0.954 | 36.73 | 23.3 |
| 3.9 | 4.57 | 5.22 | 4.81 | 4.29 | 4.43 | 5.10 | 2.405 | 0.958 | 37.86 | 23.1 |
| 4.0 | 4.65 | 5.01 | 4.63 | 4.40 | 4.45 | 5.09 | 2.389 | 0.973 | 39.43 | 23.1 |
| 4.1 | 4.57 | 4.80 | 4.39 | 4.53 | 4.41 | 5.04 | 2.359 | 0.987 | 41.02 | 23.0 |
| 4.2 | 4.43 | 4.66 | 4.18 | 4.54 | 4.30 | 4.86 | 2.322 | 0.983 | 41.85 | 22.6 |
| 4.3 | 4.31 | 4.61 | 4.11 | 4.46 | 4.17 | 4.64 | 2.296 | 0.963 | 41.98 | 22.1 |
| 4.4 | 4.26 | 4.61 | 4.14 | 4.31 | 4.08 | 4.47 | 2.284 | 0.939 | 41.86 | 21.7 |
| 4.5 | 4.30 | 4.64 | 4.21 | 4.13 | 3.99 | 4.37 | 2.284 | 0.912 | 41.58 | 21.4 |
| 4.6 | 4.48 | 4.76 | 4.31 | 3.98 | 3.94 | 4.32 | 2.302 | 0.885 | 41.26 | 21.2 |
| 4.7 | 4.76 | 4.94 | 4.43 | 3.96 | 4.00 | 4.35 | 2.340 | 0.877 | 41.78 | 21.5 |
| 4.8 | 5.00 | 5.04 | 4.48 | 4.12 | 4.19 | 4.47 | 2.375 | 0.896 | 43.61 | 22.1 |
| 4.9 | 5.13 | 5.02 | 4.45 | 4.35 | 4.39 | 4.57 | 2.393 | 0.927 | 46.04 | 22.7 |
| 5.0 | 5.18 | 4.97 | 4.41 | 4.61 | 4.53 | 4.62 | 2.401 | 0.955 | 48.41 | 23.1 |
| 5.1 | 5.13 | 4.93 | 4.41 | 4.86 | 4.66 | 4.68 | 2.406 | 0.983 | 50.82 | 23.4 |
| 5.2 | 5.02 | 4.88 | 4.40 | 5.03 | 4.83 | 4.78 | 2.407 | 1.014 | 53.43 | 23.8 |
| 5.3 | 4.92 | 4.76 | 4.33 | 5.12 | 5.01 | 4.88 | 2.400 | 1.042 | 56.00 | 24.1 |
| 5.4 | 4.92 | 4.58 | 4.27 | 5.20 | 5.11 | 4.92 | 2.391 | 1.062 | 58.13 | 24.3 |
| 5.5 | 4.94 | 4.45 | 4.30 | 5.37 | 5.12 | 4.96 | 2.392 | 1.077 | 60.02 | 24.5 |
| 5.6 | 4.89 | 4.44 | 4.37 | 5.60 | 5.15 | 5.16 | 2.405 | 1.103 | 62.61 | 24.9 |
| 5.7 | 4.79 | 4.44 | 4.26 | 5.82 | 5.32 | 5.50 | 2.412 | 1.149 | 66.40 | 25.6 |
| 5.8 | 4.66 | 4.35 | 3.91 | 6.03 | 5.55 | 5.73 | 2.399 | 1.203 | 70.71 | 26.2 |
| 5.9 | 4.50 | 4.15 | 3.53 | 6.25 | 5.77 | 5.70 | 2.370 | 1.246 | 74.52 | 26.6 |
| 6.0 | 4.30 | 3.88 | 3.33 | 6.46 | 5.93 | 5.55 | 2.339 | 1.278 | 77.72 | 26.8 |
| 6.1 | 4.04 | 3.58 | 3.28 | 6.65 | 6.02 | 5.45 | 2.311 | 1.306 | 80.77 | 27.0 |
| 6.2 | 3.74 | 3.28 | 3.26 | 6.78 | 6.05 | 5.45 | 2.282 | 1.334 | 83.86 | 27.2 |
| 6.3 | 3.44 | 2.99 | 3.22 | 6.84 | 6.04 | 5.52 | 2.252 | 1.362 | 86.94 | 27.5 |
| 6.4 | 3.17 | 2.69 | 3.11 | 6.87 | 5.96 | 5.65 | 2.218 | 1.388 | 90.05 | 27.7 |
| 6.5 | 2.92 | 2.44 | 2.90 | 6.89 | 5.80 | 5.76 | 2.179 | 1.411 | 92.97 | 27.9 |
| 6.6 | 2.68 | 2.30 | 2.63 | 6.91 | 5.60 | 5.79 | 2.138 | 1.426 | 95.41 | 28.0 |
| 6.7 | 2.43 | 2.25 | 2.39 | 6.94 | 5.45 | 5.71 | 2.101 | 1.436 | 97.51 | 27.9 |
| 6.8 | 2.14 | 2.23 | 2.20 | 6.96 | 5.40 | 5.62 | 2.070 | 1.448 | 99.77 | 28.0 |
| 6.9 | 1.81 | 2.15 | 2.02 | 6.94 | 5.42 | 5.52 | 2.035 | 1.465 | 102.45 | 28.2 |
| 7.0 | 1.46 | 1.98 | 1.85 | 6.85 | 5.43 | 5.37 | 1.988 | 1.480 | 104.98 | 28.4 |
| 7.1 | 1.15 | 1.78 | 1.75 | 6.67 | 5.35 | 5.17 | 1.936 | 1.479 | 106.43 | 28.2 |
| 7.2 | 0.94 | 1.64 | 1.76 | 6.45 | 5.18 | 4.98 | 1.893 | 1.463 | 106.74 | 27.9 |
| 7.3 | 0.78 | 1.60 | 1.84 | 6.28 | 5.03 | 4.88 | 1.869 | 1.444 | 106.86 | 27.5 |
| 7.4 | 0.62 | 1.59 | 1.93 | 6.13 | 4.98 | 4.88 | 1.855 | 1.436 | 107.71 | 27.4 |
| 7.5 | 0.47 | 1.53 | 1.96 | 5.97 | 4.98 | 4.97 | 1.842 | 1.440 | 109.49 | 27.5 |
| 7.6 | 0.34 | 1.39 | 1.89 | 5.84 | 4.94 | 5.09 | 1.822 | 1.453 | 111.94 | 27.8 |
| 7.7 | 0.16 | 1.26 | 1.74 | 5.72 | 4.84 | 5.18 | 1.790 | 1.466 | 114.41 | 28.1 |
| 7.8 | -0.03 | 1.19 | 1.56 | 5.54 | 4.71 | 5.19 | 1.751 | 1.470 | 116.20 | 28.2 |
| 7.9 | -0.17 | 1.15 | 1.42 | 5.32 | 4.61 | 5.15 | 1.716 | 1.465 | 117.27 | 28.1 |
| 8.0 | -0.27 | 1.12 | 1.31 | 5.11 | 4.53 | 5.14 | 1.688 | 1.460 | 118.35 | 28.1 |
| 8.1 | -0.36 | 1.09 | 1.16 | 4.90 | 4.46 | 5.16 | 1.660 | 1.459 | 119.75 | 28.2 |
| 8.2 | -0.42 | 1.08 | 0.94 | 4.70 | 4.40 | 5.14 | 1.630 | 1.457 | 121.07 | 28.2 |
| 8.3 | -0.47 | 1.09 | 0.72 | 4.55 | 4.38 | 5.05 | 1.601 | 1.455 | 122.39 | 28.3 |
| 8.4 | -0.58 | 1.06 | 0.52 | 4.39 | 4.44 | 4.90 | 1.569 | 1.459 | 124.25 | 28.6 |
| 8.5 | -0.73 | 0.91 | 0.35 | 4.13 | 4.51 | 4.70 | 1.521 | 1.462 | 125.98 | 28.9 |
| 8.6 | -0.76 | 0.67 | 0.25 | 3.76 | 4.48 | 4.44 | 1.463 | 1.444 | 125.91 | 28.8 |
| 8.7 | -0.64 | 0.47 | 0.29 | 3.44 | 4.31 | 4.21 | 1.418 | 1.404 | 123.82 | 28.0 |
| 8.8 | -0.44 | 0.37 | 0.38 | 3.23 | 4.09 | 4.09 | 1.398 | 1.361 | 121.37 | 26.9 |
| 8.9 | -0.27 | 0.34 | 0.41 | 3.13 | 3.90 | 4.08 | 1.390 | 1.331 | 120.08 | 26.0 |
| 9.0 | -0.15 | 0.36 | 0.35 | 3.08 | 3.74 | 4.05 | 1.380 | 1.312 | 119.69 | 25.5 |
| 9.1 | -0.09 | 0.39 | 0.29 | 3.04 | 3.62 | 3.97 | 1.368 | 1.294 | 119.36 | 25.0 |
| 9.2 | -0.05 | 0.41 | 0.26 | 2.97 | 3.54 | 3.89 | 1.356 | 1.278 | 119.14 | 24.6 |
| 9.3 | 0.00 | 0.41 | 0.21 | 2.88 | 3.47 | 3.83 | 1.343 | 1.263 | 119.09 | 24.3 |
| 9.4 | 0.08 | 0.41 | 0.14 | 2.80 | 3.39 | 3.76 | 1.328 | 1.248 | 118.91 | 23.9 |
| 9.5 | 0.16 | 0.41 | 0.05 | 2.75 | 3.31 | 3.66 | 1.315 | 1.233 | 118.72 | 23.5 |
| 9.6 | 0.23 | 0.40 | -0.03 | 2.74 | 3.24 | 3.53 | 1.299 | 1.220 | 118.72 | 23.3 |
| 9.7 | 0.25 | 0.39 | -0.10 | 2.72 | 3.15 | 3.35 | 1.277 | 1.203 | 118.22 | 23.0 |
| 9.8 | 0.28 | 0.41 | -0.08 | 2.67 | 3.05 | 3.13 | 1.257 | 1.173 | 116.56 | 22.3 |
| 9.9 | 0.32 | 0.45 | 0.02 | 2.62 | 2.96 | 2.95 | 1.250 | 1.139 | 114.31 | 21.4 |
| 10.0 | 0.37 | 0.49 | 0.15 | 2.60 | 2.90 | 2.87 | 1.255 | 1.113 | 112.76 | 20.6 |
| 10.1 | 0.39 | 0.54 | 0.23 | 2.59 | 2.85 | 2.86 | 1.260 | 1.097 | 112.31 | 20.2 |
| 10.2 | 0.39 | 0.58 | 0.25 | 2.54 | 2.82 | 2.84 | 1.258 | 1.086 | 112.23 | 19.9 |
| 10.5 | 0.53 | 0.66 | 0.30 | 2.43 | 2.71 | 2.66 | 1.254 | 1.037 | 110.39 | 18.6 |
| 11.0 | 0.77 | 0.74 | 0.53 | 2.36 | 2.72 | 2.51 | 1.284 | 0.985 | 109.87 | 17.0 |
| 11.5 | 0.74 | 0.65 | 0.62 | 2.53 | 2.59 | 2.38 | 1.277 | 0.979 | 114.13 | 16.9 |
| 12.0 | 0.74 | 0.66 | 0.64 | 2.44 | 2.43 | 2.45 | 1.268 | 0.963 | 117.15 | 16.5 |
| 12.5 | 0.66 | 0.70 | 0.63 | 2.50 | 2.40 | 2.32 | 1.257 | 0.958 | 121.39 | 16.4 |
| 13.0 | 0.52 | 0.70 | 0.62 | 2.40 | 2.31 | 2.29 | 1.231 | 0.948 | 124.96 | 16.2 |
| 13.5 | 0.57 | 0.80 | 0.74 | 2.26 | 2.27 | 2.16 | 1.233 | 0.905 | 123.79 | 15.1 |
| 14.0 | 0.50 | 0.78 | 0.75 | 2.27 | 2.48 | 2.37 | 1.253 | 0.946 | 134.30 | 16.1 |
| 14.5 | 0.49 | 0.61 | 0.60 | 2.26 | 2.51 | 2.45 | 1.233 | 0.978 | 143.67 | 17.0 |
| 15.0 | 0.39 | 0.41 | 0.33 | 2.25 | 2.40 | 2.34 | 1.170 | 0.996 | 151.37 | 17.9 |
| 15.5 | 0.21 | 0.23 | 0.19 | 2.27 | 2.31 | 2.20 | 1.113 | 1.015 | 159.47 | 19.0 |
| 16.0 | -0.02 | 0.17 | 0.20 | 1.99 | 2.13 | 2.09 | 1.046 | 0.989 | 160.35 | 19.0 |
| 16.5 | -0.02 | 0.00 | 0.07 | 1.78 | 1.91 | 1.95 | 0.975 | 0.965 | 161.42 | 19.3 |
| 17.0 | 0.00 | 0.12 | 0.03 | 1.57 | 1.77 | 1.73 | 0.933 | 0.905 | 155.99 | 18.1 |
| 17.5 | 0.08 | 0.09 | 0.09 | 1.51 | 1.71 | 1.65 | 0.924 | 0.877 | 155.64 | 17.4 |
| 18.0 | 0.13 | 0.09 | 0.10 | 1.33 | 1.54 | 1.52 | 0.888 | 0.825 | 150.54 | 16.3 |
| 18.5 | 0.21 | 0.13 | 0.09 | 1.29 | 1.50 | 1.48 | 0.886 | 0.802 | 150.36 | 15.6 |
| 19.0 | 0.32 | 0.18 | 0.16 | 1.19 | 1.33 | 1.29 | 0.869 | 0.731 | 140.75 | 13.7 |
| 19.5 | 0.40 | 0.28 | 0.27 | 1.29 | 1.39 | 1.27 | 0.913 | 0.720 | 142.25 | 12.6 |
| 20.0 | 0.36 | 0.21 | 0.30 | 1.29 | 1.38 | 1.29 | 0.906 | 0.729 | 147.73 | 13.0 |
| 20.5 | 0.32 | 0.16 | 0.25 | 1.33 | 1.30 | 1.33 | 0.890 | 0.741 | 153.98 | 13.7 |
| 21.0 | 0.26 | 0.18 | 0.20 | 1.22 | 1.24 | 1.25 | 0.857 | 0.723 | 153.82 | 13.7 |
| 21.5 | 0.33 | 0.19 | 0.21 | 1.21 | 1.16 | 1.17 | 0.851 | 0.694 | 151.24 | 12.9 |
| 22.0 | 0.31 | 0.30 | 0.26 | 1.27 | 1.19 | 1.21 | 0.879 | 0.695 | 155.07 | 12.4 |
| 22.5 | 0.19 | 0.14 | 0.17 | 1.26 | 1.25 | 1.18 | 0.839 | 0.733 | 167.07 | 14.4 |
| 23.0 | 0.16 | 0.13 | 0.14 | 1.15 | 1.13 | 1.13 | 0.802 | 0.708 | 165.13 | 14.4 |
| 23.5 | 0.16 | 0.11 | 0.10 | 1.13 | 1.11 | 1.04 | 0.782 | 0.699 | 166.43 | 14.7 |
| 24.0 | 0.10 | 0.01 | 0.16 | 1.06 | 0.95 | 0.97 | 0.737 | 0.674 | 163.88 | 15.1 |
| 24.5 | 0.07 | 0.11 | 0.13 | 0.94 | 0.87 | 0.95 | 0.716 | 0.641 | 159.10 | 14.6 |
| 25.0 | 0.13 | 0.10 | 0.10 | 0.88 | 0.85 | 0.95 | 0.711 | 0.627 | 158.92 | 14.4 |

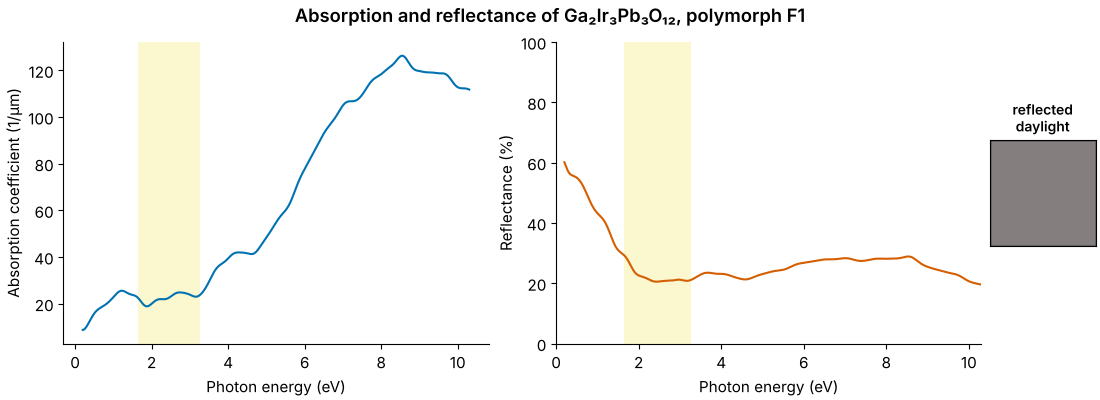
The absorption coefficient of the mean permittivity (left), and the reflectance face on as a mean over polarisations, smoothed by 0.05 eV (middle). Yellow marks the visible range. The square is the colour of reflected daylight.

Reflected daylight has the CIELAB coordinates L* 53, a* 2, b* 1, which is grey.

These are the most prominent peaks of the mean ε₂ between bands below 10 eV, after smoothing by 0.1 eV.

| Energy (eV) | ε₂ |
| --- | --- |
| 6.42 | 6.14 |

#### Energy loss and films

A fast electron loses energy in proportion to −Im(1/ε), which peaks at a plasmon, where ε₁ passes through zero. A peak at which ε₁ stays far from zero comes from transitions between bands, and the main plasmon can lie above the range shown. Local fields, which are left out, move such peaks. The curve is highest near the end of its range, and isn't reliable there, since local fields can damp such a rise strongly and the calculated bands are running out.

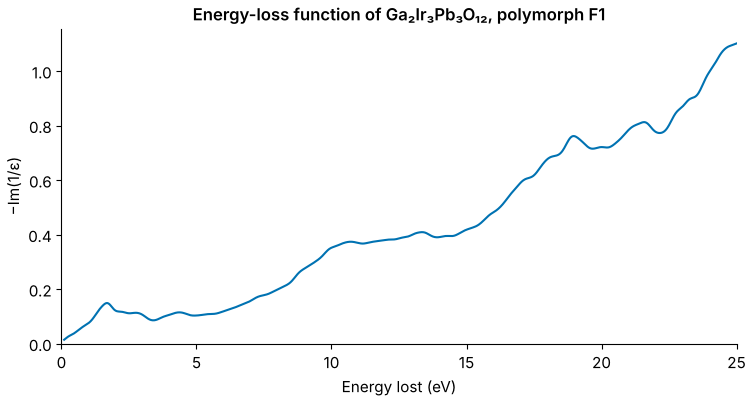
The loss function of the mean permittivity, as fast electrons would see it at small angles, smoothed by 0.1 eV.

A free-standing film of thickness d passes the share |(1 − r²) e^(iδ) / (1 − r² e^(2iδ))|² of the light, with r = (√ε − 1)/(√ε + 1) and δ = 2π √ε d/λ. The table gives it in %, for the mean permittivity.

| Wavelength (nm) | 5 nm | 20 nm | 50 nm |
| --- | --- | --- | --- |
| 193 | 44.2 | 11.0 | 0.8 |
| 248 | 58.5 | 22.0 | 6.3 |
| 355 | 69.6 | 31.1 | 15.8 |
| 405 | 76.7 | 40.0 | 20.9 |
| 486 | 76.6 | 40.1 | 19.4 |
| 589 | 78.9 | 43.8 | 21.1 |
| 656 | 81.8 | 48.9 | 24.6 |
| 1064 | 74.3 | 37.2 | 14.6 |
| 1550 | 75.2 | 38.5 | 15.8 |
| 2500 | 74.9 | 38.0 | 15.4 |

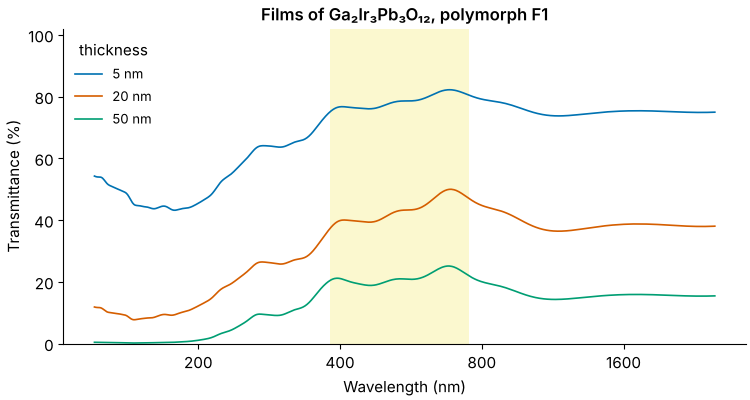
The transmittance of free-standing films of fine grains. Yellow marks the visible range.

#### Error bars

Each value was found again on each mesh alone. Its error bar is their standard deviation. The meshes are close to each other, and all have the same count along a₂, so that covers only part of the sampling's error, and not the smearing, the functional or the assumed damping. Every mesh has the carriers' plasma energies, whose own error is left out.

|  | Value | 4×4×3 | 4×4×4 | 5×4×4 | ± |
| --- | --- | --- | --- | --- | --- |
| Plasma edge along x, where ε₁ first rises through zero (eV) | 0.11 | 0.11 | 0.11 | 0.11 | 0.00 |
| Plasma edge along y, where ε₁ first rises through zero (eV) | 0.22 | 0.24 | 0.22 | 0.22 | 0.01 |
| Plasma edge along z, where ε₁ first rises through zero (eV) | 0.23 | 0.30 | 0.21 | 0.21 | 0.05 |
| Reflectance at 193 nm (%) | 27.8 | 27.6 | 28.0 | 27.7 | 0.2 |
| Reflectance at 450 nm (%) | 20.8 | 20.9 | 20.7 | 20.9 | 0.1 |
| Reflectance at 589 nm (%) | 22.1 | 21.7 | 22.2 | 22.5 | 0.4 |
| Reflectance at 1550 nm (%) | 47.8 | 46.4 | 48.3 | 48.7 | 1.2 |

#### Limits

n, k, α, the loss function and the films use the plain mean of ε, which is rough wherever ε₁ has unlike signs along the axes.

## Molecular dynamics of Ga2Ir3Pb3O12, polymorph F1

Classical molecular dynamics in a learned interatomic potential, by velocity Verlet with stochastic rescaling of the velocities and of the cell, which sample the constant-temperature, constant-pressure ensemble. It asks whether the structure survives heat, where it melts, and how its atoms move. The nuclei are classical, which overstates the heat capacity and the expansion of light or stiffly bound atoms near room temperature, and understates their motion. The potential has no explicit electrons or spins. The runs last tens of picoseconds in small boxes, so surviving them shows that nothing happens quickly, and says nothing of slow decomposition.

Polymorph F1 has several orderings. Only F1-1 was run, and it stands for orderings that have 100% of the weight at 300 K. No run is long enough for the orderings to come to equilibrium, so each keeps the one that it began with unless atoms are seen to move.

### The box

Relaxed again in the learned potential, the cell has 20 atoms, with a = 5.584, b = 7.217 and c = 7.254 Å, α = 119.0°, β = 93.6° and γ = 105.0°. Its volume is 12.043 Å³ per atom, 1.3% less than in r²SCAN+rVV10. This is the smallest cell with its shortest edges, and all directions below refer to it.

| Atom | Element | x | y | z |
| --- | --- | --- | --- | --- |
| 1 | O | 0.8657 | 0.6368 | 0.5668 |
| 2 | O | 0.1236 | 0.9177 | 0.3819 |
| 3 | O | 0.1121 | 0.3247 | 0.4270 |
| 4 | O | 0.6260 | 0.9208 | 0.2163 |
| 5 | O | 0.0983 | 0.3900 | 0.8746 |
| 6 | O | 0.1106 | 0.8283 | 0.9761 |
| 7 | O | 0.4185 | 0.6583 | 0.7740 |
| 8 | O | 0.4002 | 0.6507 | 0.3653 |
| 9 | O | 0.8481 | 0.0915 | 0.0057 |
| 10 | O | 0.3591 | 0.0479 | 0.7664 |
| 11 | O | 0.6292 | 0.3193 | 0.6173 |
| 12 | O | 0.5156 | 0.2900 | 0.1927 |
| 13 | Ga | 0.0286 | 0.5259 | 0.7182 |
| 14 | Ga | 0.9858 | 0.0112 | 0.2083 |
| 15 | Ir | 0.4993 | 0.9812 | 0.4974 |
| 16 | Ir | 0.4944 | 0.4756 | 0.4893 |
| 17 | Ir | 0.4794 | 0.9804 | 0.9925 |
| 18 | Pb | 0.9788 | 0.4864 | 0.2293 |
| 19 | Pb | 0.9420 | 0.0072 | 0.6756 |
| 20 | Pb | 0.5112 | 0.4920 | 0.9739 |

It was repeated 3×3×2 times, which gives 360 atoms and a box 12.4 Å wide at its narrowest. The time step was 2 fs, set by the lightest atom.

### Heating until it flows

Three independent runs began at 100 K and were heated at 20 K/ps at zero pressure, with the cell free to change size and shape. The first run's table has every element. Each row is a mean over 2 ps. An element's order is the projection of its 20 strongest Bragg amplitudes on those of the crystal at rest, Re Σ F(hkl) F₀(hkl)* / Σ |F₀(hkl)|². Vibration lowers it gently, and melting takes it to 0. Its move is the mean squared shift, in Å², of its atoms' mean positions since two rows before. The order counts as lost from where its mean over the atoms stays under 0.25, which sliding layers or turning groups can bring about too. The box flows from where every element's move stays over 1.5 Å².

| T (K) | Enthalpy (meV/atom) | V (Å³/atom) | O order | Ga order | Ir order | Pb order | Mean order | O move | Ga move | Ir move | Pb move |
| --- | --- | --- | --- | --- | --- | --- | --- | --- | --- | --- | --- |
| 120 | 0.0 | 12.093 | 0.99 | 1.00 | 1.00 | 0.99 | 0.99 | 0.00 | 0.00 | 0.00 | 0.00 |
| 160 | 8.8 | 12.107 | 0.98 | 0.99 | 1.00 | 0.99 | 0.99 | 0.00 | 0.00 | 0.00 | 0.00 |
| 200 | 20.0 | 12.092 | 0.98 | 0.99 | 0.99 | 0.99 | 0.99 | 0.00 | 0.00 | 0.00 | 0.00 |
| 240 | 30.6 | 12.147 | 0.98 | 0.99 | 0.99 | 0.99 | 0.98 | 0.00 | 0.00 | 0.00 | 0.00 |
| 280 | 40.5 | 12.150 | 0.97 | 0.99 | 0.99 | 0.99 | 0.98 | 0.00 | 0.00 | 0.00 | 0.00 |
| 320 | 50.4 | 12.170 | 0.97 | 0.99 | 0.99 | 0.98 | 0.98 | 0.00 | 0.00 | 0.00 | 0.00 |
| 360 | 62.2 | 12.195 | 0.96 | 0.99 | 0.99 | 0.98 | 0.97 | 0.00 | 0.00 | 0.00 | 0.00 |
| 400 | 73.0 | 12.167 | 0.96 | 0.99 | 0.99 | 0.98 | 0.97 | 0.00 | 0.00 | 0.00 | 0.00 |
| 440 | 83.8 | 12.206 | 0.95 | 0.99 | 0.99 | 0.98 | 0.97 | 0.00 | 0.00 | 0.00 | 0.00 |
| 480 | 94.8 | 12.223 | 0.95 | 0.99 | 0.99 | 0.98 | 0.96 | 0.00 | 0.00 | 0.00 | 0.00 |
| 520 | 102.1 | 12.239 | 0.95 | 0.99 | 0.99 | 0.98 | 0.96 | 0.00 | 0.00 | 0.00 | 0.00 |
| 560 | 114.4 | 12.266 | 0.95 | 0.99 | 0.99 | 0.97 | 0.96 | 0.00 | 0.00 | 0.00 | 0.00 |
| 600 | 124.6 | 12.295 | 0.94 | 0.98 | 0.98 | 0.97 | 0.95 | 0.00 | 0.00 | 0.00 | 0.00 |
| 640 | 137.5 | 12.322 | 0.93 | 0.98 | 0.98 | 0.97 | 0.95 | 0.00 | 0.00 | 0.00 | 0.00 |
| 680 | 154.1 | 12.341 | 0.92 | 0.98 | 0.98 | 0.96 | 0.94 | 0.00 | 0.00 | 0.00 | 0.00 |
| 720 | 158.1 | 12.313 | 0.92 | 0.97 | 0.98 | 0.96 | 0.94 | 0.00 | 0.00 | 0.00 | 0.00 |
| 760 | 167.5 | 12.358 | 0.91 | 0.97 | 0.98 | 0.95 | 0.93 | 0.00 | 0.00 | 0.00 | 0.00 |
| 800 | 175.9 | 12.356 | 0.92 | 0.97 | 0.98 | 0.96 | 0.94 | 0.00 | 0.00 | 0.00 | 0.00 |
| 840 | 189.8 | 12.365 | 0.91 | 0.97 | 0.98 | 0.96 | 0.93 | 0.00 | 0.00 | 0.00 | 0.00 |
| 880 | 198.4 | 12.372 | 0.91 | 0.97 | 0.98 | 0.96 | 0.93 | 0.00 | 0.00 | 0.00 | 0.00 |
| 920 | 207.0 | 12.410 | 0.91 | 0.97 | 0.98 | 0.96 | 0.93 | 0.00 | 0.00 | 0.00 | 0.00 |
| 960 | 221.4 | 12.452 | 0.89 | 0.97 | 0.98 | 0.95 | 0.92 | 0.00 | 0.00 | 0.00 | 0.00 |
| 1000 | 231.8 | 12.450 | 0.89 | 0.97 | 0.97 | 0.95 | 0.92 | 0.00 | 0.00 | 0.00 | 0.00 |
| 1040 | 244.8 | 12.434 | 0.88 | 0.96 | 0.97 | 0.94 | 0.91 | 0.00 | 0.00 | 0.00 | 0.00 |
| 1080 | 265.8 | 12.516 | 0.88 | 0.96 | 0.97 | 0.94 | 0.91 | 0.00 | 0.00 | 0.00 | 0.00 |
| 1120 | 267.8 | 12.542 | 0.87 | 0.96 | 0.97 | 0.94 | 0.91 | 0.00 | 0.00 | 0.00 | 0.00 |
| 1160 | 285.6 | 12.577 | 0.86 | 0.96 | 0.96 | 0.93 | 0.90 | 0.00 | 0.00 | 0.00 | 0.00 |
| 1200 | 292.0 | 12.535 | 0.86 | 0.96 | 0.96 | 0.94 | 0.90 | 0.00 | 0.00 | 0.00 | 0.00 |
| 1240 | 298.2 | 12.531 | 0.86 | 0.96 | 0.96 | 0.94 | 0.90 | 0.00 | 0.00 | 0.00 | 0.00 |
| 1280 | 313.0 | 12.619 | 0.85 | 0.95 | 0.96 | 0.93 | 0.89 | 0.00 | 0.00 | 0.00 | 0.00 |
| 1320 | 328.6 | 12.599 | 0.85 | 0.95 | 0.96 | 0.93 | 0.89 | 0.00 | 0.00 | 0.00 | 0.00 |
| 1360 | 337.3 | 12.658 | 0.84 | 0.95 | 0.96 | 0.93 | 0.88 | 0.00 | 0.00 | 0.00 | 0.00 |
| 1400 | 341.6 | 12.698 | 0.83 | 0.94 | 0.96 | 0.92 | 0.88 | 0.00 | 0.00 | 0.00 | 0.00 |
| 1440 | 354.9 | 12.652 | 0.83 | 0.94 | 0.95 | 0.92 | 0.87 | 0.00 | 0.00 | 0.00 | 0.00 |
| 1480 | 381.2 | 12.830 | 0.81 | 0.93 | 0.95 | 0.91 | 0.86 | 0.00 | 0.01 | 0.00 | 0.00 |
| 1520 | 398.1 | 12.799 | 0.81 | 0.93 | 0.95 | 0.92 | 0.86 | 0.00 | 0.00 | 0.00 | 0.00 |
| 1560 | 390.8 | 12.804 | 0.81 | 0.94 | 0.95 | 0.91 | 0.86 | 0.00 | 0.01 | 0.00 | 0.00 |
| 1600 | 430.1 | 12.906 | 0.77 | 0.92 | 0.94 | 0.88 | 0.83 | 0.01 | 0.01 | 0.00 | 0.00 |
| 1640 | 446.5 | 12.912 | 0.76 | 0.91 | 0.94 | 0.88 | 0.82 | 0.01 | 0.01 | 0.00 | 0.00 |
| 1680 | 450.6 | 12.962 | 0.76 | 0.91 | 0.94 | 0.88 | 0.82 | 0.01 | 0.01 | 0.00 | 0.01 |
| 1720 | 454.9 | 12.898 | 0.75 | 0.91 | 0.93 | 0.88 | 0.81 | 0.01 | 0.01 | 0.00 | 0.01 |
| 1760 | 489.4 | 13.042 | 0.72 | 0.89 | 0.93 | 0.87 | 0.79 | 0.01 | 0.02 | 0.00 | 0.01 |
| 1800 | 482.5 | 12.993 | 0.73 | 0.90 | 0.94 | 0.88 | 0.80 | 0.01 | 0.01 | 0.00 | 0.00 |
| 1840 | 476.9 | 13.020 | 0.75 | 0.91 | 0.94 | 0.88 | 0.81 | 0.01 | 0.02 | 0.00 | 0.01 |
| 1880 | 492.5 | 13.010 | 0.75 | 0.92 | 0.93 | 0.87 | 0.81 | 0.01 | 0.01 | 0.00 | 0.01 |
| 1920 | 512.8 | 13.071 | 0.73 | 0.91 | 0.92 | 0.86 | 0.80 | 0.01 | 0.01 | 0.00 | 0.01 |
| 1960 | 528.3 | 13.007 | 0.74 | 0.92 | 0.92 | 0.86 | 0.80 | 0.01 | 0.01 | 0.00 | 0.01 |
| 2000 | 527.0 | 12.992 | 0.73 | 0.90 | 0.92 | 0.87 | 0.80 | 0.01 | 0.01 | 0.00 | 0.01 |
| 2040 | 548.3 | 12.999 | 0.72 | 0.91 | 0.92 | 0.86 | 0.79 | 0.01 | 0.01 | 0.00 | 0.01 |
| 2080 | 556.1 | 13.112 | 0.71 | 0.90 | 0.92 | 0.86 | 0.78 | 0.01 | 0.01 | 0.00 | 0.01 |
| 2120 | 583.8 | 13.117 | 0.70 | 0.89 | 0.92 | 0.86 | 0.78 | 0.01 | 0.01 | 0.00 | 0.01 |
| 2160 | 602.6 | 13.346 | 0.67 | 0.88 | 0.90 | 0.84 | 0.75 | 0.02 | 0.02 | 0.01 | 0.02 |
| 2200 | 615.5 | 13.470 | 0.64 | 0.87 | 0.90 | 0.84 | 0.73 | 0.03 | 0.03 | 0.01 | 0.02 |
| 2240 | 663.7 | 13.914 | 0.51 | 0.79 | 0.87 | 0.77 | 0.63 | 0.13 | 0.07 | 0.03 | 0.04 |
| 2280 | 727.3 | 14.338 | 0.37 | 0.71 | 0.82 | 0.67 | 0.52 | 0.39 | 0.19 | 0.04 | 0.09 |
| 2320 | 759.2 | 14.512 | 0.27 | 0.62 | 0.71 | 0.62 | 0.42 | 1.11 | 0.42 | 0.14 | 0.21 |
| 2360 | 800.9 | 14.834 | 0.23 | 0.50 | 0.66 | 0.49 | 0.36 | 1.41 | 1.00 | 0.45 | 0.91 |
| 2400 | 853.3 | 15.301 | 0.17 | 0.35 | 0.52 | 0.33 | 0.27 | 1.79 | 2.03 | 0.96 | 2.16 |
| 2440 | 941.3 | 16.241 | 0.07 | 0.16 | 0.23 | 0.14 | 0.11 | 5.22 | 4.14 | 3.10 | 5.19 |
| 2480 | 965.7 | 17.079 | 0.03 | 0.08 | 0.07 | 0.07 | 0.04 | 10.53 | 5.93 | 5.74 | 8.35 |
| 2520 | 1010.2 | 17.797 | 0.00 | 0.06 | 0.02 | 0.02 | 0.01 | 13.32 | 7.03 | 8.86 | 11.61 |
| 2560 | 1049.4 | 18.818 | -0.01 | 0.03 | -0.01 | -0.02 | -0.01 | 16.76 | 9.55 | 11.42 | 14.55 |
| 2600 | 1110.0 | 19.568 | 0.00 | -0.01 | 0.02 | 0.00 | 0.00 | 23.19 | 12.10 | 16.32 | 19.97 |

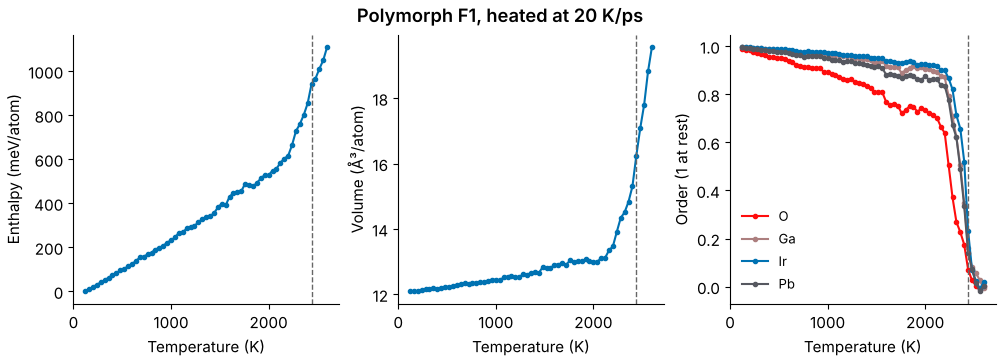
The enthalpy (from the first point), volume and each element's order as polymorph F1 is heated at 20 K/ps in the learned potential. The dashed line, at 2440 K, is where the order's mean over the atoms falls under 0.25 for good.

Heated at 20 K/ps, the crystal lost its order at about 2440 K and flowed from there. A perfect crystal with no surface superheats at this rate, so it would melt below where it flowed.

Another run, with the order's mean over the atoms, and the least move among the elements:

| T (K) | Enthalpy (meV/atom) | V (Å³/atom) | Mean order | Move |
| --- | --- | --- | --- | --- |
| 120 | 0.0 | 12.086 | 0.99 | 0.00 |
| 160 | 8.7 | 12.104 | 0.99 | 0.00 |
| 200 | 19.3 | 12.117 | 0.99 | 0.00 |
| 240 | 29.9 | 12.137 | 0.98 | 0.00 |
| 280 | 41.8 | 12.136 | 0.98 | 0.00 |
| 320 | 54.2 | 12.177 | 0.97 | 0.00 |
| 360 | 62.0 | 12.179 | 0.97 | 0.00 |
| 400 | 73.1 | 12.186 | 0.97 | 0.00 |
| 440 | 84.1 | 12.217 | 0.97 | 0.00 |
| 480 | 93.6 | 12.218 | 0.97 | 0.00 |
| 520 | 105.7 | 12.256 | 0.96 | 0.00 |
| 560 | 114.8 | 12.272 | 0.95 | 0.00 |
| 600 | 123.9 | 12.252 | 0.96 | 0.00 |
| 640 | 137.6 | 12.292 | 0.95 | 0.00 |
| 680 | 143.2 | 12.287 | 0.95 | 0.00 |
| 720 | 162.9 | 12.351 | 0.94 | 0.00 |
| 760 | 174.9 | 12.369 | 0.94 | 0.00 |
| 800 | 182.5 | 12.334 | 0.94 | 0.00 |
| 840 | 188.3 | 12.434 | 0.93 | 0.00 |
| 880 | 218.6 | 12.507 | 0.92 | 0.00 |
| 920 | 221.5 | 12.484 | 0.91 | 0.00 |
| 960 | 224.0 | 12.451 | 0.92 | 0.00 |
| 1000 | 241.7 | 12.513 | 0.91 | 0.00 |
| 1040 | 252.8 | 12.543 | 0.91 | 0.00 |
| 1080 | 256.5 | 12.515 | 0.90 | 0.00 |
| 1120 | 273.8 | 12.536 | 0.90 | 0.00 |
| 1160 | 284.0 | 12.580 | 0.89 | 0.00 |
| 1200 | 299.1 | 12.619 | 0.89 | 0.00 |
| 1240 | 327.5 | 12.641 | 0.88 | 0.00 |
| 1280 | 321.0 | 12.639 | 0.88 | 0.00 |
| 1320 | 320.3 | 12.653 | 0.88 | 0.00 |
| 1360 | 348.8 | 12.719 | 0.87 | 0.00 |
| 1400 | 364.4 | 12.717 | 0.87 | 0.00 |
| 1440 | 367.3 | 12.686 | 0.88 | 0.00 |
| 1480 | 387.1 | 12.794 | 0.86 | 0.00 |
| 1520 | 402.9 | 12.822 | 0.85 | 0.00 |
| 1560 | 419.1 | 12.815 | 0.85 | 0.00 |
| 1600 | 412.1 | 12.893 | 0.84 | 0.00 |
| 1640 | 433.0 | 12.826 | 0.84 | 0.00 |
| 1680 | 442.4 | 13.009 | 0.83 | 0.00 |
| 1720 | 468.9 | 12.930 | 0.82 | 0.00 |
| 1760 | 465.0 | 12.975 | 0.83 | 0.00 |
| 1800 | 481.8 | 12.961 | 0.82 | 0.00 |
| 1840 | 502.3 | 13.033 | 0.80 | 0.00 |
| 1880 | 499.8 | 12.963 | 0.81 | 0.00 |
| 1920 | 495.8 | 12.998 | 0.82 | 0.00 |
| 1960 | 543.7 | 13.195 | 0.78 | 0.00 |
| 2000 | 551.6 | 13.056 | 0.80 | 0.00 |
| 2040 | 574.0 | 13.330 | 0.77 | 0.01 |
| 2080 | 582.2 | 13.434 | 0.74 | 0.00 |
| 2120 | 613.1 | 13.531 | 0.70 | 0.01 |
| 2160 | 657.2 | 14.059 | 0.57 | 0.03 |
| 2200 | 686.0 | 14.095 | 0.54 | 0.03 |
| 2240 | 690.2 | 14.145 | 0.51 | 0.05 |
| 2280 | 747.6 | 14.421 | 0.48 | 0.11 |
| 2320 | 783.8 | 14.571 | 0.33 | 0.69 |
| 2360 | 860.1 | 15.519 | 0.22 | 1.33 |
| 2400 | 943.3 | 16.619 | 0.06 | 3.46 |
| 2440 | 995.2 | 17.485 | 0.02 | 8.10 |
| 2480 | 1020.0 | 18.076 | -0.01 | 10.37 |
| 2520 | 1037.4 | 18.667 | 0.00 | 9.55 |
| 2560 | 1076.0 | 19.082 | 0.00 | 10.44 |

Another run, with the order's mean over the atoms, and the least move among the elements:

| T (K) | Enthalpy (meV/atom) | V (Å³/atom) | Mean order | Move |
| --- | --- | --- | --- | --- |
| 120 | 0.0 | 12.082 | 0.99 | 0.00 |
| 160 | 10.8 | 12.113 | 0.99 | 0.00 |
| 200 | 19.9 | 12.111 | 0.99 | 0.00 |
| 240 | 30.1 | 12.143 | 0.98 | 0.00 |
| 280 | 41.5 | 12.131 | 0.98 | 0.00 |
| 320 | 51.1 | 12.157 | 0.98 | 0.00 |
| 360 | 63.0 | 12.178 | 0.98 | 0.00 |
| 400 | 74.7 | 12.184 | 0.97 | 0.00 |
| 440 | 83.9 | 12.196 | 0.97 | 0.00 |
| 480 | 96.1 | 12.204 | 0.97 | 0.00 |
| 520 | 107.3 | 12.248 | 0.96 | 0.00 |
| 560 | 114.2 | 12.281 | 0.96 | 0.00 |
| 600 | 122.4 | 12.255 | 0.96 | 0.00 |
| 640 | 137.5 | 12.292 | 0.95 | 0.00 |
| 680 | 147.5 | 12.333 | 0.95 | 0.00 |
| 720 | 158.3 | 12.350 | 0.94 | 0.00 |
| 760 | 170.6 | 12.372 | 0.94 | 0.00 |
| 800 | 183.5 | 12.410 | 0.93 | 0.00 |
| 840 | 192.2 | 12.389 | 0.93 | 0.00 |
| 880 | 205.3 | 12.393 | 0.93 | 0.00 |
| 920 | 218.4 | 12.481 | 0.92 | 0.00 |
| 960 | 231.8 | 12.452 | 0.92 | 0.00 |
| 1000 | 231.6 | 12.440 | 0.92 | 0.00 |
| 1040 | 247.8 | 12.488 | 0.91 | 0.00 |
| 1080 | 262.5 | 12.507 | 0.91 | 0.00 |
| 1120 | 282.0 | 12.550 | 0.90 | 0.00 |
| 1160 | 288.4 | 12.596 | 0.90 | 0.00 |
| 1200 | 299.7 | 12.610 | 0.89 | 0.00 |
| 1240 | 310.8 | 12.625 | 0.89 | 0.00 |
| 1280 | 320.9 | 12.636 | 0.89 | 0.00 |
| 1320 | 333.5 | 12.736 | 0.88 | 0.00 |
| 1360 | 346.7 | 12.701 | 0.88 | 0.00 |
| 1400 | 354.0 | 12.733 | 0.87 | 0.00 |
| 1440 | 367.5 | 12.726 | 0.87 | 0.00 |
| 1480 | 372.3 | 12.688 | 0.86 | 0.00 |
| 1520 | 381.5 | 12.721 | 0.86 | 0.00 |
| 1560 | 415.1 | 12.769 | 0.85 | 0.00 |
| 1600 | 425.0 | 12.794 | 0.84 | 0.00 |
| 1640 | 423.7 | 12.849 | 0.84 | 0.00 |
| 1680 | 437.8 | 12.804 | 0.85 | 0.00 |
| 1720 | 461.0 | 12.861 | 0.84 | 0.00 |
| 1760 | 487.4 | 12.985 | 0.80 | 0.00 |
| 1800 | 494.7 | 13.028 | 0.79 | 0.00 |
| 1840 | 484.6 | 13.002 | 0.82 | 0.00 |
| 1880 | 511.2 | 13.037 | 0.81 | 0.00 |
| 1920 | 538.3 | 13.216 | 0.78 | 0.01 |
| 1960 | 536.6 | 13.066 | 0.79 | 0.00 |
| 2000 | 520.0 | 13.056 | 0.80 | 0.01 |
| 2040 | 561.2 | 13.184 | 0.77 | 0.01 |
| 2080 | 588.5 | 13.379 | 0.74 | 0.01 |
| 2120 | 605.1 | 13.486 | 0.72 | 0.01 |
| 2160 | 639.3 | 13.742 | 0.67 | 0.01 |
| 2200 | 660.5 | 13.920 | 0.61 | 0.03 |
| 2240 | 707.4 | 14.057 | 0.51 | 0.06 |
| 2280 | 728.3 | 14.358 | 0.47 | 0.11 |
| 2320 | 757.8 | 14.356 | 0.44 | 0.17 |
| 2360 | 771.1 | 14.664 | 0.36 | 0.28 |
| 2400 | 841.8 | 15.096 | 0.23 | 0.66 |
| 2440 | 932.8 | 16.179 | 0.06 | 2.94 |
| 2480 | 1007.5 | 17.368 | 0.01 | 5.41 |
| 2520 | 1036.4 | 18.360 | 0.00 | 11.16 |
| 2560 | 1012.8 | 18.434 | 0.00 | 13.48 |
| 2600 | 1055.3 | 19.081 | -0.01 | 13.64 |

Read in the same way, the runs give:

| Run | Order lost (K) | Flows (K) |
| --- | --- | --- |
| 1 | 2440 | 2440 |
| 2 | 2360 | 2400 |
| 3 | 2400 | 2440 |

Over 3 independent heating runs the order was lost at 2400 ± 23 K. That error is the runs' scatter, and leaves out the potential's own. It is the standard error of the mean, or half the step between rows if that is larger.

### The crystal beside its own melt

A second copy of the box was melted, and cooled to 1720 K. That melt and the crystal were each followed there for 8 ps at zero pressure. The enthalpy is from the crystal at rest. Errors are from five blocks, and are doubled, since blocks so short are correlated.

|  | Enthalpy (meV/atom) | V (Å³/atom) |
| --- | --- | --- |
| Crystal | 487.3 ± 7.9 | 12.911 ± 0.057 |
| Melt | 716.4 ± 15.5 | 15.906 ± 0.334 |

So the heat of melting at that temperature is 716.4 − 487.3 = 229 ± 17 meV per atom, and the volume changes by 15.906/12.911 − 1 = 23%. A melt that is thick at that temperature may not have had time to settle, which those errors leave out.

A surface takes away the barrier to melting, so such a melt was stacked on a slab of the crystal 25.0 Å thick, cut across the c axis where that leaves the least dipole. That gave 1080 atoms, 41.2 Å long, with two interfaces of 371 Å². Copies settled for 4 ps at each temperature and then ran for 40 ps at zero pressure. Melting takes up heat and freezing gives it out, so the enthalpy shows which side grows. The table has it in meV per atom, from the mean of each run's first three values.

| Time (ps) | 1370 K | 1540 K | 1710 K | 1880 K | 2050 K | 2220 K |
| --- | --- | --- | --- | --- | --- | --- |
| 1 | -0.1 | 8.2 | 8.7 | 5.2 | -13.1 | -23.7 |
| 3 | 1.2 | 5.9 | -9.6 | -7.9 | -3.4 | 6.9 |
| 5 | -1.2 | -14.0 | 0.9 | 2.6 | 16.4 | 16.8 |
| 7 | -4.2 | -7.0 | 6.7 | -6.3 | 41.6 | 48.6 |
| 9 | -6.4 | -13.5 | -1.4 | -13.0 | 34.2 | 62.0 |
| 11 | -8.9 | -21.6 | -0.2 | -15.9 | 53.1 | 74.9 |
| 13 | -8.6 | -20.1 | 3.5 | -6.7 | 62.0 | 91.2 |
| 15 | -8.4 | -18.3 | -0.6 | -0.6 | 72.2 | 96.0 |
| 17 | -8.7 | -14.8 | -18.2 | -13.1 | 91.1 | 94.8 |
| 19 | -10.1 | -10.8 | -6.2 | -2.7 | 71.9 | 110.1 |
| 21 | -12.3 | -14.2 | -12.9 | -10.6 | 104.4 | 97.8 |
| 23 | -16.3 | -11.1 | -17.9 | -5.2 | 122.3 | 96.7 |
| 25 | -14.6 | -13.4 | -16.0 | 2.4 | 110.3 | 102.4 |
| 27 | -12.3 | -7.0 | -8.4 | 23.2 | 118.6 | 102.7 |
| 29 | -18.3 | -13.1 | -8.4 | 6.5 | 123.3 | 98.5 |
| 31 | -15.0 | -12.7 | -16.9 | 6.1 | 128.2 | 108.7 |
| 33 | -15.7 | -20.9 | -9.2 | 8.0 | 120.4 | 113.4 |
| 35 | -20.6 | -15.9 | -10.6 | -5.7 | 133.3 | 112.5 |
| 37 | -15.3 | -16.5 | -21.3 | 24.3 | 137.7 | 111.7 |
| 39 | -20.6 | -16.4 | -21.5 | 23.0 | 141.2 | 111.1 |

The mean of the last three values, over the heat of melting of 229 meV per atom, is the run's rise, which is about the share of the box that melted between those times. It misses what melted sooner, so it can be small in a hot run whose slab has gone. Its error is from the scatter between successive values, taken 1.6 times since they are correlated. The table also gives the share of each element's atoms in the slab that ended within 1.5 Å of where they began, and the share of the melt's atoms within 0.7 Å of the crystal's lattice, carried on beyond its faces, at the start and at the end. A run melts if its rise is over 6% and over twice its error. If instead no element kept 30% of its places, its slab counts as gone, by melting while it settled, provided that a colder run melted. Otherwise it has only left its places, as sliding would do too. It grows if half the melt ends on the lattice, or if the enthalpy fell by 6% and the share on the lattice rose by 10 points, since a cold melt also gives out heat by relaxing.

| T (K) | Rise (%) | O kept (%) | Ga kept (%) | Ir kept (%) | Pb kept (%) | Melt on the lattice (%) | Verdict |
| --- | --- | --- | --- | --- | --- | --- | --- |
| 1370 | -8 ± 1 | 97 | 99 | 100 | 96 | 9 to 9 | steady |
| 1540 | -7 ± 3 | 96 | 96 | 100 | 94 | 11 to 15 | steady |
| 1710 | -8 ± 3 | 92 | 92 | 98 | 92 | 9 to 8 | steady |
| 1880 | 6 ± 5 | 77 | 82 | 89 | 72 | 6 to 8 | steady |
| 2050 | 60 ± 5 | 2 | 1 | 4 | 1 | 4 to 3 | melts |
| 2220 | 49 ± 4 | 0 | 1 | 0 | 0 | 6 to 4 | melts |

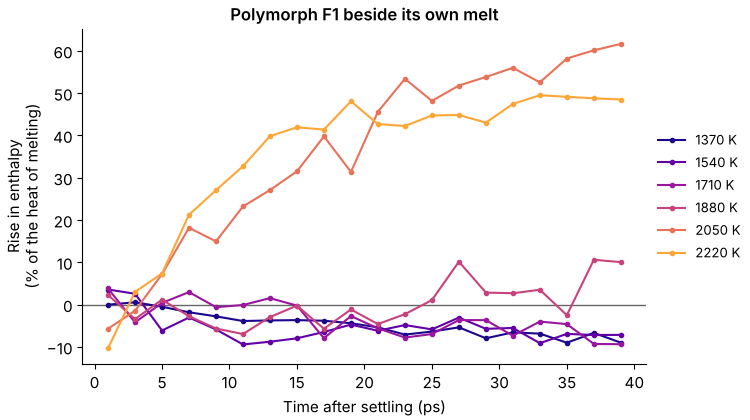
The enthalpy of a box of polymorph F1 and its melt against time, at 6 temperatures, from each run's start and as a share of the heat of melting. A rising line is melting, and a falling one is growth or a relaxing melt. A level line is a slab that neither melts nor grows, or one that has already gone.

Beside its own melt it melted from 2050 K, and at 1880 K did not clearly melt in 40 ps. It was never seen to grow, so the melting point may be well below 2050 K, and below runs in which the slab stood. A complex crystal grows far more slowly than it melts, and a slab this thin can melt a little below the bulk. This is melting to a liquid of the same composition, and a real sample may first split into other compounds, which takes longer than any of these runs.

### Runs at fixed temperatures

Independent runs began from the crystal at rest. Each settled for 10 ps and was measured for 20 ps at zero pressure, and then ran for 20 ps in its mean cell with a weak thermostat, so that the vibrations are undisturbed. The temperatures were chosen from the runs above. The enthalpy is measured from the crystal at rest, and errors are from five blocks.

| T set (K) | T found (K) | Enthalpy (meV/atom) | V (Å³/atom) | a (Å) | b (Å) | c (Å) | α (°) | β (°) | γ (°) |
| --- | --- | --- | --- | --- | --- | --- | --- | --- | --- |
| 300 | 304 | 79.6 ± 0.5 | 12.167 ± 0.002 | 5.603 ± 0.002 | 7.238 ± 0.002 | 7.272 ± 0.002 | 118.96 ± 0.02 | 93.65 ± 0.01 | 104.77 ± 0.04 |
| 650 | 659 | 175.1 ± 1.3 | 12.308 ± 0.007 | 5.623 ± 0.006 | 7.265 ± 0.005 | 7.295 ± 0.005 | 118.95 ± 0.07 | 93.70 ± 0.03 | 104.59 ± 0.07 |
| 1000 | 1010 | 273.7 ± 5.5 | 12.491 ± 0.013 | 5.664 ± 0.004 | 7.276 ± 0.004 | 7.301 ± 0.006 | 118.62 ± 0.05 | 93.98 ± 0.03 | 104.17 ± 0.05 |
| 1375 | 1347 | 372.4 ± 1.8 | 12.682 ± 0.010 | 5.702 ± 0.004 | 7.287 ± 0.006 | 7.329 ± 0.007 | 118.45 ± 0.07 | 94.31 ± 0.08 | 103.75 ± 0.08 |
| 1725 | 1706 | 484.4 ± 2.1 | 12.928 ± 0.017 | 5.773 ± 0.011 | 7.324 ± 0.007 | 7.315 ± 0.017 | 118.15 ± 0.12 | 94.74 ± 0.19 | 103.32 ± 0.22 |

A run that is still changing shows a drift. These are successive tenths of each measured stretch, as the enthalpy in meV per atom and V in Å³ per atom.

| Tenth | 300 K | 650 K | 1000 K | 1375 K | 1725 K |
| --- | --- | --- | --- | --- | --- |
| 1 | 79.9, 12.143 | 179.5, 12.333 | 270.1, 12.475 | 383.9, 12.705 | 479.9, 12.936 |
| 2 | 80.6, 12.178 | 176.9, 12.323 | 268.3, 12.503 | 369.7, 12.658 | 482.9, 12.930 |
| 3 | 80.3, 12.174 | 172.6, 12.290 | 255.5, 12.477 | 377.6, 12.657 | 486.2, 13.033 |
| 4 | 78.5, 12.172 | 170.4, 12.291 | 256.8, 12.407 | 375.7, 12.712 | 490.4, 12.944 |
| 5 | 76.8, 12.167 | 170.9, 12.297 | 270.1, 12.459 | 366.5, 12.643 | 476.6, 12.868 |
| 6 | 79.8, 12.159 | 177.8, 12.339 | 284.4, 12.541 | 370.8, 12.650 | 480.2, 12.956 |
| 7 | 80.4, 12.172 | 173.9, 12.308 | 289.5, 12.502 | 373.1, 12.711 | 489.1, 12.988 |
| 8 | 82.0, 12.165 | 173.3, 12.289 | 289.8, 12.533 | 366.3, 12.714 | 490.2, 12.864 |
| 9 | 79.8, 12.163 | 176.0, 12.296 | 283.5, 12.534 | 367.5, 12.689 | 487.2, 12.927 |
| 10 | 78.0, 12.179 | 179.5, 12.311 | 268.4, 12.480 | 373.4, 12.679 | 480.8, 12.838 |

Straight lines were put through the runs at 300, 650, 1000, 1375 and 1725 K. They take the two coldest runs, and further ones for as long as the framework stands, no element diffuses and the relaxed frame stays within 3 meV per atom of the coldest's (below). A line's slope is Σ (T − T̄) y / Σ (T − T̄)², where T is the temperature found and Σ (T − T̄)² = 1219507 K². With y = ln V, the volume's expansion is 52.831/1219507 = 43 ± 2 × 10⁻⁶/K. The same for a, b and c gives 21 ± 2, 8 ± 1 and 5 ± 1 × 10⁻⁶/K. With y the enthalpy in meV, the heat capacity is 351616/1219507 = 0.2883 meV/K per atom, or 3.35 ± 0.06 k. The errors are from the blocks' errors, or from the points' scatter about the line where that is larger. These are means over that range with classical nuclei, and a classical harmonic crystal has exactly 3 k.

### Whether it survives

The last frame of each run was relaxed at 0 K, cell and all. A crystal that only vibrated returns to its starting energy, one that gathered defects ends above it, and an end below it is a lower structure or distortion that this box can hold. The framework counts as standing if the order's mean over the atoms is over 0.2 and some element's is over 0.3.

| T (K) | O order | Ga order | Ir order | Pb order | Mean order | Relaxed energy (meV/atom) | Relaxed V (Å³/atom) | Atoms off their sites |
| --- | --- | --- | --- | --- | --- | --- | --- | --- |
| 300 | 0.97 | 0.99 | 0.99 | 0.98 | 0.98 | 0.0 | 12.042 | 0 |
| 650 | 0.93 | 0.98 | 0.98 | 0.97 | 0.95 | 0.0 | 12.041 | 0 |
| 1000 | 0.88 | 0.96 | 0.97 | 0.95 | 0.91 | 0.0 | 12.041 | 0 |
| 1375 | 0.83 | 0.94 | 0.95 | 0.92 | 0.87 | 0.0 | 12.041 | 0 |
| 1725 | 0.77 | 0.92 | 0.93 | 0.88 | 0.82 | 0.0 | 12.042 | 0 |

The framework stood for 50 ps at 300, 650, 1000, 1375 and 1725 K. Relaxed at 0 K, the last frame from 300, 650, 1000, 1375 and 1725 K returned to the starting structure. No element's own diffusion was resolved while the framework stood.

### Thermal motion

The atoms' paths were followed over the last 40 ps of each run.

The mean squared displacement of O, in Å²:

| Time (ps) | 300 K | 650 K | 1000 K | 1375 K | 1725 K |
| --- | --- | --- | --- | --- | --- |
| 0.05 | 0.028 | 0.062 | 0.104 | 0.148 | 0.201 |
| 0.10 | 0.027 | 0.062 | 0.105 | 0.154 | 0.217 |
| 0.15 | 0.031 | 0.072 | 0.122 | 0.179 | 0.253 |
| 0.25 | 0.030 | 0.071 | 0.126 | 0.186 | 0.274 |
| 0.45 | 0.026 | 0.062 | 0.118 | 0.178 | 0.273 |
| 0.75 | 0.027 | 0.061 | 0.109 | 0.165 | 0.248 |
| 1.35 | 0.027 | 0.063 | 0.117 | 0.170 | 0.256 |
| 2.30 | 0.027 | 0.063 | 0.116 | 0.170 | 0.258 |
| 4.00 | 0.027 | 0.063 | 0.110 | 0.171 | 0.253 |
| 6.00 | 0.027 | 0.062 | 0.113 | 0.168 | 0.258 |
| 8.00 | 0.027 | 0.064 | 0.114 | 0.172 | 0.254 |
| 10.00 | 0.027 | 0.065 | 0.116 | 0.173 | 0.257 |
| 12.00 | 0.027 | 0.062 | 0.114 | 0.171 | 0.262 |
| 14.00 | 0.028 | 0.062 | 0.117 | 0.170 | 0.255 |
| 16.00 | 0.028 | 0.064 | 0.116 | 0.167 | 0.243 |

The mean squared displacement of Ga, in Å²:

| Time (ps) | 300 K | 650 K | 1000 K | 1375 K | 1725 K |
| --- | --- | --- | --- | --- | --- |
| 0.05 | 0.019 | 0.039 | 0.064 | 0.086 | 0.110 |
| 0.10 | 0.031 | 0.069 | 0.118 | 0.169 | 0.229 |
| 0.15 | 0.027 | 0.062 | 0.113 | 0.173 | 0.252 |
| 0.25 | 0.027 | 0.063 | 0.117 | 0.177 | 0.275 |
| 0.45 | 0.022 | 0.052 | 0.103 | 0.162 | 0.257 |
| 0.75 | 0.025 | 0.055 | 0.102 | 0.156 | 0.236 |
| 1.35 | 0.024 | 0.056 | 0.106 | 0.159 | 0.243 |
| 2.30 | 0.025 | 0.054 | 0.103 | 0.157 | 0.243 |
| 4.00 | 0.025 | 0.055 | 0.104 | 0.155 | 0.242 |
| 6.00 | 0.024 | 0.054 | 0.108 | 0.157 | 0.235 |
| 8.00 | 0.025 | 0.055 | 0.112 | 0.159 | 0.238 |
| 10.00 | 0.024 | 0.059 | 0.103 | 0.156 | 0.241 |
| 12.00 | 0.024 | 0.058 | 0.108 | 0.154 | 0.239 |
| 14.00 | 0.024 | 0.056 | 0.116 | 0.157 | 0.231 |
| 16.00 | 0.025 | 0.055 | 0.110 | 0.152 | 0.233 |

The mean squared displacement of Ir, in Å²:

| Time (ps) | 300 K | 650 K | 1000 K | 1375 K | 1725 K |
| --- | --- | --- | --- | --- | --- |
| 0.05 | 0.007 | 0.016 | 0.025 | 0.034 | 0.044 |
| 0.10 | 0.017 | 0.037 | 0.059 | 0.082 | 0.107 |
| 0.15 | 0.017 | 0.040 | 0.066 | 0.095 | 0.131 |
| 0.25 | 0.015 | 0.035 | 0.062 | 0.087 | 0.126 |
| 0.45 | 0.013 | 0.031 | 0.059 | 0.084 | 0.127 |
| 0.75 | 0.012 | 0.029 | 0.051 | 0.075 | 0.111 |
| 1.35 | 0.013 | 0.031 | 0.058 | 0.079 | 0.117 |
| 2.30 | 0.013 | 0.031 | 0.057 | 0.078 | 0.115 |
| 4.00 | 0.013 | 0.031 | 0.051 | 0.077 | 0.115 |
| 6.00 | 0.012 | 0.030 | 0.054 | 0.078 | 0.114 |
| 8.00 | 0.013 | 0.031 | 0.055 | 0.079 | 0.115 |
| 10.00 | 0.012 | 0.032 | 0.058 | 0.082 | 0.112 |
| 12.00 | 0.013 | 0.031 | 0.058 | 0.079 | 0.119 |
| 14.00 | 0.013 | 0.030 | 0.060 | 0.075 | 0.117 |
| 16.00 | 0.014 | 0.031 | 0.058 | 0.075 | 0.109 |

The mean squared displacement of Pb, in Å²:

| Time (ps) | 300 K | 650 K | 1000 K | 1375 K | 1725 K |
| --- | --- | --- | --- | --- | --- |
| 0.05 | 0.009 | 0.018 | 0.028 | 0.037 | 0.049 |
| 0.10 | 0.027 | 0.058 | 0.091 | 0.120 | 0.161 |
| 0.15 | 0.042 | 0.094 | 0.151 | 0.202 | 0.278 |
| 0.25 | 0.047 | 0.110 | 0.191 | 0.265 | 0.393 |
| 0.45 | 0.022 | 0.055 | 0.113 | 0.172 | 0.288 |
| 0.75 | 0.033 | 0.075 | 0.128 | 0.173 | 0.248 |
| 1.35 | 0.029 | 0.069 | 0.130 | 0.177 | 0.265 |
| 2.30 | 0.029 | 0.068 | 0.130 | 0.180 | 0.268 |
| 4.00 | 0.030 | 0.069 | 0.119 | 0.174 | 0.275 |
| 6.00 | 0.028 | 0.070 | 0.124 | 0.170 | 0.267 |
| 8.00 | 0.029 | 0.071 | 0.126 | 0.171 | 0.271 |
| 10.00 | 0.030 | 0.073 | 0.126 | 0.177 | 0.268 |
| 12.00 | 0.029 | 0.070 | 0.128 | 0.170 | 0.276 |
| 14.00 | 0.032 | 0.068 | 0.138 | 0.173 | 0.276 |
| 16.00 | 0.034 | 0.071 | 0.120 | 0.169 | 0.263 |

U is the variance of an atom's position along one direction, for the atoms that kept to one site, with their mean position over each picosecond within 1 Å of it, and B = 8π²U is the thermal factor that diffraction would measure. Their errors are from the scatter among copies of one site, and from how far the run was off its temperature, and are doubled, since the copies don't move independently. The counts and the furthest move compare an atom's mean position in the last picosecond with that in the first, so they leave out vibration and fast turning. D is a sixth of the slope of the mean squared displacement, between a tenth and four tenths of the run. It is resolved if it's over three times its error, from resampling the atoms, and ten atoms went beyond 2 Å, or if it's over twice its error and five went beyond 6 Å. The element then diffuses if two went beyond 6 Å, and otherwise D is an upper limit. Short of that, it changes place if any atom went beyond 2 Å, and strays if over a quarter of its atoms didn't keep to one site. Otherwise it vibrates, off its site if half its atoms ended over 0.5 Å from any.

| T (K) | Element | Atoms | Kept one site | Median from a site (Å) | U (Å²) | B (Å²) | Over 2 Å | Over 6 Å | Furthest (Å) | D (cm²/s) | Verdict |
| --- | --- | --- | --- | --- | --- | --- | --- | --- | --- | --- | --- |
| 300 | O | 216 | 216 | 0.02 | 0.0045 ± 0.0001 | 0.36 ± 0.01 | 0 | 0 | 0.1 | not resolved | vibrates |
| 300 | Ga | 36 | 36 | 0.01 | 0.0040 ± 0.0001 | 0.32 ± 0.01 | 0 | 0 | 0.0 | not resolved | vibrates |
| 300 | Ir | 54 | 54 | 0.01 | 0.0022 ± 0.0001 | 0.17 ± 0.01 | 0 | 0 | 0.0 | not resolved | vibrates |
| 300 | Pb | 54 | 54 | 0.02 | 0.0050 ± 0.0002 | 0.40 ± 0.01 | 0 | 0 | 0.0 | not resolved | vibrates |
| 650 | O | 216 | 216 | 0.03 | 0.0105 ± 0.0003 | 0.83 ± 0.02 | 0 | 0 | 0.1 | not resolved | vibrates |
| 650 | Ga | 36 | 36 | 0.02 | 0.0091 ± 0.0003 | 0.72 ± 0.02 | 0 | 0 | 0.1 | not resolved | vibrates |
| 650 | Ir | 54 | 54 | 0.02 | 0.0051 ± 0.0002 | 0.40 ± 0.01 | 0 | 0 | 0.0 | not resolved | vibrates |
| 650 | Pb | 54 | 54 | 0.03 | 0.0117 ± 0.0004 | 0.92 ± 0.03 | 0 | 0 | 0.1 | not resolved | vibrates |
| 1000 | O | 216 | 216 | 0.05 | 0.0188 ± 0.0004 | 1.49 ± 0.03 | 0 | 0 | 0.2 | not resolved | vibrates |
| 1000 | Ga | 36 | 36 | 0.05 | 0.0169 ± 0.0004 | 1.34 ± 0.03 | 0 | 0 | 0.1 | not resolved | vibrates |
| 1000 | Ir | 54 | 54 | 0.03 | 0.0090 ± 0.0002 | 0.71 ± 0.02 | 0 | 0 | 0.1 | not resolved | vibrates |
| 1000 | Pb | 54 | 54 | 0.05 | 0.0206 ± 0.0005 | 1.62 ± 0.04 | 0 | 0 | 0.1 | not resolved | vibrates |
| 1375 | O | 216 | 216 | 0.07 | 0.0283 ± 0.0012 | 2.23 ± 0.09 | 0 | 0 | 0.3 | not resolved | vibrates |
| 1375 | Ga | 36 | 36 | 0.07 | 0.0260 ± 0.0011 | 2.05 ± 0.09 | 0 | 0 | 0.2 | not resolved | vibrates |
| 1375 | Ir | 54 | 54 | 0.04 | 0.0129 ± 0.0005 | 1.02 ± 0.04 | 0 | 0 | 0.1 | not resolved | vibrates |
| 1375 | Pb | 54 | 54 | 0.08 | 0.0291 ± 0.0014 | 2.30 ± 0.11 | 0 | 0 | 0.2 | not resolved | vibrates |
| 1725 | O | 216 | 216 | 0.10 | 0.0423 ± 0.0010 | 3.34 ± 0.08 | 0 | 0 | 0.3 | not resolved | vibrates |
| 1725 | Ga | 36 | 36 | 0.11 | 0.0402 ± 0.0011 | 3.17 ± 0.08 | 0 | 0 | 0.3 | not resolved | vibrates |
| 1725 | Ir | 54 | 54 | 0.05 | 0.0189 ± 0.0005 | 1.49 ± 0.04 | 0 | 0 | 0.1 | not resolved | vibrates |
| 1725 | Pb | 54 | 54 | 0.09 | 0.0444 ± 0.0013 | 3.51 ± 0.10 | 0 | 0 | 0.3 | not resolved | vibrates |

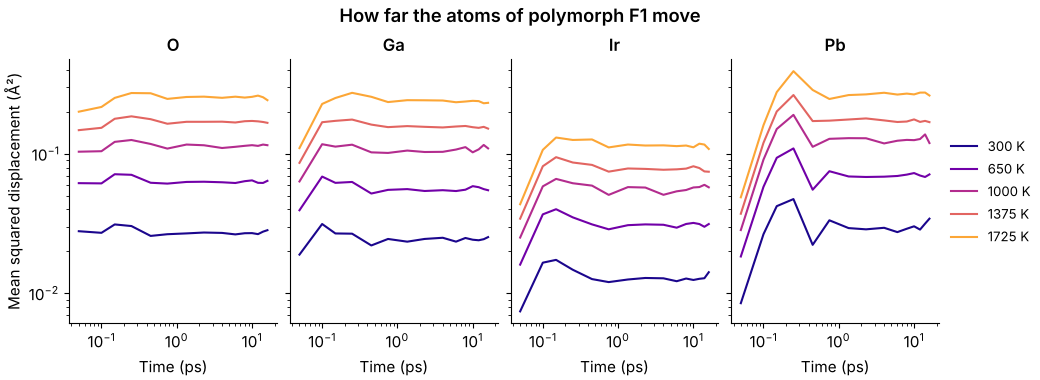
Each element's mean squared displacement against time in polymorph F1, with no defects put in. A level line is bounded motion, such as vibration or a group's turning, and one that keeps rising is hopping, diffusion or the sliding of layers or chains.

### Radial distributions

g(r) is the density of one element's atoms at a distance r from another's, over their mean density. It was gathered in the mean cell in steps of 0.05 Å, and is printed in steps of 0.1 Å from the first that isn't empty.

At 300 K:

| r (Å) | O–O | O–Ga | O–Ir | O–Pb | Ga–Ga | Ga–Ir | Ga–Pb | Ir–Ir | Ir–Pb | Pb–Pb |
| --- | --- | --- | --- | --- | --- | --- | --- | --- | --- | --- |
| 1.75 | 0 | 0.15 | 0 | 0 | 0 | 0 | 0 | 0 | 0 | 0 |
| 1.85 | 0 | 5.40 | 0.58 | 0 | 0 | 0 | 0 | 0 | 0 | 0 |
| 1.95 | 0 | 9.43 | 8.71 | 0 | 0 | 0 | 0 | 0 | 0 | 0 |
| 2.05 | 0 | 4.57 | 11.58 | 0.06 | 0 | 0 | 0 | 0 | 0 | 0 |
| 2.15 | 0 | 1.91 | 1.63 | 1.14 | 0 | 0 | 0 | 0 | 0 | 0 |
| 2.25 | 0 | 0.74 | 0.03 | 3.75 | 0 | 0 | 0 | 0 | 0 | 0 |
| 2.35 | 0.02 | 0.28 | 0 | 4.12 | 0 | 0 | 0 | 0 | 0 | 0 |
| 2.45 | 0.44 | 0.08 | 0 | 2.91 | 0 | 0 | 0 | 0 | 0.01 | 0 |
| 2.55 | 1.66 | 0.02 | 0 | 2.43 | 0 | 0 | 0 | 0 | 0.61 | 0 |
| 2.65 | 2.34 | 0 | 0 | 1.82 | 0 | 0 | 0 | 0 | 2.01 | 0 |
| 2.75 | 2.74 | 0 | 0 | 0.84 | 0 | 0 | 0 | 0 | 0.44 | 0 |
| 2.85 | 2.59 | 0 | 0 | 0.26 | 0 | 0.01 | 0 | 0 | 0.01 | 0.01 |
| 2.95 | 2.83 | 0.06 | 0 | 0.06 | 0 | 0.63 | 0 | 0 | 0 | 0.18 |
| 3.05 | 2.28 | 0.18 | 0 | 0.11 | 0 | 3.53 | 0 | 0 | 0 | 1.32 |
| 3.15 | 1.23 | 0.31 | 0 | 0.31 | 0 | 6.38 | 0.22 | 0 | 0 | 2.14 |
| 3.25 | 0.66 | 0.21 | 0 | 0.60 | 0 | 5.11 | 1.79 | 0 | 0.24 | 0.68 |
| 3.35 | 0.59 | 0.07 | 0 | 0.89 | 0 | 2.67 | 4.65 | 0 | 2.46 | 0.09 |
| 3.45 | 0.68 | 0.17 | 0.03 | 0.80 | 0.10 | 1.35 | 6.03 | 0.17 | 6.20 | 0.56 |
| 3.55 | 0.64 | 0.52 | 0.29 | 0.85 | 1.68 | 2.83 | 4.36 | 4.83 | 5.87 | 3.30 |
| 3.65 | 0.60 | 1.07 | 1.20 | 1.04 | 6.18 | 1.85 | 2.18 | 10.43 | 3.65 | 4.51 |
| 3.75 | 0.54 | 1.56 | 2.19 | 1.02 | 5.04 | 1.09 | 2.77 | 3.57 | 3.00 | 2.95 |
| 3.85 | 0.68 | 1.56 | 2.64 | 0.99 | 1.10 | 0.64 | 3.50 | 0.42 | 1.82 | 1.23 |
| 3.95 | 0.92 | 1.77 | 2.24 | 1.35 | 0.11 | 0.20 | 1.82 | 0 | 0.34 | 0.23 |
| 4.05 | 0.94 | 1.95 | 1.43 | 1.62 | 0 | 0.02 | 0.37 | 0 | 0.03 | 0.01 |
| 4.15 | 0.72 | 1.59 | 0.82 | 1.47 | 0.01 | 0 | 0.04 | 0 | 0 | 0.01 |
| 4.25 | 0.86 | 1.47 | 0.89 | 0.91 | 0 | 0 | 0 | 0 | 0 | 0.03 |
| 4.35 | 1.15 | 1.56 | 1.85 | 0.62 | 0 | 0.01 | 0 | 0 | 0 | 0.23 |
| 4.45 | 1.04 | 1.58 | 2.48 | 0.77 | 0 | 0.07 | 0 | 0 | 0 | 0.89 |
| 4.55 | 0.71 | 1.51 | 1.87 | 0.86 | 0 | 0.57 | 0 | 0 | 0.10 | 1.46 |
| 4.65 | 0.44 | 1.34 | 0.77 | 0.97 | 0 | 1.56 | 0.01 | 0 | 0.54 | 1.07 |
| 4.75 | 0.31 | 1.21 | 0.23 | 0.81 | 0 | 1.56 | 0.06 | 0 | 1.24 | 0.40 |
| 4.85 | 0.36 | 0.66 | 0.24 | 0.50 | 0 | 1.91 | 0.41 | 0 | 1.36 | 0.05 |
| 4.95 | 0.54 | 0.40 | 0.54 | 0.60 | 0 | 2.06 | 0.97 | 0 | 1.16 | 0 |
| 5.05 | 0.87 | 0.51 | 0.56 | 1.16 | 0 | 1.43 | 1.39 | 0 | 0.91 | 0.02 |
| 5.15 | 1.44 | 0.67 | 0.54 | 1.77 | 0.02 | 0.39 | 0.80 | 0 | 0.75 | 0.14 |
| 5.25 | 2.05 | 0.70 | 0.55 | 1.77 | 0.14 | 0.06 | 0.18 | 0 | 1.30 | 0.51 |
| 5.35 | 2.23 | 0.63 | 0.60 | 1.52 | 0.94 | 0.21 | 0.12 | 0.01 | 1.37 | 1.10 |
| 5.45 | 1.91 | 0.68 | 1.08 | 1.26 | 1.93 | 0.83 | 0.41 | 0.32 | 0.57 | 1.43 |
| 5.55 | 1.65 | 0.61 | 1.43 | 0.91 | 3.11 | 1.53 | 0.78 | 2.33 | 0.52 | 1.84 |
| 5.65 | 1.29 | 0.80 | 0.80 | 0.69 | 2.62 | 1.26 | 1.04 | 3.07 | 0.98 | 1.76 |
| 5.75 | 0.86 | 0.95 | 0.51 | 0.67 | 1.24 | 0.30 | 0.91 | 1.62 | 0.98 | 1.07 |
| 5.85 | 0.69 | 1.03 | 0.87 | 0.75 | 1.21 | 0.13 | 0.75 | 1.41 | 0.89 | 0.92 |
| 5.95 | 0.66 | 1.04 | 1.21 | 1.00 | 0.78 | 0.98 | 0.93 | 0.51 | 0.93 | 1.16 |

At 650 K:

| r (Å) | O–O | O–Ga | O–Ir | O–Pb | Ga–Ga | Ga–Ir | Ga–Pb | Ir–Ir | Ir–Pb | Pb–Pb |
| --- | --- | --- | --- | --- | --- | --- | --- | --- | --- | --- |
| 1.65 | 0 | 0.01 | 0 | 0 | 0 | 0 | 0 | 0 | 0 | 0 |
| 1.75 | 0 | 0.63 | 0.01 | 0 | 0 | 0 | 0 | 0 | 0 | 0 |
| 1.85 | 0 | 5.51 | 1.11 | 0 | 0 | 0 | 0 | 0 | 0 | 0 |
| 1.95 | 0 | 8.11 | 8.51 | 0 | 0 | 0 | 0 | 0 | 0 | 0 |
| 2.05 | 0 | 4.83 | 9.92 | 0.19 | 0 | 0 | 0 | 0 | 0 | 0 |
| 2.15 | 0 | 1.95 | 2.81 | 1.44 | 0 | 0 | 0 | 0 | 0 | 0 |
| 2.25 | 0 | 0.86 | 0.32 | 3.31 | 0 | 0 | 0 | 0 | 0 | 0 |
| 2.35 | 0.08 | 0.41 | 0.01 | 3.69 | 0 | 0 | 0 | 0 | 0 | 0 |
| 2.45 | 0.53 | 0.19 | 0 | 2.98 | 0 | 0 | 0 | 0 | 0.04 | 0 |
| 2.55 | 1.54 | 0.09 | 0 | 2.30 | 0 | 0 | 0 | 0 | 0.67 | 0 |
| 2.65 | 2.30 | 0.04 | 0 | 1.69 | 0 | 0 | 0 | 0 | 1.65 | 0 |
| 2.75 | 2.64 | 0.03 | 0 | 1.01 | 0 | 0 | 0 | 0 | 0.65 | 0 |
| 2.85 | 2.67 | 0.05 | 0 | 0.54 | 0 | 0.10 | 0 | 0 | 0.08 | 0.01 |
| 2.95 | 2.68 | 0.08 | 0 | 0.23 | 0 | 1.14 | 0 | 0 | 0.01 | 0.34 |
| 3.05 | 2.14 | 0.20 | 0 | 0.18 | 0 | 3.63 | 0.05 | 0 | 0 | 1.21 |
| 3.15 | 1.33 | 0.20 | 0 | 0.34 | 0 | 4.94 | 0.54 | 0 | 0.04 | 1.53 |
| 3.25 | 0.84 | 0.20 | 0 | 0.61 | 0 | 4.77 | 2.05 | 0 | 0.57 | 1.02 |
| 3.35 | 0.68 | 0.17 | 0.02 | 0.77 | 0.06 | 3.22 | 3.96 | 0.02 | 2.55 | 0.62 |
| 3.45 | 0.65 | 0.27 | 0.11 | 0.88 | 0.48 | 2.03 | 4.80 | 0.53 | 5.02 | 1.15 |
| 3.55 | 0.63 | 0.57 | 0.44 | 0.84 | 2.24 | 2.28 | 4.20 | 4.57 | 5.56 | 2.72 |
| 3.65 | 0.58 | 0.99 | 1.12 | 0.91 | 4.53 | 1.97 | 3.24 | 8.47 | 4.14 | 3.41 |
| 3.75 | 0.59 | 1.41 | 1.92 | 1.00 | 4.14 | 1.11 | 3.07 | 4.73 | 2.93 | 3.00 |
| 3.85 | 0.68 | 1.60 | 2.37 | 1.11 | 2.13 | 0.64 | 2.87 | 1.10 | 1.83 | 1.52 |
| 3.95 | 0.91 | 1.65 | 2.14 | 1.27 | 0.55 | 0.37 | 1.94 | 0.09 | 0.79 | 0.63 |
| 4.05 | 0.92 | 1.74 | 1.58 | 1.41 | 0.14 | 0.15 | 0.80 | 0.01 | 0.20 | 0.16 |
| 4.15 | 0.81 | 1.63 | 1.04 | 1.32 | 0.01 | 0.04 | 0.23 | 0 | 0.04 | 0.04 |
| 4.25 | 0.86 | 1.53 | 1.04 | 1.08 | 0.01 | 0.02 | 0.04 | 0 | 0.01 | 0.13 |
| 4.35 | 0.97 | 1.61 | 1.62 | 0.83 | 0 | 0.03 | 0 | 0 | 0 | 0.40 |
| 4.45 | 0.95 | 1.55 | 2.20 | 0.75 | 0 | 0.21 | 0 | 0 | 0.03 | 0.76 |
| 4.55 | 0.76 | 1.46 | 1.86 | 0.83 | 0 | 0.62 | 0.01 | 0 | 0.18 | 0.99 |
| 4.65 | 0.53 | 1.38 | 1.03 | 0.89 | 0 | 1.27 | 0.04 | 0 | 0.52 | 0.96 |
| 4.75 | 0.41 | 1.22 | 0.44 | 0.81 | 0 | 1.54 | 0.18 | 0 | 0.95 | 0.58 |
| 4.85 | 0.41 | 0.80 | 0.31 | 0.66 | 0 | 1.76 | 0.44 | 0 | 1.26 | 0.24 |
| 4.95 | 0.58 | 0.51 | 0.44 | 0.74 | 0 | 1.94 | 0.80 | 0 | 1.21 | 0.07 |
| 5.05 | 0.91 | 0.51 | 0.54 | 1.08 | 0.02 | 1.37 | 0.98 | 0 | 0.96 | 0.08 |
| 5.15 | 1.36 | 0.58 | 0.54 | 1.58 | 0.09 | 0.69 | 0.87 | 0 | 0.88 | 0.21 |
| 5.25 | 1.83 | 0.65 | 0.56 | 1.67 | 0.30 | 0.26 | 0.45 | 0 | 1.16 | 0.47 |
| 5.35 | 2.03 | 0.67 | 0.62 | 1.54 | 0.98 | 0.24 | 0.30 | 0.05 | 1.23 | 0.89 |
| 5.45 | 1.91 | 0.66 | 0.96 | 1.27 | 1.74 | 0.71 | 0.40 | 0.54 | 0.82 | 1.40 |
| 5.55 | 1.65 | 0.68 | 1.26 | 0.99 | 2.40 | 1.23 | 0.64 | 1.77 | 0.65 | 1.62 |
| 5.65 | 1.34 | 0.79 | 1.00 | 0.80 | 2.39 | 1.17 | 0.87 | 2.49 | 0.79 | 1.59 |
| 5.75 | 1.01 | 0.94 | 0.68 | 0.73 | 1.65 | 0.63 | 0.90 | 2.02 | 0.97 | 1.26 |
| 5.85 | 0.79 | 0.97 | 0.82 | 0.79 | 1.18 | 0.42 | 0.92 | 1.41 | 0.95 | 1.08 |
| 5.95 | 0.67 | 1.01 | 0.99 | 0.93 | 0.81 | 0.88 | 1.10 | 0.80 | 0.96 | 1.05 |

At 1000 K:

| r (Å) | O–O | O–Ga | O–Ir | O–Pb | Ga–Ga | Ga–Ir | Ga–Pb | Ir–Ir | Ir–Pb | Pb–Pb |
| --- | --- | --- | --- | --- | --- | --- | --- | --- | --- | --- |
| 1.65 | 0 | 0.04 | 0 | 0 | 0 | 0 | 0 | 0 | 0 | 0 |
| 1.75 | 0 | 1.27 | 0.05 | 0 | 0 | 0 | 0 | 0 | 0 | 0 |
| 1.85 | 0 | 5.54 | 1.86 | 0 | 0 | 0 | 0 | 0 | 0 | 0 |
| 1.95 | 0 | 7.15 | 7.98 | 0.02 | 0 | 0 | 0 | 0 | 0 | 0 |
| 2.05 | 0 | 4.34 | 8.78 | 0.32 | 0 | 0 | 0 | 0 | 0 | 0 |
| 2.15 | 0 | 2.13 | 3.44 | 1.54 | 0 | 0 | 0 | 0 | 0 | 0 |
| 2.25 | 0.02 | 1.02 | 0.71 | 2.98 | 0 | 0 | 0 | 0 | 0 | 0 |
| 2.35 | 0.14 | 0.56 | 0.09 | 3.44 | 0 | 0 | 0 | 0 | 0 | 0 |
| 2.45 | 0.65 | 0.28 | 0.02 | 2.82 | 0 | 0 | 0 | 0 | 0.08 | 0 |
| 2.55 | 1.48 | 0.20 | 0.01 | 2.19 | 0 | 0 | 0 | 0 | 0.56 | 0 |
| 2.65 | 2.20 | 0.13 | 0 | 1.69 | 0 | 0 | 0 | 0 | 1.21 | 0 |
| 2.75 | 2.58 | 0.10 | 0 | 1.06 | 0 | 0.02 | 0 | 0 | 0.91 | 0.01 |
| 2.85 | 2.68 | 0.11 | 0 | 0.71 | 0 | 0.35 | 0 | 0 | 0.24 | 0.06 |
| 2.95 | 2.49 | 0.12 | 0 | 0.44 | 0 | 1.33 | 0.02 | 0 | 0.07 | 0.48 |
| 3.05 | 1.97 | 0.16 | 0 | 0.35 | 0 | 3.19 | 0.20 | 0 | 0.03 | 0.98 |
| 3.15 | 1.43 | 0.20 | 0 | 0.44 | 0 | 4.43 | 0.85 | 0 | 0.14 | 1.38 |
| 3.25 | 0.97 | 0.20 | 0.01 | 0.59 | 0.07 | 4.28 | 1.95 | 0 | 0.93 | 1.02 |
| 3.35 | 0.76 | 0.26 | 0.05 | 0.77 | 0.24 | 3.54 | 3.34 | 0.08 | 2.51 | 0.90 |
| 3.45 | 0.67 | 0.37 | 0.20 | 0.83 | 0.83 | 2.49 | 4.05 | 1.09 | 4.24 | 1.32 |
| 3.55 | 0.63 | 0.62 | 0.52 | 0.86 | 2.01 | 2.17 | 4.01 | 4.49 | 4.82 | 2.18 |
| 3.65 | 0.59 | 0.88 | 1.09 | 0.90 | 3.56 | 1.84 | 3.85 | 6.74 | 4.14 | 3.01 |
| 3.75 | 0.60 | 1.28 | 1.65 | 0.99 | 3.47 | 1.16 | 3.28 | 4.93 | 3.24 | 2.66 |
| 3.85 | 0.73 | 1.49 | 2.04 | 1.08 | 2.14 | 0.67 | 2.93 | 1.85 | 2.00 | 1.91 |
| 3.95 | 0.90 | 1.61 | 1.97 | 1.21 | 1.28 | 0.41 | 1.82 | 0.44 | 1.09 | 0.94 |
| 4.05 | 0.93 | 1.57 | 1.67 | 1.26 | 0.45 | 0.30 | 1.03 | 0.07 | 0.43 | 0.45 |
| 4.15 | 0.87 | 1.59 | 1.30 | 1.23 | 0.23 | 0.18 | 0.41 | 0.01 | 0.15 | 0.18 |
| 4.25 | 0.83 | 1.65 | 1.27 | 1.06 | 0.05 | 0.14 | 0.13 | 0 | 0.05 | 0.28 |
| 4.35 | 0.88 | 1.61 | 1.59 | 0.93 | 0.01 | 0.15 | 0.07 | 0 | 0.04 | 0.38 |
| 4.45 | 0.83 | 1.51 | 1.92 | 0.86 | 0 | 0.29 | 0.03 | 0 | 0.08 | 0.64 |
| 4.55 | 0.76 | 1.46 | 1.74 | 0.85 | 0 | 0.67 | 0.04 | 0 | 0.22 | 0.65 |
| 4.65 | 0.62 | 1.37 | 1.21 | 0.86 | 0 | 1.05 | 0.11 | 0 | 0.46 | 0.77 |
| 4.75 | 0.53 | 1.18 | 0.67 | 0.80 | 0 | 1.49 | 0.21 | 0 | 0.80 | 0.66 |
| 4.85 | 0.51 | 0.89 | 0.40 | 0.78 | 0 | 1.58 | 0.44 | 0 | 1.06 | 0.40 |
| 4.95 | 0.64 | 0.64 | 0.39 | 0.88 | 0.01 | 1.68 | 0.74 | 0 | 1.13 | 0.26 |
| 5.05 | 0.92 | 0.54 | 0.46 | 1.15 | 0.04 | 1.37 | 0.81 | 0 | 1.04 | 0.19 |
| 5.15 | 1.30 | 0.58 | 0.50 | 1.40 | 0.14 | 0.85 | 0.69 | 0 | 1.07 | 0.30 |
| 5.25 | 1.61 | 0.56 | 0.55 | 1.52 | 0.35 | 0.50 | 0.60 | 0.01 | 1.11 | 0.44 |
| 5.35 | 1.81 | 0.63 | 0.68 | 1.48 | 0.84 | 0.46 | 0.48 | 0.09 | 1.05 | 0.71 |
| 5.45 | 1.78 | 0.67 | 0.92 | 1.27 | 1.40 | 0.67 | 0.51 | 0.50 | 0.93 | 1.18 |
| 5.55 | 1.62 | 0.75 | 1.11 | 1.05 | 1.96 | 0.99 | 0.57 | 1.24 | 0.77 | 1.37 |
| 5.65 | 1.37 | 0.81 | 1.04 | 0.88 | 2.01 | 1.00 | 0.77 | 1.94 | 0.81 | 1.45 |
| 5.75 | 1.14 | 0.90 | 0.84 | 0.78 | 1.90 | 0.82 | 0.87 | 2.05 | 0.85 | 1.35 |
| 5.85 | 0.93 | 1.01 | 0.86 | 0.78 | 1.39 | 0.67 | 0.96 | 1.56 | 0.98 | 1.19 |
| 5.95 | 0.77 | 1.05 | 0.90 | 0.90 | 1.12 | 0.93 | 1.14 | 1.11 | 1.08 | 1.15 |

At 1375 K:

| r (Å) | O–O | O–Ga | O–Ir | O–Pb | Ga–Ga | Ga–Ir | Ga–Pb | Ir–Ir | Ir–Pb | Pb–Pb |
| --- | --- | --- | --- | --- | --- | --- | --- | --- | --- | --- |
| 1.65 | 0 | 0.12 | 0 | 0 | 0 | 0 | 0 | 0 | 0 | 0 |
| 1.75 | 0 | 1.89 | 0.14 | 0 | 0 | 0 | 0 | 0 | 0 | 0 |
| 1.85 | 0 | 5.42 | 2.43 | 0 | 0 | 0 | 0 | 0 | 0 | 0 |
| 1.95 | 0 | 6.22 | 7.76 | 0.05 | 0 | 0 | 0 | 0 | 0 | 0 |
| 2.05 | 0 | 4.06 | 7.80 | 0.49 | 0 | 0 | 0 | 0 | 0 | 0 |
| 2.15 | 0.01 | 2.22 | 3.69 | 1.54 | 0 | 0 | 0 | 0 | 0 | 0 |
| 2.25 | 0.03 | 1.21 | 1.05 | 2.76 | 0 | 0 | 0 | 0 | 0 | 0 |
| 2.35 | 0.22 | 0.61 | 0.26 | 2.93 | 0 | 0 | 0 | 0 | 0.01 | 0 |
| 2.45 | 0.68 | 0.41 | 0.06 | 2.74 | 0 | 0 | 0 | 0 | 0.10 | 0 |
| 2.55 | 1.45 | 0.28 | 0.01 | 2.16 | 0 | 0 | 0 | 0 | 0.52 | 0 |
| 2.65 | 2.16 | 0.23 | 0.01 | 1.72 | 0 | 0 | 0 | 0 | 1.01 | 0.01 |
| 2.75 | 2.53 | 0.18 | 0 | 1.18 | 0 | 0.10 | 0 | 0 | 0.74 | 0.01 |
| 2.85 | 2.60 | 0.16 | 0 | 0.83 | 0 | 0.52 | 0 | 0 | 0.44 | 0.18 |
| 2.95 | 2.40 | 0.17 | 0 | 0.60 | 0 | 1.58 | 0.06 | 0 | 0.16 | 0.52 |
| 3.05 | 1.91 | 0.15 | 0 | 0.47 | 0 | 3.01 | 0.34 | 0 | 0.10 | 0.88 |
| 3.15 | 1.46 | 0.19 | 0.01 | 0.50 | 0.03 | 3.78 | 0.93 | 0 | 0.31 | 1.18 |
| 3.25 | 1.05 | 0.24 | 0.04 | 0.64 | 0.14 | 4.03 | 1.92 | 0.03 | 0.99 | 1.15 |
| 3.35 | 0.82 | 0.29 | 0.12 | 0.78 | 0.37 | 3.48 | 2.83 | 0.29 | 2.35 | 1.08 |
| 3.45 | 0.70 | 0.44 | 0.26 | 0.78 | 1.05 | 2.85 | 3.67 | 1.38 | 3.70 | 1.41 |
| 3.55 | 0.65 | 0.61 | 0.56 | 0.82 | 2.14 | 2.26 | 3.85 | 3.97 | 4.27 | 2.16 |
| 3.65 | 0.62 | 0.89 | 1.04 | 0.87 | 2.47 | 1.74 | 3.78 | 5.67 | 4.20 | 2.43 |
| 3.75 | 0.63 | 1.17 | 1.48 | 0.94 | 3.02 | 1.19 | 3.44 | 4.85 | 3.36 | 2.53 |
| 3.85 | 0.73 | 1.36 | 1.79 | 1.06 | 2.34 | 0.77 | 2.85 | 2.51 | 2.27 | 1.76 |
| 3.95 | 0.88 | 1.47 | 1.82 | 1.16 | 1.53 | 0.50 | 1.97 | 0.95 | 1.30 | 1.22 |
| 4.05 | 0.93 | 1.49 | 1.67 | 1.23 | 0.72 | 0.29 | 1.30 | 0.15 | 0.66 | 0.70 |
| 4.15 | 0.85 | 1.61 | 1.45 | 1.16 | 0.34 | 0.28 | 0.65 | 0.05 | 0.32 | 0.36 |
| 4.25 | 0.85 | 1.60 | 1.38 | 1.09 | 0.19 | 0.25 | 0.29 | 0 | 0.12 | 0.32 |
| 4.35 | 0.84 | 1.56 | 1.58 | 0.97 | 0.03 | 0.21 | 0.12 | 0 | 0.08 | 0.35 |
| 4.45 | 0.79 | 1.59 | 1.78 | 0.90 | 0.03 | 0.33 | 0.10 | 0 | 0.13 | 0.50 |
| 4.55 | 0.72 | 1.45 | 1.64 | 0.84 | 0.01 | 0.55 | 0.10 | 0 | 0.22 | 0.62 |
| 4.65 | 0.65 | 1.38 | 1.29 | 0.87 | 0.01 | 0.93 | 0.14 | 0 | 0.49 | 0.66 |
| 4.75 | 0.59 | 1.18 | 0.83 | 0.84 | 0 | 1.31 | 0.25 | 0 | 0.67 | 0.62 |
| 4.85 | 0.62 | 0.97 | 0.53 | 0.86 | 0 | 1.53 | 0.46 | 0 | 0.89 | 0.52 |
| 4.95 | 0.73 | 0.74 | 0.43 | 0.96 | 0.02 | 1.62 | 0.67 | 0 | 1.04 | 0.36 |
| 5.05 | 0.92 | 0.59 | 0.42 | 1.16 | 0.06 | 1.36 | 0.73 | 0 | 1.11 | 0.25 |
| 5.15 | 1.23 | 0.56 | 0.47 | 1.33 | 0.23 | 0.98 | 0.65 | 0 | 1.05 | 0.32 |
| 5.25 | 1.49 | 0.57 | 0.55 | 1.43 | 0.43 | 0.68 | 0.56 | 0.03 | 1.17 | 0.50 |
| 5.35 | 1.63 | 0.61 | 0.68 | 1.45 | 0.70 | 0.53 | 0.56 | 0.09 | 1.11 | 0.72 |
| 5.45 | 1.67 | 0.66 | 0.86 | 1.26 | 1.13 | 0.65 | 0.52 | 0.43 | 0.93 | 0.95 |
| 5.55 | 1.57 | 0.69 | 1.04 | 1.04 | 1.58 | 0.89 | 0.59 | 0.97 | 0.78 | 1.16 |
| 5.65 | 1.37 | 0.82 | 1.01 | 0.93 | 1.77 | 0.95 | 0.69 | 1.57 | 0.80 | 1.37 |
| 5.75 | 1.18 | 0.92 | 0.93 | 0.84 | 1.74 | 0.88 | 0.81 | 1.80 | 0.89 | 1.28 |
| 5.85 | 1.02 | 0.99 | 0.87 | 0.82 | 1.62 | 0.86 | 0.97 | 1.69 | 0.96 | 1.29 |
| 5.95 | 0.89 | 1.02 | 0.87 | 0.85 | 1.50 | 0.94 | 1.09 | 1.27 | 1.05 | 1.17 |

At 1725 K:

| r (Å) | O–O | O–Ga | O–Ir | O–Pb | Ga–Ga | Ga–Ir | Ga–Pb | Ir–Ir | Ir–Pb | Pb–Pb |
| --- | --- | --- | --- | --- | --- | --- | --- | --- | --- | --- |
| 1.65 | 0 | 0.28 | 0.01 | 0 | 0 | 0 | 0 | 0 | 0 | 0 |
| 1.75 | 0 | 2.26 | 0.30 | 0 | 0 | 0 | 0 | 0 | 0 | 0 |
| 1.85 | 0 | 5.44 | 2.83 | 0.01 | 0 | 0 | 0 | 0 | 0 | 0 |
| 1.95 | 0 | 5.62 | 7.33 | 0.10 | 0 | 0 | 0 | 0 | 0 | 0 |
| 2.05 | 0 | 3.73 | 7.13 | 0.55 | 0 | 0 | 0 | 0 | 0 | 0 |
| 2.15 | 0.01 | 2.21 | 3.87 | 1.55 | 0 | 0 | 0 | 0 | 0 | 0 |
| 2.25 | 0.07 | 1.28 | 1.43 | 2.53 | 0 | 0 | 0 | 0 | 0 | 0 |
| 2.35 | 0.31 | 0.74 | 0.43 | 2.73 | 0 | 0 | 0 | 0 | 0.01 | 0 |
| 2.45 | 0.78 | 0.51 | 0.14 | 2.55 | 0 | 0 | 0 | 0 | 0.10 | 0 |
| 2.55 | 1.46 | 0.34 | 0.04 | 2.19 | 0 | 0 | 0 | 0 | 0.43 | 0 |
| 2.65 | 2.04 | 0.29 | 0.01 | 1.71 | 0 | 0.04 | 0 | 0 | 0.68 | 0 |
| 2.75 | 2.44 | 0.22 | 0 | 1.23 | 0 | 0.24 | 0 | 0 | 0.76 | 0.04 |
| 2.85 | 2.45 | 0.20 | 0.01 | 0.91 | 0 | 0.65 | 0.05 | 0 | 0.54 | 0.27 |
| 2.95 | 2.24 | 0.17 | 0 | 0.76 | 0 | 1.57 | 0.19 | 0.01 | 0.35 | 0.55 |
| 3.05 | 1.88 | 0.21 | 0.01 | 0.60 | 0.02 | 2.78 | 0.48 | 0 | 0.25 | 0.80 |
| 3.15 | 1.46 | 0.24 | 0.02 | 0.60 | 0.09 | 3.49 | 1.09 | 0.01 | 0.49 | 1.05 |
| 3.25 | 1.13 | 0.28 | 0.06 | 0.63 | 0.16 | 3.65 | 1.67 | 0.09 | 1.12 | 1.21 |
| 3.35 | 0.89 | 0.36 | 0.15 | 0.71 | 0.53 | 3.46 | 2.64 | 0.47 | 2.09 | 1.20 |
| 3.45 | 0.76 | 0.49 | 0.33 | 0.81 | 1.18 | 2.78 | 3.36 | 1.72 | 3.31 | 1.64 |
| 3.55 | 0.67 | 0.63 | 0.59 | 0.84 | 1.81 | 2.28 | 3.58 | 3.62 | 3.80 | 1.85 |
| 3.65 | 0.65 | 0.87 | 0.90 | 0.85 | 2.33 | 1.88 | 3.59 | 4.87 | 3.94 | 2.17 |
| 3.75 | 0.66 | 1.07 | 1.31 | 0.94 | 2.66 | 1.18 | 3.40 | 4.54 | 3.23 | 2.14 |
| 3.85 | 0.76 | 1.22 | 1.55 | 1.04 | 2.15 | 0.89 | 2.57 | 3.05 | 2.37 | 1.82 |
| 3.95 | 0.88 | 1.36 | 1.69 | 1.10 | 1.55 | 0.62 | 2.11 | 1.18 | 1.66 | 1.34 |
| 4.05 | 0.95 | 1.52 | 1.62 | 1.11 | 0.91 | 0.41 | 1.48 | 0.41 | 0.95 | 0.89 |
| 4.15 | 0.87 | 1.55 | 1.58 | 1.12 | 0.53 | 0.33 | 0.97 | 0.12 | 0.53 | 0.61 |
| 4.25 | 0.84 | 1.55 | 1.56 | 1.07 | 0.30 | 0.29 | 0.61 | 0.04 | 0.31 | 0.42 |
| 4.35 | 0.80 | 1.54 | 1.60 | 1.02 | 0.18 | 0.34 | 0.34 | 0.01 | 0.22 | 0.41 |
| 4.45 | 0.77 | 1.57 | 1.70 | 0.93 | 0.08 | 0.41 | 0.21 | 0 | 0.16 | 0.45 |
| 4.55 | 0.73 | 1.41 | 1.60 | 0.88 | 0.03 | 0.61 | 0.19 | 0 | 0.28 | 0.55 |
| 4.65 | 0.68 | 1.35 | 1.31 | 0.89 | 0.01 | 0.83 | 0.24 | 0 | 0.41 | 0.60 |
| 4.75 | 0.66 | 1.17 | 0.96 | 0.92 | 0.01 | 1.19 | 0.33 | 0 | 0.59 | 0.54 |
| 4.85 | 0.67 | 0.99 | 0.64 | 0.94 | 0.02 | 1.34 | 0.43 | 0 | 0.78 | 0.49 |
| 4.95 | 0.80 | 0.81 | 0.47 | 1.03 | 0.05 | 1.45 | 0.56 | 0 | 0.98 | 0.41 |
| 5.05 | 0.94 | 0.70 | 0.43 | 1.17 | 0.09 | 1.34 | 0.62 | 0 | 1.04 | 0.38 |
| 5.15 | 1.15 | 0.61 | 0.45 | 1.28 | 0.17 | 1.12 | 0.59 | 0.01 | 1.09 | 0.42 |
| 5.25 | 1.34 | 0.60 | 0.51 | 1.37 | 0.41 | 0.83 | 0.59 | 0.03 | 1.09 | 0.50 |
| 5.35 | 1.48 | 0.59 | 0.66 | 1.33 | 0.55 | 0.77 | 0.53 | 0.13 | 1.07 | 0.64 |
| 5.45 | 1.51 | 0.63 | 0.83 | 1.23 | 0.95 | 0.70 | 0.55 | 0.33 | 1.02 | 0.77 |
| 5.55 | 1.46 | 0.71 | 0.97 | 1.10 | 1.28 | 0.77 | 0.62 | 0.61 | 0.93 | 0.95 |
| 5.65 | 1.36 | 0.80 | 1.01 | 0.98 | 1.44 | 0.87 | 0.73 | 1.16 | 0.92 | 1.19 |
| 5.75 | 1.20 | 0.89 | 0.95 | 0.91 | 1.56 | 0.88 | 0.83 | 1.52 | 0.84 | 1.29 |
| 5.85 | 1.11 | 0.97 | 0.92 | 0.84 | 1.74 | 0.92 | 0.95 | 1.59 | 0.93 | 1.26 |
| 5.95 | 1.02 | 1.08 | 0.89 | 0.88 | 1.65 | 1.05 | 1.07 | 1.43 | 1.03 | 1.33 |

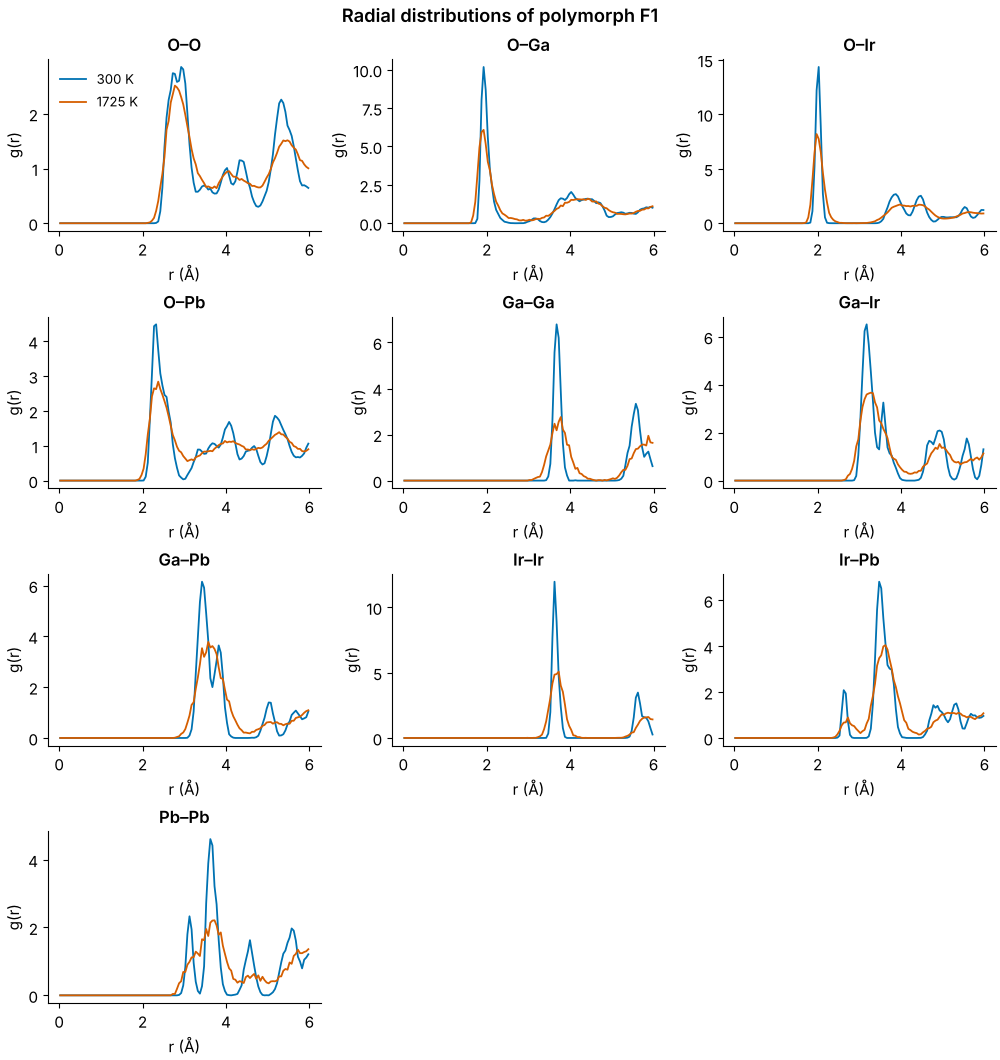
The radial distribution of each pair of elements in polymorph F1, at 300 and 1725 K.

The number of neighbours is the integral of 4πr²ρ g(r) out to the minimum after the first peak, on the finer steps. A peak under 0.8 doesn't count, and a pair is left out unless g(r), smoothed, then falls to under 1 and under 0.6 of the peak within the range gathered.

| T (K) | Pair | Peak (Å) | Height | Minimum (Å) | Of the second round the first | Of the first round the second |
| --- | --- | --- | --- | --- | --- | --- |
| 300 | O–O | 2.93 | 2.9 | 3.75 | 10.61 | 10.61 |
| 650 | O–O | 2.93 | 2.7 | 3.70 | 10.28 | 10.28 |
| 1000 | O–O | 2.83 | 2.7 | 3.70 | 10.13 | 10.13 |
| 1375 | O–O | 2.83 | 2.7 | 4.80 | 19.08 | 19.08 |
| 1725 | O–O | 2.78 | 2.5 | 3.70 | 9.83 | 9.83 |
| 300 | O–Ga | 1.93 | 10.2 | 2.75 | 0.92 | 5.50 |
| 650 | O–Ga | 1.93 | 8.4 | 2.80 | 0.92 | 5.50 |
| 1000 | O–Ga | 1.93 | 7.6 | 2.85 | 0.92 | 5.53 |
| 1375 | O–Ga | 1.93 | 6.5 | 3.05 | 0.95 | 5.70 |
| 1725 | O–Ga | 1.93 | 6.1 | 2.95 | 0.93 | 5.56 |
| 300 | O–Ir | 2.02 | 14.3 | 2.50 | 1.42 | 5.67 |
| 650 | O–Ir | 2.02 | 11.7 | 2.55 | 1.42 | 5.67 |
| 1000 | O–Ir | 2.02 | 10.0 | 2.75 | 1.42 | 5.67 |
| 1375 | O–Ir | 2.02 | 8.9 | 2.85 | 1.42 | 5.67 |
| 1725 | O–Ir | 1.98 | 8.2 | 2.85 | 1.42 | 5.66 |
| 300 | O–Pb | 2.33 | 4.5 | 3.00 | 1.59 | 6.34 |
| 650 | O–Pb | 2.33 | 3.8 | 3.05 | 1.59 | 6.37 |
| 1000 | O–Pb | 2.38 | 3.5 | 3.05 | 1.58 | 6.33 |
| 1375 | O–Pb | 2.33 | 3.0 | 3.10 | 1.60 | 6.39 |
| 1725 | O–Pb | 2.38 | 2.8 | 3.15 | 1.62 | 6.48 |
| 300 | Ga–Ga | 3.68 | 6.8 | 4.30 | 2.00 | 2.00 |
| 650 | Ga–Ga | 3.68 | 5.0 | 4.45 | 2.00 | 2.00 |
| 1000 | Ga–Ga | 3.68 | 3.6 | 4.55 | 2.00 | 2.00 |
| 1375 | Ga–Ga | 3.73 | 3.4 | 4.80 | 2.00 | 2.00 |
| 1725 | Ga–Ga | 3.78 | 2.8 | 4.70 | 2.00 | 2.00 |
| 650 | Ga–Ir | 3.18 | 5.2 | 4.30 | 4.50 | 3.00 |
| 1000 | Ga–Ir | 3.23 | 4.6 | 4.30 | 4.49 | 3.00 |
| 1375 | Ga–Ir | 3.23 | 4.2 | 4.35 | 4.51 | 3.01 |
| 1725 | Ga–Ir | 3.28 | 3.7 | 4.25 | 4.38 | 2.92 |
| 650 | Ga–Pb | 3.48 | 5.2 | 4.45 | 5.50 | 3.67 |
| 1000 | Ga–Pb | 3.53 | 4.1 | 4.50 | 5.51 | 3.67 |
| 1375 | Ga–Pb | 3.48 | 3.9 | 4.50 | 5.52 | 3.68 |
| 1725 | Ga–Pb | 3.58 | 3.8 | 4.55 | 5.55 | 3.70 |
| 300 | Ir–Ir | 3.62 | 12.0 | 4.05 | 4.00 | 4.00 |
| 650 | Ir–Ir | 3.62 | 8.5 | 4.25 | 4.00 | 4.00 |
| 1000 | Ir–Ir | 3.68 | 6.9 | 4.30 | 4.00 | 4.00 |
| 1375 | Ir–Ir | 3.62 | 5.8 | 4.40 | 4.00 | 4.00 |
| 1725 | Ir–Ir | 3.73 | 5.1 | 4.65 | 4.00 | 4.00 |
| 300 | Ir–Pb | 2.62 | 2.1 | 3.00 | 0.33 | 0.33 |
| 650 | Ir–Pb | 2.68 | 1.7 | 3.05 | 0.33 | 0.33 |
| 1000 | Ir–Pb | 2.68 | 1.2 | 3.05 | 0.33 | 0.33 |
| 1375 | Ir–Pb | 2.68 | 1.1 | 3.05 | 0.33 | 0.33 |
| 1725 | Ir–Pb | 3.62 | 4.0 | 4.45 | 5.05 | 5.05 |
| 300 | Pb–Pb | 3.12 | 2.3 | 3.40 | 0.67 | 0.67 |
| 650 | Pb–Pb | 3.12 | 1.6 | 3.35 | 0.66 | 0.66 |
| 1375 | Pb–Pb | 3.73 | 2.6 | 4.30 | 3.43 | 3.43 |
| 1725 | Pb–Pb | 3.73 | 2.2 | 5.05 | 4.56 | 4.56 |

### Vibrational spectra

Each element's spectrum is the power of the Fourier transform of its velocities, in overlapping windows of 4 ps, with the frequencies corrected for the time step. For comparison the 1080 harmonic modes of the same box were found at 0 K by finite displacements, up to 22.8 THz, and none is imaginary beyond 0.3i THz. The difference between the two is from expansion and anharmonic motion.

The spectrum of O in 1/THz, smoothed by a Gaussian of σ = 0.30 THz, up to 26.2 THz and without the empty rows:

| THz | Harmonic | 300 K | 650 K | 1000 K | 1375 K | 1725 K |
| --- | --- | --- | --- | --- | --- | --- |
| 0.25 | 0.001 | 0.000 | 0.000 | 0.000 | 0.000 | 0.000 |
| 0.75 | 0.000 | 0.000 | 0.000 | 0.002 | 0.002 | 0.003 |
| 1.25 | 0.002 | 0.002 | 0.003 | 0.005 | 0.005 | 0.006 |
| 1.75 | 0.005 | 0.005 | 0.006 | 0.007 | 0.008 | 0.009 |
| 2.25 | 0.006 | 0.008 | 0.008 | 0.009 | 0.010 | 0.012 |
| 2.75 | 0.008 | 0.009 | 0.010 | 0.011 | 0.013 | 0.015 |
| 3.25 | 0.010 | 0.011 | 0.012 | 0.014 | 0.016 | 0.018 |
| 3.75 | 0.013 | 0.014 | 0.014 | 0.015 | 0.017 | 0.019 |
| 4.25 | 0.013 | 0.014 | 0.015 | 0.017 | 0.019 | 0.021 |
| 4.75 | 0.013 | 0.014 | 0.016 | 0.018 | 0.021 | 0.024 |
| 5.25 | 0.013 | 0.017 | 0.017 | 0.021 | 0.025 | 0.029 |
| 5.75 | 0.019 | 0.022 | 0.023 | 0.026 | 0.030 | 0.034 |
| 6.25 | 0.026 | 0.026 | 0.027 | 0.031 | 0.033 | 0.039 |
| 6.75 | 0.026 | 0.028 | 0.029 | 0.034 | 0.036 | 0.044 |
| 7.25 | 0.025 | 0.027 | 0.030 | 0.037 | 0.043 | 0.049 |
| 7.75 | 0.022 | 0.028 | 0.034 | 0.044 | 0.050 | 0.055 |
| 8.25 | 0.036 | 0.041 | 0.047 | 0.052 | 0.057 | 0.061 |
| 8.75 | 0.053 | 0.054 | 0.054 | 0.059 | 0.063 | 0.067 |
| 9.25 | 0.063 | 0.056 | 0.059 | 0.067 | 0.068 | 0.074 |
| 9.75 | 0.050 | 0.051 | 0.064 | 0.071 | 0.074 | 0.077 |
| 10.25 | 0.052 | 0.065 | 0.073 | 0.077 | 0.079 | 0.079 |
| 10.75 | 0.085 | 0.087 | 0.084 | 0.082 | 0.084 | 0.081 |
| 11.25 | 0.095 | 0.091 | 0.087 | 0.082 | 0.082 | 0.077 |
| 11.75 | 0.093 | 0.089 | 0.083 | 0.080 | 0.076 | 0.072 |
| 12.25 | 0.082 | 0.077 | 0.074 | 0.073 | 0.072 | 0.072 |
| 12.75 | 0.069 | 0.070 | 0.071 | 0.071 | 0.070 | 0.071 |
| 13.25 | 0.070 | 0.072 | 0.073 | 0.070 | 0.069 | 0.067 |
| 13.75 | 0.078 | 0.075 | 0.074 | 0.068 | 0.068 | 0.065 |
| 14.25 | 0.068 | 0.071 | 0.071 | 0.068 | 0.066 | 0.063 |
| 14.75 | 0.071 | 0.067 | 0.070 | 0.068 | 0.063 | 0.060 |
| 15.25 | 0.068 | 0.062 | 0.064 | 0.066 | 0.063 | 0.059 |
| 15.75 | 0.052 | 0.062 | 0.064 | 0.064 | 0.063 | 0.058 |
| 16.25 | 0.068 | 0.070 | 0.068 | 0.061 | 0.063 | 0.059 |
| 16.75 | 0.073 | 0.070 | 0.073 | 0.064 | 0.064 | 0.059 |
| 17.25 | 0.065 | 0.072 | 0.073 | 0.069 | 0.064 | 0.057 |
| 17.75 | 0.070 | 0.071 | 0.072 | 0.069 | 0.059 | 0.053 |
| 18.25 | 0.075 | 0.079 | 0.074 | 0.059 | 0.051 | 0.046 |
| 18.75 | 0.088 | 0.077 | 0.057 | 0.046 | 0.042 | 0.040 |
| 19.25 | 0.079 | 0.051 | 0.036 | 0.038 | 0.035 | 0.034 |
| 19.75 | 0.031 | 0.028 | 0.031 | 0.032 | 0.030 | 0.029 |
| 20.25 | 0.024 | 0.029 | 0.028 | 0.028 | 0.027 | 0.024 |
| 20.75 | 0.028 | 0.024 | 0.026 | 0.027 | 0.023 | 0.019 |
| 21.25 | 0.020 | 0.028 | 0.023 | 0.025 | 0.017 | 0.015 |
| 21.75 | 0.032 | 0.023 | 0.026 | 0.017 | 0.012 | 0.012 |
| 22.25 | 0.020 | 0.030 | 0.018 | 0.010 | 0.010 | 0.009 |
| 22.75 | 0.031 | 0.016 | 0.008 | 0.007 | 0.008 | 0.008 |
| 23.25 | 0.006 | 0.004 | 0.005 | 0.006 | 0.006 | 0.007 |
| 23.75 | 0.000 | 0.002 | 0.004 | 0.005 | 0.005 | 0.006 |
| 24.25 | 0.000 | 0.002 | 0.003 | 0.004 | 0.004 | 0.005 |
| 24.75 | 0.000 | 0.001 | 0.002 | 0.003 | 0.004 | 0.004 |
| 25.25 | 0.000 | 0.001 | 0.002 | 0.003 | 0.003 | 0.004 |
| 25.75 | 0.000 | 0.001 | 0.002 | 0.003 | 0.003 | 0.003 |
| 26.25 | 0.000 | 0.001 | 0.002 | 0.002 | 0.003 | 0.003 |

The spectrum of Ga in 1/THz, smoothed by a Gaussian of σ = 0.30 THz, up to 26.2 THz and without the empty rows:

| THz | Harmonic | 300 K | 650 K | 1000 K | 1375 K | 1725 K |
| --- | --- | --- | --- | --- | --- | --- |
| 0.25 | 0.002 | 0.000 | 0.000 | 0.001 | 0.001 | 0.002 |
| 0.75 | 0.001 | 0.001 | 0.002 | 0.007 | 0.008 | 0.013 |
| 1.25 | 0.008 | 0.008 | 0.012 | 0.021 | 0.024 | 0.035 |
| 1.75 | 0.022 | 0.026 | 0.031 | 0.039 | 0.046 | 0.059 |
| 2.25 | 0.036 | 0.047 | 0.050 | 0.057 | 0.065 | 0.081 |
| 2.75 | 0.043 | 0.054 | 0.062 | 0.075 | 0.091 | 0.113 |
| 3.25 | 0.063 | 0.073 | 0.087 | 0.103 | 0.118 | 0.128 |
| 3.75 | 0.094 | 0.099 | 0.106 | 0.119 | 0.127 | 0.125 |
| 4.25 | 0.109 | 0.123 | 0.127 | 0.135 | 0.141 | 0.135 |
| 4.75 | 0.130 | 0.139 | 0.136 | 0.144 | 0.152 | 0.146 |
| 5.25 | 0.139 | 0.150 | 0.142 | 0.151 | 0.161 | 0.163 |
| 5.75 | 0.177 | 0.174 | 0.177 | 0.175 | 0.178 | 0.178 |
| 6.25 | 0.170 | 0.176 | 0.202 | 0.207 | 0.187 | 0.166 |
| 6.75 | 0.205 | 0.227 | 0.225 | 0.191 | 0.151 | 0.131 |
| 7.25 | 0.270 | 0.226 | 0.176 | 0.129 | 0.109 | 0.096 |
| 7.75 | 0.160 | 0.111 | 0.091 | 0.077 | 0.079 | 0.071 |
| 8.25 | 0.047 | 0.054 | 0.064 | 0.061 | 0.061 | 0.053 |
| 8.75 | 0.053 | 0.054 | 0.055 | 0.053 | 0.047 | 0.040 |
| 9.25 | 0.063 | 0.053 | 0.042 | 0.040 | 0.034 | 0.031 |
| 9.75 | 0.035 | 0.030 | 0.026 | 0.025 | 0.024 | 0.024 |
| 10.25 | 0.013 | 0.016 | 0.017 | 0.018 | 0.018 | 0.019 |
| 10.75 | 0.013 | 0.013 | 0.014 | 0.015 | 0.015 | 0.016 |
| 11.25 | 0.011 | 0.011 | 0.012 | 0.013 | 0.013 | 0.013 |
| 11.75 | 0.009 | 0.009 | 0.010 | 0.011 | 0.011 | 0.011 |
| 12.25 | 0.008 | 0.008 | 0.009 | 0.010 | 0.010 | 0.011 |
| 12.75 | 0.008 | 0.008 | 0.008 | 0.009 | 0.009 | 0.010 |
| 13.25 | 0.007 | 0.007 | 0.008 | 0.008 | 0.009 | 0.009 |
| 13.75 | 0.007 | 0.007 | 0.008 | 0.008 | 0.009 | 0.010 |
| 14.25 | 0.006 | 0.007 | 0.009 | 0.009 | 0.009 | 0.009 |
| 14.75 | 0.008 | 0.009 | 0.009 | 0.008 | 0.008 | 0.008 |
| 15.25 | 0.010 | 0.009 | 0.009 | 0.008 | 0.008 | 0.008 |
| 15.75 | 0.008 | 0.010 | 0.009 | 0.009 | 0.008 | 0.008 |
| 16.25 | 0.012 | 0.011 | 0.009 | 0.008 | 0.008 | 0.009 |
| 16.75 | 0.012 | 0.009 | 0.009 | 0.008 | 0.008 | 0.008 |
| 17.25 | 0.007 | 0.007 | 0.007 | 0.008 | 0.008 | 0.008 |
| 17.75 | 0.006 | 0.006 | 0.006 | 0.007 | 0.007 | 0.007 |
| 18.25 | 0.005 | 0.005 | 0.006 | 0.006 | 0.006 | 0.006 |
| 18.75 | 0.005 | 0.005 | 0.005 | 0.005 | 0.005 | 0.005 |
| 19.25 | 0.005 | 0.004 | 0.004 | 0.004 | 0.004 | 0.004 |
| 19.75 | 0.003 | 0.003 | 0.003 | 0.003 | 0.003 | 0.004 |
| 20.25 | 0.002 | 0.002 | 0.002 | 0.003 | 0.003 | 0.003 |
| 20.75 | 0.002 | 0.002 | 0.002 | 0.002 | 0.002 | 0.002 |
| 21.25 | 0.002 | 0.002 | 0.002 | 0.002 | 0.002 | 0.002 |
| 21.75 | 0.003 | 0.001 | 0.001 | 0.001 | 0.002 | 0.002 |
| 22.25 | 0.000 | 0.001 | 0.001 | 0.001 | 0.001 | 0.002 |
| 22.75 | 0.000 | 0.000 | 0.001 | 0.001 | 0.001 | 0.001 |
| 23.25 | 0.000 | 0.000 | 0.001 | 0.001 | 0.001 | 0.001 |
| 23.75 | 0.000 | 0.000 | 0.000 | 0.001 | 0.001 | 0.001 |
| 24.25 | 0.000 | 0.000 | 0.000 | 0.001 | 0.001 | 0.001 |
| 24.75 | 0.000 | 0.000 | 0.000 | 0.001 | 0.001 | 0.001 |
| 25.25 | 0.000 | 0.000 | 0.000 | 0.001 | 0.001 | 0.001 |
| 25.75 | 0.000 | 0.000 | 0.000 | 0.000 | 0.001 | 0.001 |
| 26.25 | 0.000 | 0.000 | 0.000 | 0.000 | 0.001 | 0.001 |

The spectrum of Ir in 1/THz, smoothed by a Gaussian of σ = 0.30 THz, up to 26.2 THz and without the empty rows:

| THz | Harmonic | 300 K | 650 K | 1000 K | 1375 K | 1725 K |
| --- | --- | --- | --- | --- | --- | --- |
| 0.25 | 0.007 | 0.000 | 0.000 | 0.001 | 0.002 | 0.003 |
| 0.75 | 0.003 | 0.002 | 0.005 | 0.016 | 0.014 | 0.021 |
| 1.25 | 0.021 | 0.018 | 0.025 | 0.044 | 0.039 | 0.052 |
| 1.75 | 0.047 | 0.049 | 0.057 | 0.064 | 0.065 | 0.083 |
| 2.25 | 0.073 | 0.093 | 0.090 | 0.096 | 0.099 | 0.117 |
| 2.75 | 0.102 | 0.117 | 0.122 | 0.129 | 0.133 | 0.154 |
| 3.25 | 0.133 | 0.143 | 0.160 | 0.165 | 0.178 | 0.195 |
| 3.75 | 0.200 | 0.196 | 0.199 | 0.192 | 0.207 | 0.218 |
| 4.25 | 0.204 | 0.207 | 0.217 | 0.208 | 0.228 | 0.219 |
| 4.75 | 0.202 | 0.212 | 0.224 | 0.214 | 0.225 | 0.200 |
| 5.25 | 0.205 | 0.222 | 0.203 | 0.201 | 0.187 | 0.163 |
| 5.75 | 0.198 | 0.177 | 0.158 | 0.152 | 0.140 | 0.124 |
| 6.25 | 0.126 | 0.116 | 0.111 | 0.109 | 0.098 | 0.082 |
| 6.75 | 0.088 | 0.083 | 0.075 | 0.068 | 0.056 | 0.051 |
| 7.25 | 0.064 | 0.056 | 0.045 | 0.038 | 0.034 | 0.033 |
| 7.75 | 0.033 | 0.026 | 0.023 | 0.024 | 0.024 | 0.025 |
| 8.25 | 0.011 | 0.014 | 0.017 | 0.020 | 0.021 | 0.022 |
| 8.75 | 0.012 | 0.014 | 0.016 | 0.019 | 0.020 | 0.021 |
| 9.25 | 0.016 | 0.015 | 0.017 | 0.020 | 0.019 | 0.020 |
| 9.75 | 0.014 | 0.014 | 0.017 | 0.019 | 0.019 | 0.019 |
| 10.25 | 0.013 | 0.015 | 0.016 | 0.017 | 0.018 | 0.017 |
| 10.75 | 0.017 | 0.017 | 0.016 | 0.016 | 0.016 | 0.015 |
| 11.25 | 0.016 | 0.016 | 0.015 | 0.015 | 0.013 | 0.013 |
| 11.75 | 0.017 | 0.015 | 0.013 | 0.012 | 0.012 | 0.011 |
| 12.25 | 0.013 | 0.011 | 0.010 | 0.010 | 0.011 | 0.011 |
| 12.75 | 0.008 | 0.009 | 0.010 | 0.010 | 0.011 | 0.012 |
| 13.25 | 0.009 | 0.010 | 0.011 | 0.011 | 0.012 | 0.011 |
| 13.75 | 0.013 | 0.012 | 0.013 | 0.012 | 0.012 | 0.010 |
| 14.25 | 0.012 | 0.013 | 0.014 | 0.013 | 0.011 | 0.010 |
| 14.75 | 0.015 | 0.015 | 0.015 | 0.012 | 0.010 | 0.009 |
| 15.25 | 0.017 | 0.014 | 0.012 | 0.011 | 0.009 | 0.008 |
| 15.75 | 0.011 | 0.011 | 0.010 | 0.009 | 0.008 | 0.007 |
| 16.25 | 0.010 | 0.010 | 0.009 | 0.007 | 0.007 | 0.006 |
| 16.75 | 0.011 | 0.009 | 0.009 | 0.006 | 0.006 | 0.005 |
| 17.25 | 0.009 | 0.008 | 0.008 | 0.006 | 0.006 | 0.005 |
| 17.75 | 0.007 | 0.007 | 0.006 | 0.006 | 0.005 | 0.004 |
| 18.25 | 0.007 | 0.007 | 0.006 | 0.005 | 0.004 | 0.004 |
| 18.75 | 0.007 | 0.006 | 0.004 | 0.003 | 0.003 | 0.003 |
| 19.25 | 0.005 | 0.003 | 0.002 | 0.003 | 0.003 | 0.003 |
| 19.75 | 0.002 | 0.002 | 0.003 | 0.002 | 0.002 | 0.002 |
| 20.25 | 0.002 | 0.003 | 0.002 | 0.002 | 0.002 | 0.002 |
| 20.75 | 0.003 | 0.002 | 0.002 | 0.002 | 0.002 | 0.001 |
| 21.25 | 0.002 | 0.002 | 0.002 | 0.002 | 0.001 | 0.001 |
| 21.75 | 0.002 | 0.002 | 0.002 | 0.001 | 0.001 | 0.001 |
| 22.25 | 0.002 | 0.003 | 0.002 | 0.001 | 0.001 | 0.001 |
| 22.75 | 0.003 | 0.001 | 0.001 | 0.001 | 0.001 | 0.001 |
| 23.25 | 0.000 | 0.000 | 0.000 | 0.001 | 0.001 | 0.001 |
| 23.75 | 0.000 | 0.000 | 0.000 | 0.000 | 0.001 | 0.001 |

The spectrum of Pb in 1/THz, smoothed by a Gaussian of σ = 0.30 THz, up to 26.2 THz and without the empty rows:

| THz | Harmonic | 300 K | 650 K | 1000 K | 1375 K | 1725 K |
| --- | --- | --- | --- | --- | --- | --- |
| 0.25 | 0.007 | 0.000 | 0.001 | 0.002 | 0.003 | 0.006 |
| 0.75 | 0.005 | 0.007 | 0.012 | 0.034 | 0.039 | 0.059 |
| 1.25 | 0.068 | 0.077 | 0.100 | 0.159 | 0.181 | 0.231 |
| 1.75 | 0.274 | 0.299 | 0.326 | 0.350 | 0.358 | 0.409 |
| 2.25 | 0.430 | 0.443 | 0.440 | 0.402 | 0.393 | 0.384 |
| 2.75 | 0.344 | 0.347 | 0.346 | 0.323 | 0.312 | 0.299 |
| 3.25 | 0.249 | 0.256 | 0.256 | 0.252 | 0.254 | 0.221 |
| 3.75 | 0.225 | 0.206 | 0.183 | 0.164 | 0.158 | 0.134 |
| 4.25 | 0.128 | 0.119 | 0.106 | 0.092 | 0.086 | 0.076 |
| 4.75 | 0.072 | 0.066 | 0.063 | 0.060 | 0.060 | 0.047 |
| 5.25 | 0.049 | 0.052 | 0.047 | 0.047 | 0.041 | 0.032 |
| 5.75 | 0.049 | 0.040 | 0.034 | 0.031 | 0.027 | 0.023 |
| 6.25 | 0.027 | 0.023 | 0.021 | 0.020 | 0.019 | 0.016 |
| 6.75 | 0.015 | 0.015 | 0.014 | 0.013 | 0.012 | 0.011 |
| 7.25 | 0.011 | 0.010 | 0.009 | 0.009 | 0.009 | 0.008 |
| 7.75 | 0.006 | 0.005 | 0.006 | 0.006 | 0.007 | 0.006 |
| 8.25 | 0.003 | 0.004 | 0.005 | 0.005 | 0.006 | 0.005 |
| 8.75 | 0.005 | 0.005 | 0.005 | 0.004 | 0.005 | 0.004 |
| 9.25 | 0.006 | 0.004 | 0.004 | 0.004 | 0.004 | 0.003 |
| 9.75 | 0.003 | 0.003 | 0.003 | 0.003 | 0.003 | 0.003 |
| 10.25 | 0.001 | 0.002 | 0.002 | 0.002 | 0.003 | 0.003 |
| 10.75 | 0.002 | 0.002 | 0.002 | 0.002 | 0.002 | 0.002 |
| 11.25 | 0.002 | 0.002 | 0.002 | 0.002 | 0.002 | 0.002 |
| 11.75 | 0.002 | 0.002 | 0.002 | 0.002 | 0.002 | 0.002 |
| 12.25 | 0.001 | 0.002 | 0.002 | 0.002 | 0.002 | 0.002 |
| 12.75 | 0.001 | 0.002 | 0.002 | 0.002 | 0.002 | 0.001 |
| 13.25 | 0.001 | 0.002 | 0.002 | 0.001 | 0.001 | 0.001 |
| 13.75 | 0.002 | 0.001 | 0.001 | 0.001 | 0.001 | 0.001 |
| 14.25 | 0.001 | 0.001 | 0.001 | 0.001 | 0.001 | 0.001 |
| 14.75 | 0.001 | 0.001 | 0.001 | 0.001 | 0.001 | 0.001 |
| 15.25 | 0.001 | 0.001 | 0.001 | 0.001 | 0.001 | 0.001 |
| 15.75 | 0.000 | 0.000 | 0.001 | 0.001 | 0.001 | 0.001 |
| 16.25 | 0.000 | 0.000 | 0.000 | 0.000 | 0.000 | 0.001 |

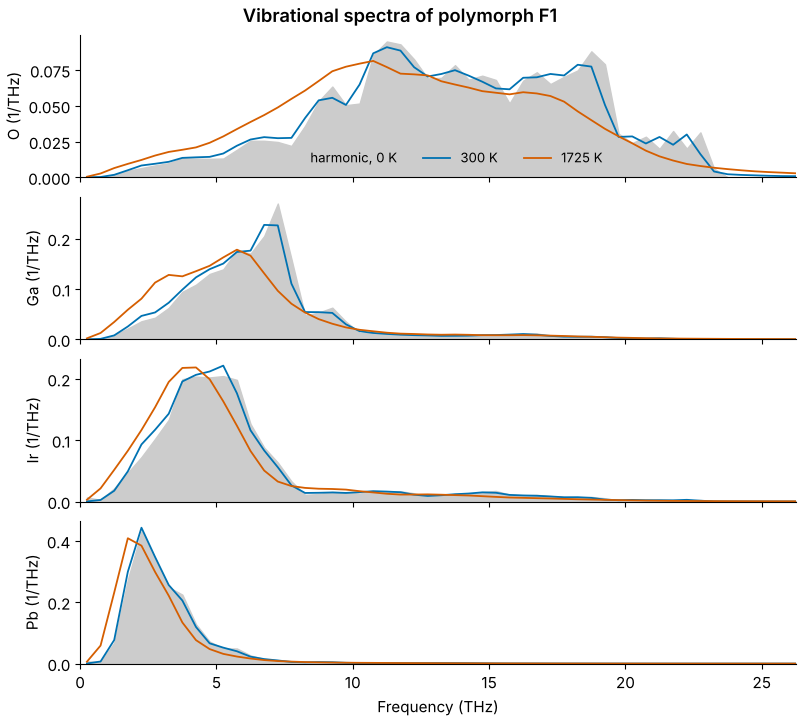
Each element's vibrational spectrum in polymorph F1, from its velocities at 300 and 1725 K, over the harmonic spectrum of the same box at 0 K (grey). Each curve has an area of 1.

Each element's mean frequency is the first moment of its spectrum before smoothing, from 0.2 THz to a quarter above the highest harmonic mode. Broad tails count in it, so it can rise while the peaks fall. The table has it in THz, with the error from the scatter between parts of the run, and its change from the harmonic one.

| Element | Harmonic | 300 K | 650 K | 1000 K | 1375 K | 1725 K |
| --- | --- | --- | --- | --- | --- | --- |
| O | 13.83 | 13.66 ± 0.06 (−1.3%) | 13.41 ± 0.04 (−3.0%) | 13.07 ± 0.01 (−5.5%) | 12.77 ± 0.03 (−7.7%) | 12.45 ± 0.02 (−10.0%) |
| Ga | 6.77 | 6.64 ± 0.02 (−1.9%) | 6.56 ± 0.03 (−3.2%) | 6.37 ± 0.03 (−5.9%) | 6.24 ± 0.06 (−7.9%) | 6.11 ± 0.02 (−9.7%) |
| Ir | 5.89 | 5.79 ± 0.03 (−1.7%) | 5.67 ± 0.07 (−3.7%) | 5.50 ± 0.05 (−6.7%) | 5.39 ± 0.01 (−8.5%) | 5.18 ± 0.02 (−12.1%) |
| Pb | 3.17 | 3.13 ± 0.01 (−1.3%) | 3.05 ± 0.01 (−3.7%) | 2.95 ± 0.03 (−6.9%) | 2.92 ± 0.03 (−8.0%) | 2.75 ± 0.01 (−13.1%) |

## Ion migration in Ga2Ir3Pb3O12, polymorph F1

Barriers to a vacancy's hops by the climbing-image nudged elastic band, in a learned interatomic potential that is given the cell's charge. It asks whether any ion moves easily enough to conduct. Only single vacancies are followed. Interstitials, the cost of making a vacancy, its trapping by dopants, grain boundaries and electronic conduction are left out, and the nuclei are classical. In the r²SCAN+rVV10 relaxation this structure had no gap, though another spin order or a hybrid functional may open one. In a true metal the charges are only nominal, and a real vacancy would be screened. No run with vacancies was made. No barrier was checked in DFT.

Polymorph F1 has several orderings. Only F1-1 was run, and it stands for orderings that have 100% of the weight at 300 K. No run is long enough for the orderings to come to equilibrium, so each keeps the one that it began with unless atoms are seen to move.

### The cell

The hops below are between the numbered atoms of the cell as the potential relaxed it.

Relaxed again in the learned potential, the cell has 20 atoms, with a = 5.584, b = 7.217 and c = 7.254 Å, α = 119.0°, β = 93.6° and γ = 105.0°. Its volume is 12.043 Å³ per atom, 1.3% less than in r²SCAN+rVV10. This is the smallest cell with its shortest edges, and all directions below refer to it.

(This table is printed above, under “Molecular dynamics of Ga2Ir3Pb3O12, polymorph F1”.)

### Hops of an O vacancy

Taking out one O ion leaves a cell of charge +2, by the nominal charges, and that was given to the potential. The box was 2×2×2 cells, with 160 sites and a width of 10.5 Å. All energies are differences at one charge. In P1 the cell's 12 O sites are of 12 kinds, with 344 distinct hops of up to 6.5 Å. The shortest, and any others needed to join the sites, were calculated, 36 in all. A longer hop, or a way through another element's sites, can be easier, so the barriers below are upper bounds in that respect.

For each hop both ends were relaxed, and a band of seven images between them was relaxed with its highest image climbing to the saddle, until no nudged force was over 0.03 eV/Å. Each band follows, with the moving ion's fractional coordinates. Energies are measured from the lowest point of all the bands, which is the vacancy's lowest form and can lie between two sites. A band can settle on a ridge or fail to converge, so those that failed, and those within 0.25 eV of the highest crossing, were tried twice more from other starts. The lowest is kept.

In hop 21 the ends merged: once they were relaxed, no atom differed by 0.5 Å between them. There is then no real hop, since the two sites share one split vacancy, and such a pair counts as joined.

Hop 1 takes the ion from the site of atom 7 in cell [0 0 0] to that of atom 6. At the highest image its neighbours are Ir at 1.85, Ga at 1.89, O at 2.48, O at 2.71, O at 2.73, Ga at 2.82 Å. The tries that converged had saddles at 2.065, 2.066 and 2.067 eV.

| Path (Å) | x | y | z | Energy (eV) |
| --- | --- | --- | --- | --- |
| 0.00 | 0.395 | 0.659 | 0.775 | 0.558 |
| 0.41 | 0.366 | 0.665 | 0.788 | 0.711 |
| 0.81 | 0.321 | 0.682 | 0.822 | 1.382 |
| 1.21 | 0.278 | 0.703 | 0.859 | 1.898 |
| 1.60 | 0.235 | 0.726 | 0.894 | 2.050 |
| 1.97 | 0.194 | 0.750 | 0.920 | 2.065 |
| 2.34 | 0.157 | 0.774 | 0.941 | 2.012 |
| 2.70 | 0.130 | 0.795 | 0.957 | 1.773 |
| 3.05 | 0.115 | 0.808 | 0.960 | 1.652 |

Hop 2 takes the ion from the site of atom 11 in cell [0 0 0] to that of atom 1. At the highest image its neighbours are Ga at 1.81, Ir at 1.84, O at 2.56, Pb at 2.69, O at 2.70, O at 2.73 Å. The tries that converged had saddles at 2.357, 2.357 and 2.357 eV.

| Path (Å) | x | y | z | Energy (eV) |
| --- | --- | --- | --- | --- |
| 0.00 | 0.653 | 0.333 | 0.616 | 1.064 |
| 0.28 | 0.663 | 0.343 | 0.616 | 1.111 |
| 0.56 | 0.688 | 0.368 | 0.616 | 1.378 |
| 0.87 | 0.717 | 0.403 | 0.615 | 1.799 |
| 1.19 | 0.744 | 0.440 | 0.611 | 2.102 |
| 1.52 | 0.771 | 0.475 | 0.599 | 2.279 |
| 1.86 | 0.798 | 0.509 | 0.583 | 2.357 |
| 2.39 | 0.829 | 0.569 | 0.582 | 1.918 |
| 2.91 | 0.851 | 0.612 | 0.580 | 1.590 |

Hop 3 takes the ion from the site of atom 7 in cell [0 0 0] to that of atom 3. At the highest image its neighbours are Ga at 1.85, Ir at 1.85, O at 2.53, O at 2.72, Pb at 2.78, O at 2.84 Å. The tries that converged had saddles at 2.814, 2.814 and 2.814 eV.

| Path (Å) | x | y | z | Energy (eV) |
| --- | --- | --- | --- | --- |
| 0.00 | 0.416 | 0.654 | 0.774 | 0.000 |
| 0.71 | 0.400 | 0.644 | 0.768 | 0.349 |
| 1.41 | 0.387 | 0.636 | 0.762 | 0.925 |
| 2.13 | 0.373 | 0.627 | 0.751 | 1.518 |
| 2.85 | 0.307 | 0.552 | 0.693 | 2.482 |
| 3.57 | 0.230 | 0.449 | 0.612 | 2.814 |
| 4.10 | 0.174 | 0.400 | 0.543 | 2.653 |
| 4.62 | 0.133 | 0.360 | 0.483 | 1.950 |
| 5.14 | 0.111 | 0.340 | 0.446 | 1.652 |

Hop 4 takes the ion from the site of atom 12 in cell [0 0 0] to that of atom 8. At the highest image its neighbours are Ir at 1.87, Pb at 2.32, Pb at 2.34, O at 2.61, O at 2.84, O at 2.93 Å.

| Path (Å) | x | y | z | Energy (eV) |
| --- | --- | --- | --- | --- |
| 0.00 | 0.509 | 0.293 | 0.195 | 1.219 |
| 0.44 | 0.472 | 0.305 | 0.187 | 1.420 |
| 0.86 | 0.436 | 0.346 | 0.191 | 2.379 |
| 1.27 | 0.413 | 0.397 | 0.208 | 2.946 |
| 1.67 | 0.406 | 0.455 | 0.235 | 3.096 |
| 2.04 | 0.406 | 0.511 | 0.266 | 2.946 |
| 2.40 | 0.408 | 0.563 | 0.297 | 2.317 |
| 2.75 | 0.410 | 0.610 | 0.329 | 1.637 |
| 3.09 | 0.405 | 0.636 | 0.349 | 1.468 |

Hop 5 takes the ion from the site of atom 9 in cell [0 1 0] to that of atom 4. At the highest image its neighbours are Ga at 1.82, Ir at 1.83, O at 2.57, O at 2.58, O at 2.61, Pb at 2.73 Å. The tries that converged had saddles at 2.888, 2.888 and 2.888 eV.

| Path (Å) | x | y | z | Energy (eV) |
| --- | --- | --- | --- | --- |
| 0.00 | 0.842 | 1.082 | 0.016 | 2.128 |
| 0.42 | 0.819 | 1.067 | 0.030 | 2.204 |
| 0.84 | 0.799 | 1.057 | 0.062 | 2.607 |
| 1.25 | 0.776 | 1.044 | 0.097 | 2.888 |
| 1.70 | 0.742 | 1.012 | 0.130 | 2.679 |
| 2.15 | 0.706 | 0.984 | 0.165 | 2.130 |
| 2.59 | 0.668 | 0.959 | 0.196 | 1.144 |
| 3.03 | 0.637 | 0.935 | 0.211 | 0.554 |
| 3.46 | 0.628 | 0.929 | 0.215 | 0.471 |

Hop 6 takes the ion from the site of atom 10 in cell [0 1 0] to that of atom 2. At the highest image its neighbours are Ir at 1.90, Pb at 2.12, Ga at 2.61, O at 2.72, Pb at 2.83, O at 2.84 Å. The tries that converged had saddles at 2.585, 2.585 and 2.585 eV.

| Path (Å) | x | y | z | Energy (eV) |
| --- | --- | --- | --- | --- |
| 0.00 | 0.362 | 1.046 | 0.756 | 0.000 |
| 0.42 | 0.333 | 1.031 | 0.725 | 0.249 |
| 0.84 | 0.294 | 1.020 | 0.675 | 1.159 |
| 1.25 | 0.255 | 1.006 | 0.620 | 2.043 |
| 1.68 | 0.215 | 0.986 | 0.561 | 2.444 |
| 2.10 | 0.175 | 0.966 | 0.502 | 2.585 |
| 2.53 | 0.147 | 0.954 | 0.450 | 2.354 |
| 2.97 | 0.129 | 0.937 | 0.416 | 2.060 |
| 3.43 | 0.119 | 0.908 | 0.379 | 2.000 |

Hop 7 takes the ion from the site of atom 9 in cell [−1 1 1] to that of atom 6. At the highest image its neighbours are Ga at 1.81, Pb at 2.22, Ir at 2.71, Ir at 2.72, O at 2.79, O at 2.81 Å. The tries that converged had saddles at 1.178, 1.178 and 1.178 eV.

| Path (Å) | x | y | z | Energy (eV) |
| --- | --- | --- | --- | --- |
| 0.00 | -0.129 | 1.067 | 1.005 | 0.558 |
| 0.36 | -0.114 | 1.048 | 0.999 | 0.623 |
| 0.73 | -0.074 | 1.023 | 0.990 | 0.932 |
| 1.11 | -0.016 | 1.009 | 0.988 | 1.178 |
| 1.36 | 0.020 | 1.000 | 0.987 | 1.056 |
| 1.61 | 0.053 | 0.987 | 0.987 | 0.789 |
| 1.86 | 0.073 | 0.966 | 0.983 | 0.584 |
| 2.10 | 0.081 | 0.944 | 0.979 | 0.490 |
| 2.32 | 0.084 | 0.924 | 0.976 | 0.471 |

Hop 8 takes the ion from the site of atom 12 in cell [0 0 1] to that of atom 10. At the highest image its neighbours are Ir at 1.85, Pb at 2.34, O at 2.70, O at 2.71, O at 2.80, Ir at 2.83 Å.

| Path (Å) | x | y | z | Energy (eV) |
| --- | --- | --- | --- | --- |
| 0.00 | 0.514 | 0.291 | 1.182 | 1.992 |
| 0.40 | 0.472 | 0.276 | 1.165 | 2.109 |
| 0.78 | 0.421 | 0.257 | 1.131 | 2.634 |
| 1.16 | 0.387 | 0.235 | 1.082 | 3.262 |
| 1.55 | 0.360 | 0.206 | 1.022 | 3.458 |
| 1.99 | 0.338 | 0.167 | 0.954 | 3.266 |
| 2.45 | 0.335 | 0.128 | 0.886 | 2.720 |
| 2.91 | 0.351 | 0.094 | 0.826 | 1.825 |
| 3.35 | 0.361 | 0.062 | 0.781 | 1.467 |

Hop 9 takes the ion from the site of atom 6 in cell [1 0 0] to that of atom 1. At the highest image its neighbours are Ga at 1.81, Pb at 2.27, O at 2.59, Ir at 2.65, O at 2.73, O at 2.74 Å. The tries that converged had saddles at 1.760, 1.760 and 1.760 eV.

| Path (Å) | x | y | z | Energy (eV) |
| --- | --- | --- | --- | --- |
| 0.00 | 1.080 | 0.811 | 0.928 | 1.064 |
| 0.34 | 1.070 | 0.807 | 0.903 | 1.129 |
| 0.69 | 1.057 | 0.794 | 0.863 | 1.319 |
| 1.04 | 1.029 | 0.773 | 0.817 | 1.583 |
| 1.38 | 0.985 | 0.747 | 0.776 | 1.760 |
| 1.74 | 0.938 | 0.717 | 0.732 | 1.507 |
| 2.09 | 0.900 | 0.688 | 0.685 | 0.996 |
| 2.44 | 0.883 | 0.663 | 0.636 | 0.660 |
| 2.81 | 0.875 | 0.645 | 0.598 | 0.558 |

Hop 10 takes the ion from the site of atom 12 in cell [0 0 0] to that of atom 9. At the highest image its neighbours are Ir at 1.81, Pb at 2.27, Ga at 2.32, O at 2.49, O at 2.65, O at 2.80 Å. The tries that converged had saddles at 2.109, 2.109 and 2.109 eV.

| Path (Å) | x | y | z | Energy (eV) |
| --- | --- | --- | --- | --- |
| 0.00 | 0.530 | 0.286 | 0.191 | 0.471 |
| 0.37 | 0.564 | 0.283 | 0.193 | 0.547 |
| 0.73 | 0.616 | 0.274 | 0.192 | 0.959 |
| 1.09 | 0.668 | 0.259 | 0.176 | 1.648 |
| 1.45 | 0.712 | 0.234 | 0.151 | 2.009 |
| 1.81 | 0.749 | 0.205 | 0.120 | 2.109 |
| 2.36 | 0.790 | 0.162 | 0.067 | 1.973 |
| 2.91 | 0.817 | 0.136 | 0.040 | 1.601 |
| 3.47 | 0.840 | 0.108 | 0.020 | 1.466 |

Hop 11 takes the ion from the site of atom 6 in cell [0 0 −1] to that of atom 2. At the highest image its neighbours are Ga at 1.80, Ir at 2.12, Pb at 2.59, O at 2.68, O at 2.82, Pb at 2.94 Å. The tries that converged had saddles at 0.557, 0.558 and 0.558 eV.

| Path (Å) | x | y | z | Energy (eV) |
| --- | --- | --- | --- | --- |
| 0.00 | 0.123 | 0.829 | 0.028 | 0.000 |
| 0.29 | 0.136 | 0.838 | 0.057 | 0.055 |
| 0.58 | 0.155 | 0.854 | 0.093 | 0.163 |
| 0.86 | 0.173 | 0.870 | 0.131 | 0.267 |
| 1.13 | 0.187 | 0.884 | 0.169 | 0.352 |
| 1.40 | 0.186 | 0.887 | 0.203 | 0.452 |
| 1.66 | 0.173 | 0.884 | 0.232 | 0.535 |
| 1.92 | 0.157 | 0.882 | 0.261 | 0.557 |
| 2.18 | 0.142 | 0.886 | 0.293 | 0.557 |

Hop 12 takes the ion from the site of atom 7 in cell [0 0 0] to that of atom 5. At the highest image its neighbours are Ga at 1.81, Pb at 2.10, O at 2.47, Ir at 2.61, O at 2.69, O at 2.77 Å. The tries that converged had saddles at 2.776, 2.776 and 2.776 eV.

| Path (Å) | x | y | z | Energy (eV) |
| --- | --- | --- | --- | --- |
| 0.00 | 0.399 | 0.645 | 0.773 | 0.456 |
| 0.38 | 0.384 | 0.630 | 0.777 | 0.539 |
| 0.76 | 0.356 | 0.595 | 0.781 | 0.953 |
| 1.15 | 0.320 | 0.544 | 0.779 | 1.800 |
| 1.55 | 0.280 | 0.491 | 0.776 | 2.513 |
| 1.95 | 0.236 | 0.445 | 0.784 | 2.776 |
| 2.43 | 0.183 | 0.408 | 0.807 | 2.381 |
| 2.91 | 0.136 | 0.392 | 0.839 | 1.840 |
| 3.40 | 0.100 | 0.390 | 0.867 | 1.652 |

Hop 13 takes the ion from the site of atom 8 in cell [0 0 0] to that of atom 2. At the highest image its neighbours are Ir at 1.85, Pb at 2.16, O at 2.62, O at 2.79, O at 2.81, O at 2.84 Å. The tries that converged had saddles at 2.540, 2.540 and 2.540 eV.

| Path (Å) | x | y | z | Energy (eV) |
| --- | --- | --- | --- | --- |
| 0.00 | 0.405 | 0.658 | 0.367 | 0.000 |
| 0.48 | 0.365 | 0.674 | 0.365 | 0.312 |
| 0.96 | 0.313 | 0.704 | 0.350 | 1.491 |
| 1.45 | 0.260 | 0.741 | 0.341 | 2.374 |
| 1.93 | 0.206 | 0.784 | 0.355 | 2.540 |
| 2.39 | 0.165 | 0.827 | 0.362 | 2.394 |
| 2.84 | 0.137 | 0.870 | 0.366 | 1.932 |
| 3.29 | 0.119 | 0.905 | 0.377 | 1.371 |
| 3.74 | 0.114 | 0.926 | 0.387 | 1.218 |

Hop 14 takes the ion from the site of atom 8 in cell [0 0 0] to that of atom 3. At the highest image its neighbours are Ir at 1.94, Ga at 2.10, Pb at 2.13, O at 2.43, O at 2.48, O at 2.60 Å.

| Path (Å) | x | y | z | Energy (eV) |
| --- | --- | --- | --- | --- |
| 0.00 | 0.398 | 0.647 | 0.370 | 0.000 |
| 0.92 | 0.359 | 0.632 | 0.394 | 0.634 |
| 1.83 | 0.283 | 0.577 | 0.424 | 2.445 |
| 2.75 | 0.183 | 0.478 | 0.435 | 3.384 |
| 3.26 | 0.139 | 0.417 | 0.426 | 3.288 |
| 3.76 | 0.127 | 0.386 | 0.428 | 2.757 |
| 4.24 | 0.115 | 0.355 | 0.430 | 1.875 |
| 4.73 | 0.112 | 0.335 | 0.435 | 1.369 |
| 5.20 | 0.110 | 0.315 | 0.441 | 1.218 |

Hop 15 takes the ion from the site of atom 8 in cell [0 0 0] to that of atom 4. At the highest image its neighbours are Ir at 1.85, Pb at 2.31, Pb at 2.74, O at 2.74, O at 3.02, O at 3.08 Å.

| Path (Å) | x | y | z | Energy (eV) |
| --- | --- | --- | --- | --- |
| 0.00 | 0.398 | 0.651 | 0.358 | 2.129 |
| 0.41 | 0.417 | 0.659 | 0.346 | 2.272 |
| 0.82 | 0.441 | 0.680 | 0.317 | 3.015 |
| 1.23 | 0.464 | 0.709 | 0.287 | 3.700 |
| 1.63 | 0.489 | 0.744 | 0.261 | 3.914 |
| 2.12 | 0.517 | 0.792 | 0.235 | 3.523 |
| 2.60 | 0.550 | 0.842 | 0.216 | 2.286 |
| 3.07 | 0.598 | 0.889 | 0.212 | 1.397 |
| 3.54 | 0.619 | 0.915 | 0.213 | 1.218 |

Hop 16 takes the ion from the site of atom 9 in cell [−1 0 0] to that of atom 3. At the highest image its neighbours are Ga at 1.79, Pb at 2.15, O at 2.74, Ir at 2.75, O at 2.79, O at 2.86 Å. The tries that converged had saddles at 2.538, 2.539 and 2.538 eV.

| Path (Å) | x | y | z | Energy (eV) |
| --- | --- | --- | --- | --- |
| 0.00 | -0.153 | 0.095 | -0.005 | 0.000 |
| 0.68 | -0.140 | 0.104 | 0.009 | 0.324 |
| 1.36 | -0.131 | 0.110 | 0.022 | 0.882 |
| 2.05 | -0.118 | 0.121 | 0.041 | 1.434 |
| 2.73 | -0.084 | 0.157 | 0.086 | 1.907 |
| 3.42 | 0.004 | 0.220 | 0.170 | 2.538 |
| 4.16 | 0.084 | 0.277 | 0.271 | 1.558 |
| 4.91 | 0.104 | 0.311 | 0.369 | 0.716 |
| 5.67 | 0.113 | 0.331 | 0.426 | 0.471 |

Hop 17 takes the ion from the site of atom 3 in cell [1 0 0] to that of atom 1. At the highest image its neighbours are Ga at 1.78, Pb at 2.20, O at 2.58, Ir at 2.71, Ga at 2.78, O at 2.83 Å. The tries that converged had saddles at 2.841, 2.841 and 2.840 eV.

| Path (Å) | x | y | z | Energy (eV) |
| --- | --- | --- | --- | --- |
| 0.00 | 1.107 | 0.334 | 0.440 | 1.063 |
| 0.46 | 1.097 | 0.352 | 0.440 | 1.147 |
| 0.92 | 1.077 | 0.377 | 0.447 | 1.533 |
| 1.40 | 1.031 | 0.407 | 0.459 | 2.332 |
| 1.89 | 0.969 | 0.434 | 0.471 | 2.840 |
| 2.59 | 0.910 | 0.497 | 0.500 | 2.102 |
| 3.30 | 0.891 | 0.568 | 0.534 | 1.103 |
| 4.01 | 0.882 | 0.606 | 0.550 | 0.355 |
| 4.72 | 0.872 | 0.630 | 0.562 | 0.000 |

Hop 18 takes the ion from the site of atom 11 in cell [0 0 0] to that of atom 7. At the highest image its neighbours are Ir at 1.84, Pb at 2.18, O at 2.43, Ga at 2.52, Ir at 2.87, O at 2.92 Å.

| Path (Å) | x | y | z | Energy (eV) |
| --- | --- | --- | --- | --- |
| 0.00 | 0.637 | 0.322 | 0.623 | 1.652 |
| 0.50 | 0.629 | 0.353 | 0.652 | 1.879 |
| 1.01 | 0.635 | 0.420 | 0.700 | 2.812 |
| 1.53 | 0.633 | 0.496 | 0.746 | 3.466 |
| 2.07 | 0.605 | 0.565 | 0.779 | 3.743 |
| 2.55 | 0.567 | 0.620 | 0.796 | 3.330 |
| 3.05 | 0.518 | 0.655 | 0.799 | 2.305 |
| 3.54 | 0.452 | 0.653 | 0.785 | 1.794 |
| 4.04 | 0.407 | 0.651 | 0.771 | 1.590 |

Hop 19 takes the ion from the site of atom 12 in cell [0 0 0] to that of atom 1. At the highest image its neighbours are Ir at 1.79, Pb at 2.18, O at 2.48, O at 2.55, Ga at 2.65, O at 2.68 Å. The tries that converged had saddles at 3.051, 3.051 and 3.051 eV.

| Path (Å) | x | y | z | Energy (eV) |
| --- | --- | --- | --- | --- |
| 0.00 | 0.469 | 0.273 | 0.178 | 1.063 |
| 0.56 | 0.534 | 0.295 | 0.202 | 1.120 |
| 1.11 | 0.601 | 0.316 | 0.242 | 1.538 |
| 1.65 | 0.682 | 0.369 | 0.299 | 2.685 |
| 2.18 | 0.749 | 0.435 | 0.363 | 3.051 |
| 2.69 | 0.801 | 0.500 | 0.431 | 2.796 |
| 3.20 | 0.841 | 0.565 | 0.492 | 2.059 |
| 3.70 | 0.862 | 0.609 | 0.536 | 1.573 |
| 4.18 | 0.872 | 0.634 | 0.571 | 1.466 |

Hop 20 takes the ion from the site of atom 7 in cell [0 0 −1] to that of atom 4. At the highest image its neighbours are Ir at 1.86, Pb at 2.21, Ga at 2.41, O at 2.46, Ir at 2.74, O at 2.82 Å.

| Path (Å) | x | y | z | Energy (eV) |
| --- | --- | --- | --- | --- |
| 0.00 | 0.417 | 0.656 | -0.223 | 2.129 |
| 0.61 | 0.487 | 0.673 | -0.189 | 2.413 |
| 1.21 | 0.564 | 0.703 | -0.131 | 3.298 |
| 1.81 | 0.606 | 0.744 | -0.050 | 4.107 |
| 2.22 | 0.628 | 0.780 | 0.014 | 3.867 |
| 2.64 | 0.633 | 0.817 | 0.078 | 3.379 |
| 3.07 | 0.628 | 0.854 | 0.138 | 2.549 |
| 3.50 | 0.626 | 0.893 | 0.190 | 1.798 |
| 3.94 | 0.633 | 0.920 | 0.218 | 1.652 |

Hop 22 takes the ion from the site of atom 11 in cell [0 0 0] to that of atom 10. At the highest image its neighbours are Ir at 1.85, Pb at 2.27, O at 2.53, Pb at 2.68, O at 2.72, Ir at 2.73 Å.

| Path (Å) | x | y | z | Energy (eV) |
| --- | --- | --- | --- | --- |
| 0.00 | 0.626 | 0.318 | 0.624 | 1.992 |
| 0.49 | 0.580 | 0.301 | 0.623 | 2.077 |
| 0.99 | 0.513 | 0.281 | 0.633 | 2.449 |
| 1.49 | 0.458 | 0.253 | 0.659 | 3.469 |
| 1.98 | 0.423 | 0.212 | 0.690 | 3.925 |
| 2.46 | 0.393 | 0.167 | 0.718 | 3.557 |
| 2.94 | 0.375 | 0.122 | 0.744 | 2.709 |
| 3.41 | 0.362 | 0.077 | 0.763 | 1.763 |
| 3.90 | 0.345 | 0.049 | 0.765 | 1.589 |

Hop 23 takes the ion from the site of atom 9 in cell [−1 0 1] to that of atom 5. At the highest image its neighbours are Pb at 2.13, Pb at 2.16, Pb at 2.56, O at 2.87, Ga at 2.88, O at 2.90 Å. The tries that converged had saddles at 2.149, 2.149 and 2.149 eV.

| Path (Å) | x | y | z | Energy (eV) |
| --- | --- | --- | --- | --- |
| 0.00 | -0.148 | 0.089 | 1.006 | 0.456 |
| 0.43 | -0.125 | 0.119 | 1.008 | 0.583 |
| 0.84 | -0.092 | 0.160 | 1.002 | 1.119 |
| 1.24 | -0.042 | 0.202 | 0.995 | 1.853 |
| 1.65 | 0.014 | 0.242 | 0.989 | 2.149 |
| 2.23 | 0.064 | 0.298 | 0.965 | 1.848 |
| 2.82 | 0.083 | 0.344 | 0.927 | 1.332 |
| 3.40 | 0.095 | 0.373 | 0.883 | 0.633 |
| 3.96 | 0.109 | 0.382 | 0.867 | 0.471 |

Hop 24 takes the ion from the site of atom 6 in cell [0 0 0] to that of atom 5. At the highest image its neighbours are Ga at 1.80, Pb at 2.36, O at 2.58, Pb at 2.67, Ir at 2.71, O at 2.74 Å. The tries that converged had saddles at 1.442, 1.442 and 1.443 eV.

| Path (Å) | x | y | z | Energy (eV) |
| --- | --- | --- | --- | --- |
| 0.00 | 0.097 | 0.799 | 0.975 | 0.456 |
| 0.49 | 0.104 | 0.771 | 0.972 | 0.633 |
| 0.99 | 0.118 | 0.732 | 0.962 | 0.922 |
| 1.49 | 0.130 | 0.675 | 0.953 | 1.244 |
| 1.97 | 0.114 | 0.613 | 0.948 | 1.442 |
| 2.43 | 0.100 | 0.551 | 0.938 | 1.264 |
| 2.88 | 0.091 | 0.489 | 0.919 | 0.953 |
| 3.33 | 0.085 | 0.433 | 0.895 | 0.670 |
| 3.78 | 0.087 | 0.394 | 0.875 | 0.558 |

Hop 25 takes the ion from the site of atom 10 in cell [0 1 0] to that of atom 6. At the highest image its neighbours are Ir at 1.85, Pb at 2.21, O at 2.39, Ga at 2.47, O at 2.52, O at 2.62 Å.

| Path (Å) | x | y | z | Energy (eV) |
| --- | --- | --- | --- | --- |
| 0.00 | 0.362 | 1.050 | 0.768 | 0.557 |
| 0.44 | 0.335 | 1.034 | 0.774 | 0.760 |
| 0.87 | 0.284 | 1.015 | 0.800 | 1.793 |
| 1.31 | 0.238 | 1.000 | 0.836 | 2.493 |
| 1.75 | 0.199 | 0.980 | 0.872 | 2.823 |
| 2.17 | 0.167 | 0.955 | 0.905 | 3.066 |
| 2.74 | 0.135 | 0.924 | 0.938 | 2.532 |
| 3.29 | 0.120 | 0.870 | 0.948 | 2.151 |
| 3.86 | 0.115 | 0.834 | 0.970 | 1.991 |

Hop 26 takes the ion from the site of atom 11 in cell [−1 0 0] to that of atom 5. At the highest image its neighbours are Ga at 1.81, Pb at 2.44, Pb at 2.75, Ir at 2.76, Pb at 2.80, O at 2.94 Å. The tries that converged had saddles at 2.615, 2.615 and 2.615 eV.

| Path (Å) | x | y | z | Energy (eV) |
| --- | --- | --- | --- | --- |
| 0.00 | -0.352 | 0.332 | 0.623 | 0.456 |
| 0.39 | -0.323 | 0.338 | 0.651 | 0.634 |
| 0.79 | -0.276 | 0.338 | 0.691 | 1.340 |
| 1.19 | -0.225 | 0.338 | 0.729 | 1.969 |
| 1.58 | -0.168 | 0.345 | 0.763 | 2.414 |
| 1.97 | -0.109 | 0.359 | 0.798 | 2.615 |
| 2.46 | -0.029 | 0.377 | 0.834 | 2.321 |
| 2.94 | 0.048 | 0.392 | 0.860 | 1.768 |
| 3.40 | 0.096 | 0.399 | 0.873 | 1.590 |

Hop 27 takes the ion from the site of atom 12 in cell [0 0 0] to that of atom 3. At the highest image its neighbours are Ga at 1.87, Ir at 1.92, Pb at 2.34, O at 2.48, O at 2.50, O at 2.85 Å. The tries that converged had saddles at 2.433, 2.433 and 2.433 eV.

| Path (Å) | x | y | z | Energy (eV) |
| --- | --- | --- | --- | --- |
| 0.00 | 0.525 | 0.291 | 0.197 | 0.000 |
| 0.74 | 0.516 | 0.283 | 0.197 | 0.392 |
| 1.49 | 0.504 | 0.278 | 0.193 | 1.018 |
| 2.22 | 0.464 | 0.267 | 0.188 | 1.610 |
| 2.94 | 0.386 | 0.240 | 0.184 | 1.758 |
| 3.67 | 0.285 | 0.224 | 0.212 | 2.127 |
| 4.41 | 0.212 | 0.266 | 0.280 | 2.433 |
| 5.17 | 0.151 | 0.301 | 0.365 | 1.882 |
| 5.92 | 0.112 | 0.319 | 0.420 | 1.467 |

Hop 28 takes the ion from the site of atom 11 in cell [0 1 0] to that of atom 4. At the highest image its neighbours are Ir at 1.92, Ir at 2.23, O at 2.43, Ir at 2.47, O at 2.80, O at 2.86 Å.

| Path (Å) | x | y | z | Energy (eV) |
| --- | --- | --- | --- | --- |
| 0.00 | 0.623 | 1.318 | 0.613 | 2.129 |
| 0.48 | 0.615 | 1.294 | 0.581 | 2.282 |
| 0.95 | 0.618 | 1.260 | 0.529 | 2.818 |
| 1.42 | 0.615 | 1.214 | 0.464 | 3.427 |
| 1.90 | 0.604 | 1.158 | 0.393 | 3.744 |
| 2.39 | 0.611 | 1.094 | 0.335 | 3.416 |
| 2.89 | 0.623 | 1.030 | 0.287 | 2.560 |
| 3.39 | 0.624 | 0.967 | 0.243 | 1.798 |
| 3.88 | 0.620 | 0.924 | 0.214 | 1.590 |

Hop 29 takes the ion from the site of atom 8 in cell [0 0 0] to that of atom 7. At the highest image its neighbours are Ir at 1.92, Ir at 2.27, Ir at 2.27, O at 2.35, O at 2.56, Ga at 2.69 Å. The tries that converged had saddles at 3.045, 3.045 and 3.045 eV.

| Path (Å) | x | y | z | Energy (eV) |
| --- | --- | --- | --- | --- |
| 0.00 | 0.404 | 0.661 | 0.382 | 1.652 |
| 0.62 | 0.387 | 0.684 | 0.449 | 1.962 |
| 1.22 | 0.379 | 0.709 | 0.529 | 2.657 |
| 1.83 | 0.391 | 0.731 | 0.616 | 3.045 |
| 2.19 | 0.388 | 0.721 | 0.657 | 2.837 |
| 2.56 | 0.384 | 0.703 | 0.693 | 2.253 |
| 2.93 | 0.390 | 0.686 | 0.727 | 1.713 |
| 3.30 | 0.403 | 0.670 | 0.756 | 1.349 |
| 3.67 | 0.416 | 0.659 | 0.776 | 1.218 |

Hop 30 takes the ion from the site of atom 10 in cell [0 1 0] to that of atom 7. At the highest image its neighbours are Ir at 1.90, Ir at 2.21, O at 2.37, Ir at 2.38, Ga at 2.56, O at 2.59 Å.

| Path (Å) | x | y | z | Energy (eV) |
| --- | --- | --- | --- | --- |
| 0.00 | 0.362 | 1.037 | 0.760 | 1.652 |
| 0.51 | 0.354 | 0.981 | 0.738 | 1.876 |
| 1.01 | 0.359 | 0.917 | 0.714 | 2.580 |
| 1.50 | 0.374 | 0.854 | 0.697 | 3.261 |
| 1.97 | 0.385 | 0.791 | 0.691 | 3.538 |
| 2.48 | 0.380 | 0.735 | 0.708 | 3.073 |
| 2.98 | 0.389 | 0.691 | 0.733 | 2.500 |
| 3.47 | 0.409 | 0.666 | 0.759 | 2.118 |
| 3.94 | 0.419 | 0.657 | 0.771 | 1.999 |

Hop 31 takes the ion from the site of atom 8 in cell [0 0 0] to that of atom 1. At the highest image its neighbours are Ir at 1.89, Pb at 2.30, Ir at 2.39, Pb at 2.52, O at 2.59, O at 2.86 Å.

| Path (Å) | x | y | z | Energy (eV) |
| --- | --- | --- | --- | --- |
| 0.00 | 0.395 | 0.649 | 0.360 | 1.063 |
| 0.57 | 0.438 | 0.660 | 0.368 | 1.400 |
| 1.12 | 0.519 | 0.681 | 0.388 | 2.112 |
| 1.66 | 0.607 | 0.693 | 0.417 | 2.782 |
| 2.19 | 0.686 | 0.693 | 0.450 | 3.100 |
| 2.72 | 0.747 | 0.668 | 0.476 | 2.841 |
| 3.24 | 0.799 | 0.649 | 0.514 | 2.126 |
| 3.76 | 0.839 | 0.636 | 0.549 | 1.397 |
| 4.26 | 0.864 | 0.633 | 0.566 | 1.218 |

Hop 32 takes the ion from the site of atom 12 in cell [0 1 0] to that of atom 4. At the highest image its neighbours are Ir at 1.89, Ir at 2.15, O at 2.35, Ir at 2.37, O at 2.58, O at 2.89 Å.

| Path (Å) | x | y | z | Energy (eV) |
| --- | --- | --- | --- | --- |
| 0.00 | 0.506 | 1.279 | 0.202 | 2.129 |
| 0.46 | 0.524 | 1.260 | 0.225 | 2.275 |
| 0.90 | 0.537 | 1.234 | 0.252 | 2.712 |
| 1.35 | 0.544 | 1.197 | 0.272 | 3.226 |
| 1.80 | 0.558 | 1.151 | 0.289 | 3.561 |
| 2.32 | 0.586 | 1.089 | 0.285 | 3.244 |
| 2.85 | 0.613 | 1.026 | 0.266 | 2.395 |
| 3.36 | 0.622 | 0.964 | 0.240 | 1.688 |
| 3.86 | 0.620 | 0.926 | 0.222 | 1.467 |

Hop 33 takes the ion from the site of atom 4 in cell [−1 0 0] to that of atom 2. At the highest image its neighbours are Ga at 1.81, Pb at 2.33, Pb at 2.49, O at 2.78, O at 2.89, Pb at 2.92 Å. The tries that converged had saddles at 2.954, 2.954 and 2.954 eV.

| Path (Å) | x | y | z | Energy (eV) |
| --- | --- | --- | --- | --- |
| 0.00 | -0.374 | 0.920 | 0.212 | 0.000 |
| 0.50 | -0.344 | 0.901 | 0.225 | 0.312 |
| 0.99 | -0.290 | 0.879 | 0.255 | 1.323 |
| 1.48 | -0.227 | 0.864 | 0.283 | 2.130 |
| 1.96 | -0.157 | 0.853 | 0.302 | 2.746 |
| 2.43 | -0.082 | 0.848 | 0.315 | 2.954 |
| 2.89 | -0.005 | 0.862 | 0.334 | 2.783 |
| 3.34 | 0.070 | 0.887 | 0.357 | 2.318 |
| 3.77 | 0.117 | 0.914 | 0.376 | 2.129 |

Hop 34 takes the ion from the site of atom 9 in cell [0 1 1] to that of atom 7. At the highest image its neighbours are Ir at 1.84, Ga at 2.29, O at 2.42, O at 2.44, Pb at 2.46, O at 2.63 Å. The tries that converged had saddles at 2.753, 2.753 and 2.753 eV.

| Path (Å) | x | y | z | Energy (eV) |
| --- | --- | --- | --- | --- |
| 0.00 | 0.851 | 1.086 | 1.000 | 1.652 |
| 0.52 | 0.817 | 1.039 | 0.976 | 1.914 |
| 1.05 | 0.776 | 0.965 | 0.935 | 2.453 |
| 1.57 | 0.719 | 0.888 | 0.889 | 2.753 |
| 2.08 | 0.659 | 0.814 | 0.843 | 2.297 |
| 2.58 | 0.590 | 0.748 | 0.813 | 1.337 |
| 3.09 | 0.522 | 0.700 | 0.797 | 0.850 |
| 3.60 | 0.449 | 0.670 | 0.780 | 0.599 |
| 4.11 | 0.413 | 0.656 | 0.770 | 0.471 |

Hop 35 takes the ion from the site of atom 10 in cell [0 0 0] to that of atom 5. At the highest image its neighbours are Pb at 2.04, Pb at 2.09, O at 2.66, O at 2.66, Pb at 2.77, Ir at 3.08 Å.

| Path (Å) | x | y | z | Energy (eV) |
| --- | --- | --- | --- | --- |
| 0.00 | 0.363 | 0.043 | 0.766 | 0.456 |
| 0.54 | 0.353 | 0.076 | 0.783 | 0.664 |
| 1.08 | 0.315 | 0.134 | 0.823 | 1.743 |
| 1.63 | 0.272 | 0.193 | 0.863 | 2.865 |
| 2.17 | 0.229 | 0.255 | 0.891 | 3.277 |
| 2.62 | 0.192 | 0.301 | 0.895 | 3.082 |
| 3.05 | 0.159 | 0.337 | 0.882 | 2.646 |
| 3.48 | 0.128 | 0.365 | 0.868 | 2.126 |
| 3.92 | 0.106 | 0.387 | 0.874 | 1.992 |

Hop 36 takes the ion from the site of atom 7 in cell [0 0 0] to that of atom 1. At the highest image its neighbours are Ir at 1.85, Ga at 2.39, Pb at 2.43, O at 2.44, O at 2.46, O at 2.53 Å. The tries that converged had saddles at 2.818, 2.818 and 2.818 eV.

| Path (Å) | x | y | z | Energy (eV) |
| --- | --- | --- | --- | --- |
| 0.00 | 0.429 | 0.664 | 0.775 | 1.063 |
| 0.52 | 0.464 | 0.673 | 0.780 | 1.134 |
| 1.04 | 0.519 | 0.691 | 0.789 | 1.187 |
| 1.55 | 0.582 | 0.711 | 0.785 | 1.408 |
| 2.07 | 0.652 | 0.725 | 0.762 | 2.146 |
| 2.59 | 0.724 | 0.714 | 0.731 | 2.818 |
| 3.56 | 0.826 | 0.667 | 0.639 | 1.892 |
| 4.53 | 0.869 | 0.634 | 0.559 | 1.904 |
| 5.50 | 0.867 | 0.646 | 0.577 | 1.653 |

A hop's forward barrier is its saddle less its start, and its backward one the saddle less its end. The last column is the furthest that any other atom ends from where it began, which is large when the hop rearranges its surroundings.

| Hop | Length (Å) | Start (eV) | Saddle (eV) | End (eV) | Forward (eV) | Back (eV) | Steps | Others move (Å) |
| --- | --- | --- | --- | --- | --- | --- | --- | --- |
| 1 | 2.51 | 0.558 | 2.065 | 1.652 | 1.508 | 0.413 | 63 | 0.52 |
| 2 | 2.54 | 1.064 | 2.357 | 1.590 | 1.293 | 0.767 | 75 | 0.38 |
| 3 | 2.55 | 0.000 | 2.814 | 1.652 | 2.814 | 1.162 | 99 | 2.53 |
| 4 | 2.56 | 1.219 | 3.096 | 1.468 | 1.877 | 1.628 | 63 | 0.33 |
| 5 | 2.58 | 2.128 | 2.888 | 0.471 | 0.759 | 2.416 | 84 | 0.74 |
| 6 | 2.60 | 0.000 | 2.585 | 2.000 | 2.585 | 0.585 | 64 | 0.38 |
| 7 | 2.62 | 0.558 | 1.178 | 0.471 | 0.620 | 0.706 | 54 | 0.52 |
| 8 | 2.65 | 1.992 | 3.458 | 1.467 | 1.465 | 1.991 | 64 | 0.27 |
| 9 | 2.67 | 1.064 | 1.760 | 0.558 | 0.697 | 1.203 | 64 | 0.44 |
| 10 | 2.67 | 0.471 | 2.109 | 1.466 | 1.637 | 0.642 | 84 | 0.66 |
| 11 | 2.68 | 0.000 | 0.557 | 0.557 | 0.557 | 0.000 | 56 | 0.36 |
| 12 | 2.69 | 0.456 | 2.776 | 1.652 | 2.320 | 1.124 | 62 | 0.29 |
| 13 | 2.73 | 0.000 | 2.540 | 1.218 | 2.540 | 1.322 | 66 | 0.37 |
| 14 | 2.73 | 0.000 | 3.384 | 1.218 | 3.384 | 2.166 | 104 | 2.62 |
| 15 | 2.74 | 2.129 | 3.914 | 1.218 | 1.785 | 2.695 | 68 | 0.35 |
| 16 | 2.74 | 0.000 | 2.538 | 0.471 | 2.538 | 2.067 | 67 | 2.64 |
| 17 | 2.75 | 1.063 | 2.840 | 0.000 | 1.777 | 2.840 | 75 | 2.53 |
| 18 | 2.76 | 1.652 | 3.743 | 1.590 | 2.090 | 2.153 | 65 | 0.32 |
| 19 | 2.77 | 1.063 | 3.051 | 1.466 | 1.988 | 1.584 | 70 | 0.37 |
| 20 | 2.78 | 2.129 | 4.107 | 1.652 | 1.978 | 2.455 | 62 | 0.30 |
| 21 | 2.81 | 0.000 | ends merged | 0.000 |  |  |  | 0.02 |
| 22 | 2.83 | 1.992 | 3.925 | 1.589 | 1.934 | 2.336 | 61 | 0.29 |
| 23 | 2.84 | 0.456 | 2.149 | 0.471 | 1.693 | 1.678 | 63 | 0.75 |
| 24 | 2.86 | 0.456 | 1.442 | 0.558 | 0.986 | 0.885 | 84 | 0.59 |
| 25 | 2.87 | 0.557 | 3.066 | 1.991 | 2.508 | 1.075 | 65 | 0.57 |
| 26 | 2.89 | 0.456 | 2.615 | 1.590 | 2.159 | 1.025 | 76 | 0.40 |
| 27 | 2.90 | 0.000 | 2.433 | 1.467 | 2.433 | 0.966 | 65 | 2.61 |
| 28 | 2.93 | 2.129 | 3.744 | 1.590 | 1.615 | 2.154 | 60 | 0.24 |
| 29 | 2.93 | 1.652 | 3.045 | 1.218 | 1.393 | 1.827 | 70 | 0.32 |
| 30 | 2.94 | 1.652 | 3.538 | 1.999 | 1.886 | 1.539 | 77 | 0.21 |
| 31 | 2.95 | 1.063 | 3.100 | 1.218 | 2.037 | 1.882 | 71 | 0.36 |
| 32 | 2.96 | 2.129 | 3.561 | 1.467 | 1.432 | 2.094 | 64 | 0.25 |
| 33 | 2.97 | 0.000 | 2.954 | 2.129 | 2.953 | 0.825 | 67 | 0.41 |
| 34 | 2.98 | 1.652 | 2.753 | 0.471 | 1.101 | 2.282 | 77 | 0.78 |
| 35 | 2.99 | 0.456 | 3.277 | 1.992 | 2.821 | 1.285 | 62 | 0.28 |
| 36 | 2.99 | 1.063 | 2.818 | 1.653 | 1.755 | 1.165 | 104 | 0.37 |

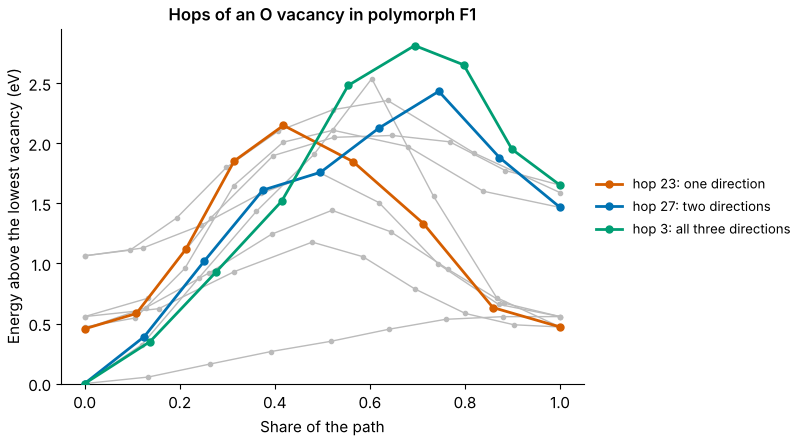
The energy along the ten lowest hops of an O vacancy in polymorph F1, and 1 more that opens a way across, with a point for each image of the band. Those whose ends merged are left out. The coloured ones are those that first open a way across the crystal.

The ends also give a vacancy's energy on each kind of site. Where the lowest and highest differ, the vacancy can relax in more than one way.

| Atoms | Lowest end (eV) | Highest end (eV) |
| --- | --- | --- |
| 2 | 0.000 | 0.000 |
| 3 | 0.000 | 0.000 |
| 5 | 0.456 | 0.456 |
| 9 | 0.471 | 0.471 |
| 6 | 0.557 | 0.558 |
| 1 | 1.063 | 1.064 |
| 8 | 1.218 | 1.219 |
| 12 | 1.466 | 1.468 |
| 11 | 1.589 | 1.590 |
| 7 | 1.652 | 1.653 |
| 10 | 1.991 | 2.000 |
| 4 | 2.128 | 2.129 |

An easy hop may only rattle a vacancy between two sites. So the hops and their copies under the symmetry were added in order of their saddles, until they joined a site to its own image in another cell. That saddle, measured from the lowest vacancy, is the barrier to crossing the crystal.

| Crosses | Barrier (eV) | Set by hop |
| --- | --- | --- |
| along [0 1 0] | 2.149 | 23 |
| within the (0 0 1) planes | 2.433 | 27 |
| in all three directions | 2.814 | 3 |

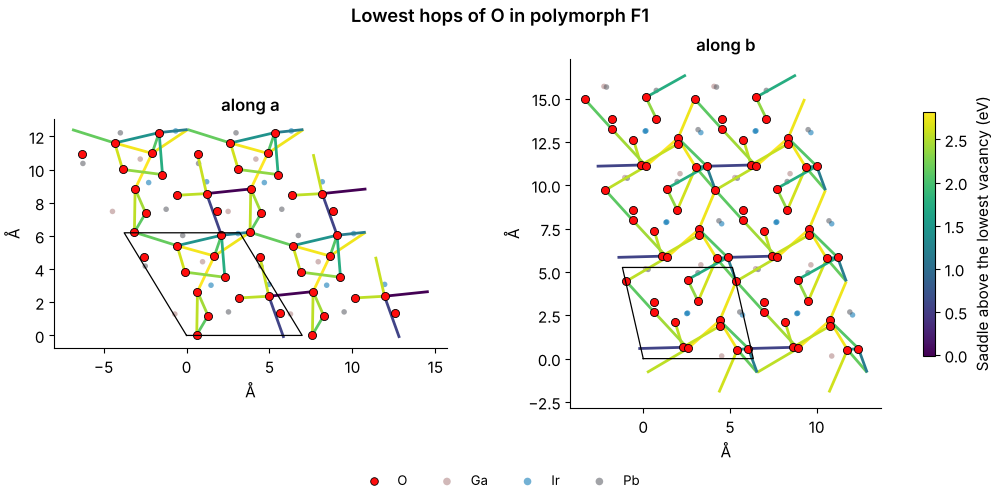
The O sites of polymorph F1 (outlined) and the hops between them whose saddles lie at most 2.81 eV above the lowest vacancy, drawn as straight lines and coloured by that height. They cross the crystal in all three directions. The black outline is the smallest cell (a, b, c = 5.58, 7.22, 7.25 Å; α, β, γ = 119°, 94°, 105°), whose axes needn't be the conventional cell's. Hops that overlap in projection may lie at different depths. Some lines join two sites that share one split vacancy.

A vacancy's strain and charge reach its images, so the limiting hops were found again in 4×3×3 cells (720 sites, 17.9 Å wide). The largest of the changes in a hop's forward barrier, its backward barrier and its saddle's height above the band's lowest point is taken as the error, or 0.01 eV if it's less.

| Hop | The band's energies in the larger box (eV) | Forward and back there (eV) | In the first box (eV) |
| --- | --- | --- | --- |
| 3 | 0.000, -0.041, -0.346, -0.154, 0.723, 0.965, 0.788, 0.021, -0.253 | 0.965, 1.218 | 2.814, 1.162 |
| 23 | 0.000, 0.199, 1.147, 1.711, 1.506, 1.122, 0.581, 0.101, 0.012 | 1.711, 1.699 | 1.693, 1.678 |
| 27 | 0.000, 0.391, 1.001, 1.599, 1.718, 2.068, 2.353, 1.777, 1.375 | 2.353, 0.978 | 2.433, 0.966 |

In hop 3 the difference between the ends, or the band's dip below its start, changes by over 0.1 eV, so the vacancy relaxed differently in the larger box.

An O vacancy crosses the crystal along [0 1 0] over 2.15 ± 0.02 eV, within the (0 0 1) planes over 2.43 ± 0.08 eV and in all three directions over 2.81 ± 1.85 eV. The error is the change in the limiting hop's own barrier in a larger box,
  though a way in more directions may need an earlier row's hop too, and share its error. It leaves out any change in that hop's height above the lowest vacancy, and the potential's own error.

With no vacancies put in, no diffusion of O through the framework was resolved in 40 ps at up to 1725 K.

### Hops of a Ga vacancy

Taking out one Ga ion leaves a cell of charge -3, by the nominal charges, and that was given to the potential. The box was 2×2×2 cells, with 160 sites and a width of 10.5 Å. All energies are differences at one charge. In P1 the cell's 2 Ga sites are of 2 kinds, with 8 distinct hops of up to 6.5 Å. All were calculated. A longer hop, or a way through another element's sites, can be easier, so the barriers below are upper bounds in that respect.

For each hop both ends were relaxed, and a band of seven images between them was relaxed with its highest image climbing to the saddle, until no nudged force was over 0.03 eV/Å. Each band follows, with the moving ion's fractional coordinates. Energies are measured from the lowest point of all the bands, which is the vacancy's lowest form and can lie between two sites. A band can settle on a ridge or fail to converge, so those that failed, and those within 0.25 eV of the highest crossing, were tried twice more from other starts. The lowest is kept.

Hop 1 takes the ion from the site of atom 14 in cell [−1 1 1] to that of atom 13. At the highest image its neighbours are O at 1.77, O at 1.82, O at 2.07, O at 2.17, O at 2.66, Ir at 2.71 Å. The tries that converged had saddles at 3.069 and 3.069 eV.

| Path (Å) | x | y | z | Energy (eV) |
| --- | --- | --- | --- | --- |
| 0.00 | -0.010 | 1.017 | 1.211 | 0.000 |
| 0.81 | -0.018 | 0.976 | 1.183 | 0.533 |
| 1.62 | -0.023 | 0.868 | 1.126 | 2.439 |
| 2.43 | 0.036 | 0.778 | 1.076 | 2.693 |
| 3.26 | 0.065 | 0.718 | 1.016 | 2.811 |
| 4.09 | 0.089 | 0.670 | 0.929 | 3.069 |
| 4.90 | 0.059 | 0.620 | 0.824 | 1.899 |
| 5.70 | 0.045 | 0.562 | 0.746 | 0.944 |
| 6.51 | 0.027 | 0.519 | 0.712 | 0.666 |

Hop 2 takes the ion from the site of atom 14 in cell [−1 0 0] to that of atom 13. At the highest image its neighbours are O at 1.76, O at 1.94, O at 2.05, O at 2.10, O at 2.32, Ir at 2.62 Å.

| Path (Å) | x | y | z | Energy (eV) |
| --- | --- | --- | --- | --- |
| 0.00 | -0.013 | 0.007 | 0.204 | 0.000 |
| 0.73 | -0.020 | 0.033 | 0.247 | 0.678 |
| 1.47 | -0.039 | 0.079 | 0.335 | 2.650 |
| 2.20 | -0.044 | 0.137 | 0.432 | 3.222 |
| 2.94 | -0.084 | 0.207 | 0.496 | 3.513 |
| 3.59 | -0.076 | 0.298 | 0.555 | 3.120 |
| 4.25 | -0.048 | 0.393 | 0.612 | 1.984 |
| 4.90 | -0.005 | 0.474 | 0.673 | 1.132 |
| 5.55 | 0.035 | 0.532 | 0.721 | 0.666 |

Hop 3 takes the ion from the site of atom 14 in cell [0 1 1] to that of atom 13. At the highest image its neighbours are O at 1.75, O at 1.79, Pb at 2.38, O at 2.39, Ir at 2.55, O at 2.80 Å. The tries that converged had saddles at 8.041, 8.041 and 8.041 eV.

| Path (Å) | x | y | z | Energy (eV) |
| --- | --- | --- | --- | --- |
| 0.00 | 0.985 | 1.012 | 1.208 | 0.000 |
| 0.95 | 0.931 | 0.956 | 1.170 | 0.757 |
| 1.89 | 0.824 | 0.855 | 1.072 | 2.948 |
| 2.82 | 0.709 | 0.763 | 1.024 | 5.372 |
| 3.76 | 0.557 | 0.703 | 1.023 | 8.041 |
| 4.88 | 0.371 | 0.677 | 1.005 | 6.226 |
| 6.02 | 0.231 | 0.665 | 0.965 | 4.059 |
| 7.16 | 0.112 | 0.594 | 0.819 | 2.298 |
| 8.30 | 0.026 | 0.523 | 0.716 | 0.666 |

Hop 4 takes the ion from the site of atom 13 in cell [−1 0 0] to that of atom 13. At the highest image its neighbours are O at 1.76, O at 1.80, O at 2.20, Pb at 2.37, Ir at 2.51, O at 2.88 Å. The tries that converged had saddles at 8.154, 8.161 and 8.155 eV.

| Path (Å) | x | y | z | Energy (eV) |
| --- | --- | --- | --- | --- |
| 0.00 | -0.971 | 0.525 | 0.721 | 0.000 |
| 1.11 | -0.863 | 0.488 | 0.714 | 2.143 |
| 2.23 | -0.738 | 0.406 | 0.694 | 4.590 |
| 3.35 | -0.586 | 0.427 | 0.746 | 6.755 |
| 4.47 | -0.399 | 0.498 | 0.803 | 8.154 |
| 5.33 | -0.267 | 0.558 | 0.814 | 5.837 |
| 6.19 | -0.159 | 0.565 | 0.794 | 2.968 |
| 7.05 | -0.056 | 0.538 | 0.757 | 0.890 |
| 7.91 | 0.029 | 0.525 | 0.720 | 0.000 |

Hop 5 takes the ion from the site of atom 14 in cell [−1 0 0] to that of atom 14. At the highest image its neighbours are O at 1.74, O at 1.80, Ir at 2.40, O at 2.53, O at 2.56, Pb at 2.95 Å. The tries that converged had saddles at 7.333, 7.332 and 7.333 eV.

| Path (Å) | x | y | z | Energy (eV) |
| --- | --- | --- | --- | --- |
| 0.00 | -0.026 | 0.010 | 0.206 | 0.666 |
| 1.33 | 0.160 | 0.041 | 0.254 | 2.975 |
| 2.65 | 0.337 | 0.058 | 0.316 | 6.609 |
| 3.97 | 0.466 | 0.082 | 0.401 | 6.506 |
| 5.29 | 0.656 | 0.088 | 0.442 | 7.332 |
| 6.22 | 0.777 | 0.110 | 0.424 | 6.692 |
| 7.16 | 0.867 | 0.073 | 0.383 | 4.284 |
| 8.09 | 0.926 | 0.035 | 0.276 | 1.999 |
| 9.00 | 0.975 | 0.010 | 0.206 | 0.666 |

Hop 6 takes the ion from the site of atom 14 in cell [−2 0 0] to that of atom 13. At the highest image its neighbours are O at 1.82, O at 1.83, O at 1.89, Ir at 2.35, Ir at 2.46, Ir at 2.54 Å. The tries that converged had saddles at 7.903, 7.903 and 7.928 eV.

| Path (Å) | x | y | z | Energy (eV) |
| --- | --- | --- | --- | --- |
| 0.00 | -1.019 | 0.008 | 0.204 | 0.000 |
| 0.88 | -0.889 | 0.043 | 0.231 | 1.514 |
| 1.78 | -0.737 | 0.073 | 0.276 | 3.857 |
| 2.69 | -0.594 | 0.093 | 0.319 | 6.454 |
| 3.60 | -0.438 | 0.143 | 0.362 | 7.903 |
| 4.60 | -0.280 | 0.232 | 0.409 | 5.980 |
| 5.60 | -0.165 | 0.322 | 0.519 | 4.318 |
| 6.60 | -0.057 | 0.425 | 0.639 | 1.648 |
| 7.60 | 0.028 | 0.527 | 0.719 | 0.666 |

Hop 7 takes the ion from the site of atom 14 in cell [−1 1 0] to that of atom 13. At the highest image its neighbours are O at 1.76, O at 1.89, O at 1.94, Pb at 2.35, Ir at 2.60, Pb at 2.78 Å. The tries that converged had saddles at 7.939, 7.939 and 7.939 eV.

| Path (Å) | x | y | z | Energy (eV) |
| --- | --- | --- | --- | --- |
| 0.00 | -0.012 | 1.011 | 0.211 | 0.000 |
| 1.03 | -0.034 | 0.927 | 0.196 | 1.437 |
| 2.06 | -0.011 | 0.803 | 0.199 | 4.275 |
| 3.11 | 0.086 | 0.753 | 0.240 | 6.162 |
| 4.15 | 0.074 | 0.738 | 0.356 | 7.939 |
| 5.37 | 0.134 | 0.754 | 0.496 | 7.053 |
| 6.59 | 0.169 | 0.719 | 0.620 | 4.804 |
| 7.81 | 0.091 | 0.616 | 0.681 | 2.523 |
| 9.03 | 0.027 | 0.526 | 0.716 | 0.666 |

Hop 8 takes the ion from the site of atom 14 in cell [−1 0 1] to that of atom 13. At the highest image its neighbours are O at 1.73, O at 1.76, Pb at 2.34, Pb at 2.72, O at 2.83, O at 3.03 Å.

| Path (Å) | x | y | z | Energy (eV) |
| --- | --- | --- | --- | --- |
| 0.00 | -0.016 | 0.010 | 1.207 | 0.000 |
| 1.16 | 0.044 | 0.065 | 1.182 | 1.150 |
| 2.30 | 0.077 | 0.152 | 1.124 | 3.873 |
| 3.44 | 0.074 | 0.251 | 1.074 | 6.386 |
| 4.57 | -0.048 | 0.291 | 1.010 | 8.597 |
| 5.76 | -0.156 | 0.321 | 0.928 | 7.634 |
| 6.94 | -0.156 | 0.399 | 0.855 | 6.004 |
| 8.11 | -0.073 | 0.502 | 0.791 | 2.421 |
| 9.29 | 0.026 | 0.525 | 0.719 | 0.666 |

A hop's forward barrier is its saddle less its start, and its backward one the saddle less its end. The last column is the furthest that any other atom ends from where it began, which is large when the hop rearranges its surroundings.

| Hop | Length (Å) | Start (eV) | Saddle (eV) | End (eV) | Forward (eV) | Back (eV) | Steps | Others move (Å) |
| --- | --- | --- | --- | --- | --- | --- | --- | --- |
| 1 | 3.67 | 0.000 | 3.069 | 0.666 | 3.068 | 2.403 | 163 | 0.39 |
| 2 | 3.70 | 0.000 | 3.513 | 0.666 | 3.513 | 2.846 | 100 | 0.32 |
| 3 | 5.42 | 0.000 | 8.041 | 0.666 | 8.041 | 7.375 | 112 | 0.38 |
| 4 | 5.58 | 0.000 | 8.154 | 0.000 | 8.154 | 8.154 | 149 | 0.37 |
| 5 | 5.58 | 0.666 | 7.332 | 0.666 | 6.666 | 6.666 | 264 | 0.35 |
| 6 | 5.85 | 0.000 | 7.903 | 0.666 | 7.903 | 7.237 | 111 | 0.37 |
| 7 | 6.23 | 0.000 | 7.939 | 0.666 | 7.939 | 7.273 | 111 | 0.36 |
| 8 | 6.24 | 0.000 | 8.597 | 0.666 | 8.597 | 7.931 | 107 | 0.36 |

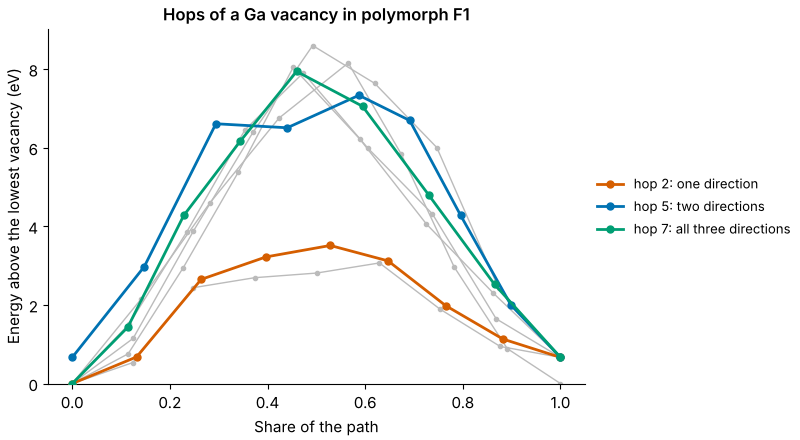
The energy along 8 hops of a Ga vacancy in polymorph F1, with a point for each image of the band. The coloured ones are those that first open a way across the crystal.

The ends also give a vacancy's energy on each kind of site. Where the lowest and highest differ, the vacancy can relax in more than one way.

| Atoms | Lowest end (eV) | Highest end (eV) |
| --- | --- | --- |
| 13 | 0.000 | 0.000 |
| 14 | 0.666 | 0.666 |

An easy hop may only rattle a vacancy between two sites. So the hops and their copies under the symmetry were added in order of their saddles, until they joined a site to its own image in another cell. That saddle, measured from the lowest vacancy, is the barrier to crossing the crystal.

| Crosses | Barrier (eV) | Set by hop |
| --- | --- | --- |
| along [0 1 1] | 3.513 | 2 |
| within the (0 1 −1) planes | 7.332 | 5 |
| in all three directions | 7.939 | 7 |

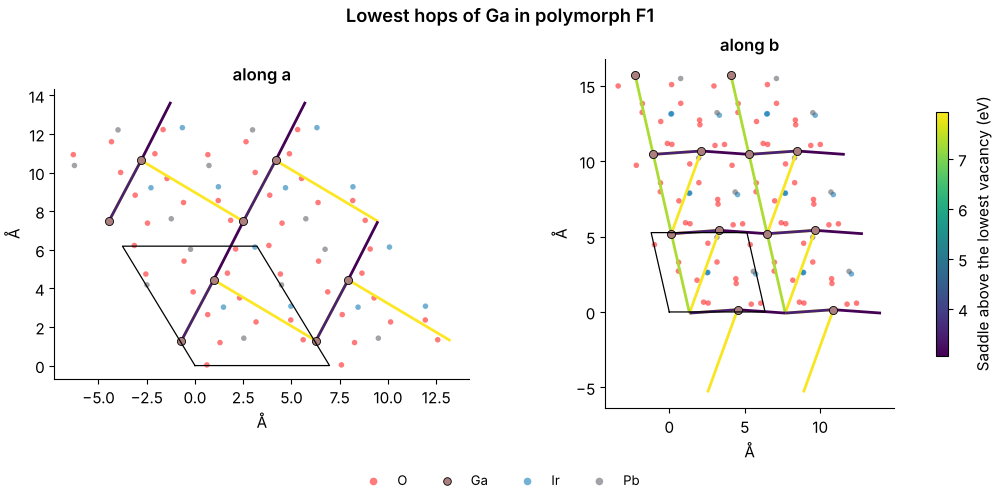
The Ga sites of polymorph F1 (outlined) and the hops between them whose saddles lie at most 7.94 eV above the lowest vacancy, drawn as straight lines and coloured by that height. They cross the crystal in all three directions. The black outline is the smallest cell (a, b, c = 5.58, 7.22, 7.25 Å; α, β, γ = 119°, 94°, 105°), whose axes needn't be the conventional cell's. Hops that overlap in projection may lie at different depths.

A vacancy's strain and charge reach its images, so the limiting hops were found again in 4×3×3 cells (720 sites, 17.9 Å wide). The largest of the changes in a hop's forward barrier, its backward barrier and its saddle's height above the band's lowest point is taken as the error, or 0.01 eV if it's less.

| Hop | The band's energies in the larger box (eV) | Forward and back there (eV) | In the first box (eV) |
| --- | --- | --- | --- |
| 2 | 0.000, 0.673, 2.626, 3.196, 3.492, 3.109, 1.945, 1.061, 0.617 | 3.492, 2.875 | 3.513, 2.846 |
| 7 | 0.000, 1.332, 4.268, 6.040, 7.848, 6.910, 4.613, 2.324, 0.619 | 7.848, 7.228 | 7.939, 7.273 |

A Ga vacancy crosses the crystal along [0 1 1] over 3.51 ± 0.03 eV, within the (0 1 −1) planes over 7.33 eV and in all three directions over 7.94 ± 0.09 eV. The error is the change in the limiting hop's own barrier in a larger box,
  though a way in more directions may need an earlier row's hop too, and share its error. It leaves out any change in that hop's height above the lowest vacancy, and the potential's own error.

With no vacancies put in, no diffusion of Ga through the framework was resolved in 40 ps at up to 1725 K.

### Hops of a Pb vacancy

Taking out one Pb ion leaves a cell of charge -2, by the nominal charges, and that was given to the potential. The box was 2×2×2 cells, with 160 sites and a width of 10.5 Å. All energies are differences at one charge. In P1 the cell's 3 Pb sites are of 3 kinds, with 20 distinct hops of up to 6.5 Å. All were calculated. A longer hop, or a way through another element's sites, can be easier, so the barriers below are upper bounds in that respect.

For each hop both ends were relaxed, and a band of seven images between them was relaxed with its highest image climbing to the saddle, until no nudged force was over 0.03 eV/Å. Each band follows, with the moving ion's fractional coordinates. Energies are measured from the lowest point of all the bands, which is the vacancy's lowest form and can lie between two sites. A band can settle on a ridge or fail to converge, so those that failed, and those within 0.25 eV of the highest crossing, were tried twice more from other starts. The lowest is kept.

Hop 1 takes the ion from the site of atom 20 in cell [0 0 −1] to that of atom 18. At the highest image its neighbours are O at 2.30, O at 2.52, O at 2.57, O at 2.80, O at 2.82, O at 2.99 Å. The tries that converged had saddles at 0.521, 0.521 and 0.520 eV.

| Path (Å) | x | y | z | Energy (eV) |
| --- | --- | --- | --- | --- |
| 0.00 | 0.549 | 0.484 | -0.008 | 0.000 |
| 0.45 | 0.598 | 0.470 | 0.012 | 0.168 |
| 0.89 | 0.661 | 0.462 | 0.033 | 0.442 |
| 1.33 | 0.725 | 0.462 | 0.062 | 0.520 |
| 1.66 | 0.772 | 0.477 | 0.098 | 0.465 |
| 1.99 | 0.820 | 0.491 | 0.133 | 0.344 |
| 2.33 | 0.868 | 0.500 | 0.162 | 0.222 |
| 2.68 | 0.913 | 0.502 | 0.187 | 0.112 |
| 3.04 | 0.944 | 0.494 | 0.207 | 0.064 |

Hop 2 takes the ion from the site of atom 20 in cell [1 0 −1] to that of atom 18. At the highest image its neighbours are O at 2.12, O at 2.19, O at 2.39, O at 2.48, O at 2.98, O at 3.12 Å. The tries that converged had saddles at 1.895, 1.895 and 1.895 eV.

| Path (Å) | x | y | z | Energy (eV) |
| --- | --- | --- | --- | --- |
| 0.00 | 1.477 | 0.497 | -0.001 | 0.001 |
| 0.59 | 1.428 | 0.499 | 0.025 | 0.179 |
| 1.18 | 1.363 | 0.494 | 0.051 | 0.746 |
| 1.78 | 1.283 | 0.472 | 0.077 | 1.560 |
| 2.38 | 1.197 | 0.444 | 0.107 | 1.895 |
| 2.89 | 1.135 | 0.457 | 0.140 | 1.662 |
| 3.40 | 1.077 | 0.476 | 0.170 | 0.895 |
| 3.91 | 1.029 | 0.488 | 0.197 | 0.235 |
| 4.42 | 1.002 | 0.487 | 0.211 | 0.064 |

Hop 3 takes the ion from the site of atom 20 in cell [1 0 0] to that of atom 19. At the highest image its neighbours are O at 2.18, O at 2.35, O at 2.45, O at 2.66, O at 2.86, O at 2.93 Å. The tries that converged had saddles at 2.501, 2.499 and 2.499 eV.

| Path (Å) | x | y | z | Energy (eV) |
| --- | --- | --- | --- | --- |
| 0.00 | 1.467 | 0.452 | 0.953 | 1.277 |
| 0.54 | 1.421 | 0.413 | 0.930 | 1.429 |
| 1.09 | 1.366 | 0.364 | 0.898 | 1.853 |
| 1.63 | 1.304 | 0.308 | 0.854 | 2.333 |
| 2.18 | 1.235 | 0.249 | 0.800 | 2.499 |
| 2.85 | 1.137 | 0.172 | 0.761 | 2.325 |
| 3.52 | 1.039 | 0.101 | 0.721 | 1.330 |
| 4.20 | 0.973 | 0.048 | 0.693 | 0.292 |
| 4.88 | 0.956 | 0.027 | 0.683 | 0.064 |

Hop 4 takes the ion from the site of atom 19 in cell [0 1 0] to that of atom 18. At the highest image its neighbours are O at 2.16, O at 2.17, O at 2.51, O at 2.63, Ir at 3.02, O at 3.03 Å. The tries that converged had saddles at 3.397, 3.397 and 3.397 eV.

| Path (Å) | x | y | z | Energy (eV) |
| --- | --- | --- | --- | --- |
| 0.00 | 0.943 | 0.989 | 0.660 | 0.000 |
| 0.54 | 0.954 | 0.969 | 0.635 | 0.249 |
| 1.08 | 0.960 | 0.923 | 0.586 | 1.212 |
| 1.61 | 0.969 | 0.862 | 0.528 | 2.672 |
| 2.14 | 0.986 | 0.798 | 0.471 | 3.397 |
| 2.77 | 0.989 | 0.718 | 0.398 | 2.830 |
| 3.38 | 0.987 | 0.647 | 0.336 | 2.021 |
| 3.99 | 0.986 | 0.580 | 0.290 | 1.462 |
| 4.59 | 0.983 | 0.526 | 0.259 | 1.277 |

Hop 5 takes the ion from the site of atom 19 in cell [0 0 −1] to that of atom 18. At the highest image its neighbours are O at 2.07, O at 2.08, O at 2.69, O at 2.70, Ir at 2.80, Pb at 2.96 Å. The tries that converged had saddles at 4.669, 4.669 and 4.670 eV.

| Path (Å) | x | y | z | Energy (eV) |
| --- | --- | --- | --- | --- |
| 0.00 | 0.935 | 0.014 | -0.312 | 0.000 |
| 0.64 | 0.921 | 0.041 | -0.287 | 0.378 |
| 1.27 | 0.882 | 0.094 | -0.242 | 1.900 |
| 1.91 | 0.848 | 0.163 | -0.182 | 3.875 |
| 2.56 | 0.839 | 0.239 | -0.106 | 4.669 |
| 3.22 | 0.890 | 0.313 | -0.012 | 3.956 |
| 3.88 | 0.941 | 0.378 | 0.079 | 2.570 |
| 4.53 | 0.966 | 0.430 | 0.158 | 1.568 |
| 5.19 | 0.971 | 0.465 | 0.210 | 1.278 |

Hop 6 takes the ion from the site of atom 20 in cell [0 0 0] to that of atom 19. At the highest image its neighbours are O at 2.13, O at 2.19, O at 2.37, O at 2.45, Ir at 2.62, Pb at 2.78 Å. The tries that converged had saddles at 5.364, 5.363 and 5.363 eV.

| Path (Å) | x | y | z | Energy (eV) |
| --- | --- | --- | --- | --- |
| 0.00 | 0.513 | 0.496 | 0.976 | 1.277 |
| 0.78 | 0.542 | 0.440 | 0.936 | 1.773 |
| 1.54 | 0.609 | 0.376 | 0.907 | 3.340 |
| 2.32 | 0.682 | 0.309 | 0.881 | 4.700 |
| 3.10 | 0.751 | 0.240 | 0.851 | 5.363 |
| 3.80 | 0.801 | 0.164 | 0.794 | 4.492 |
| 4.52 | 0.858 | 0.091 | 0.737 | 2.281 |
| 5.24 | 0.914 | 0.034 | 0.695 | 0.500 |
| 5.94 | 0.941 | 0.006 | 0.677 | 0.064 |

Hop 7 takes the ion from the site of atom 20 in cell [0 −1 −1] to that of atom 19. At the highest image its neighbours are O at 2.22, O at 2.32, O at 2.35, O at 2.36, Pb at 2.72, Ir at 2.73 Å. The tries that converged had saddles at 5.711, 5.711 and 5.710 eV.

| Path (Å) | x | y | z | Energy (eV) |
| --- | --- | --- | --- | --- |
| 0.00 | 0.513 | -0.512 | -0.029 | 1.277 |
| 0.77 | 0.546 | -0.452 | 0.036 | 1.806 |
| 1.54 | 0.621 | -0.384 | 0.126 | 3.551 |
| 2.30 | 0.704 | -0.316 | 0.227 | 5.121 |
| 3.06 | 0.775 | -0.253 | 0.329 | 5.710 |
| 3.78 | 0.833 | -0.182 | 0.430 | 4.909 |
| 4.50 | 0.884 | -0.100 | 0.534 | 2.675 |
| 5.21 | 0.927 | -0.029 | 0.625 | 0.605 |
| 5.92 | 0.942 | 0.006 | 0.676 | 0.064 |

Hop 8 takes the ion from the site of atom 20 in cell [0 −1 0] to that of atom 19. At the highest image its neighbours are O at 2.12, O at 2.14, O at 2.15, O at 2.38, Ga at 2.73, Ga at 2.73 Å. The tries that converged had saddles at 7.248, 7.248 and 7.248 eV.

| Path (Å) | x | y | z | Energy (eV) |
| --- | --- | --- | --- | --- |
| 0.00 | 0.511 | -0.509 | 0.974 | 1.277 |
| 0.95 | 0.580 | -0.455 | 0.952 | 2.239 |
| 1.92 | 0.697 | -0.377 | 0.929 | 4.490 |
| 2.89 | 0.780 | -0.295 | 0.890 | 6.381 |
| 3.85 | 0.848 | -0.212 | 0.842 | 7.248 |
| 4.70 | 0.897 | -0.139 | 0.798 | 5.875 |
| 5.53 | 0.928 | -0.071 | 0.753 | 2.681 |
| 6.36 | 0.939 | -0.022 | 0.708 | 0.753 |
| 7.21 | 0.944 | 0.008 | 0.675 | 0.064 |

Hop 9 takes the ion from the site of atom 19 in cell [1 1 0] to that of atom 18. At the highest image its neighbours are O at 2.08, O at 2.24, Ir at 2.59, O at 2.63, Pb at 2.70, Ir at 2.87 Å.

| Path (Å) | x | y | z | Energy (eV) |
| --- | --- | --- | --- | --- |
| 0.00 | 1.945 | 1.006 | 0.676 | 0.000 |
| 1.04 | 1.899 | 0.942 | 0.594 | 1.457 |
| 2.09 | 1.805 | 0.828 | 0.458 | 5.697 |
| 3.15 | 1.688 | 0.730 | 0.331 | 7.935 |
| 4.20 | 1.553 | 0.676 | 0.252 | 8.872 |
| 5.33 | 1.369 | 0.644 | 0.187 | 7.303 |
| 6.44 | 1.194 | 0.598 | 0.179 | 4.843 |
| 7.55 | 1.060 | 0.538 | 0.206 | 2.245 |
| 8.66 | 0.984 | 0.484 | 0.230 | 1.278 |

Hop 10 takes the ion from the site of atom 19 in cell [−1 0 0] to that of atom 19. At the highest image its neighbours are O at 1.96, O at 2.20, Ir at 2.50, O at 2.58, O at 2.58, O at 2.74 Å.

| Path (Å) | x | y | z | Energy (eV) |
| --- | --- | --- | --- | --- |
| 0.00 | -0.050 | 0.008 | 0.683 | 1.277 |
| 1.50 | -0.008 | 0.010 | 0.667 | 5.197 |
| 3.01 | 0.108 | 0.018 | 0.613 | 7.443 |
| 4.52 | 0.331 | 0.061 | 0.571 | 8.417 |
| 5.76 | 0.483 | 0.040 | 0.571 | 8.071 |
| 7.00 | 0.670 | 0.038 | 0.620 | 6.331 |
| 8.25 | 0.819 | 0.024 | 0.657 | 5.179 |
| 9.50 | 0.863 | 0.019 | 0.667 | 4.036 |
| 10.76 | 0.950 | 0.008 | 0.682 | 1.277 |

Hop 11 takes the ion from the site of atom 18 in cell [−1 0 0] to that of atom 18. At the highest image its neighbours are O at 2.13, O at 2.33, O at 2.70, O at 2.70, Pb at 2.71, O at 2.76 Å.

| Path (Å) | x | y | z | Energy (eV) |
| --- | --- | --- | --- | --- |
| 0.00 | -0.019 | 0.489 | 0.218 | 0.000 |
| 2.52 | 0.060 | 0.486 | 0.174 | 0.818 |
| 5.04 | 0.420 | 0.445 | 0.055 | 2.957 |
| 7.55 | 0.561 | 0.420 | 0.126 | 7.071 |
| 8.39 | 0.680 | 0.422 | 0.167 | 6.054 |
| 9.22 | 0.794 | 0.441 | 0.196 | 3.936 |
| 10.06 | 0.905 | 0.473 | 0.217 | 1.761 |
| 10.89 | 0.954 | 0.486 | 0.221 | 0.547 |
| 11.73 | 0.982 | 0.488 | 0.218 | 0.000 |

Hop 12 takes the ion from the site of atom 20 in cell [−1 0 0] to that of atom 20. At the highest image its neighbours are O at 2.09, O at 2.13, O at 2.36, Pb at 2.63, O at 2.70, Ga at 2.73 Å. The tries that converged had saddles at 6.356, 6.356 and 6.356 eV.

| Path (Å) | x | y | z | Energy (eV) |
| --- | --- | --- | --- | --- |
| 0.00 | -0.490 | 0.491 | 0.977 | 0.065 |
| 0.92 | -0.393 | 0.517 | 0.965 | 1.049 |
| 1.85 | -0.249 | 0.558 | 0.973 | 3.184 |
| 2.78 | -0.104 | 0.594 | 1.010 | 5.179 |
| 3.71 | 0.053 | 0.627 | 1.057 | 6.356 |
| 4.70 | 0.214 | 0.646 | 1.079 | 5.236 |
| 5.68 | 0.329 | 0.606 | 1.060 | 3.886 |
| 6.67 | 0.442 | 0.548 | 1.027 | 1.338 |
| 7.67 | 0.511 | 0.491 | 0.978 | 0.064 |

Hop 13 takes the ion from the site of atom 19 in cell [0 0 0] to that of atom 18. At the highest image its neighbours are O at 2.17, O at 2.38, O at 2.40, O at 2.44, O at 2.66, Ga at 2.71 Å.

| Path (Å) | x | y | z | Energy (eV) |
| --- | --- | --- | --- | --- |
| 0.00 | 0.942 | 0.011 | 0.672 | 0.000 |
| 1.05 | 0.938 | 0.050 | 0.634 | 0.994 |
| 2.10 | 0.920 | 0.111 | 0.571 | 3.508 |
| 3.14 | 0.873 | 0.179 | 0.512 | 6.422 |
| 4.19 | 0.810 | 0.237 | 0.433 | 7.643 |
| 5.21 | 0.834 | 0.299 | 0.368 | 7.249 |
| 6.24 | 0.909 | 0.385 | 0.310 | 4.895 |
| 7.28 | 0.961 | 0.448 | 0.258 | 2.032 |
| 8.32 | 0.977 | 0.483 | 0.229 | 1.277 |

Hop 15 takes the ion from the site of atom 20 in cell [1 0 0] to that of atom 18. At the highest image its neighbours are O at 2.05, O at 2.27, O at 2.38, Ga at 2.52, Ir at 2.74, O at 2.81 Å.

| Path (Å) | x | y | z | Energy (eV) |
| --- | --- | --- | --- | --- |
| 0.00 | 1.510 | 0.492 | 0.971 | 0.000 |
| 1.63 | 1.400 | 0.456 | 0.899 | 2.559 |
| 3.26 | 1.235 | 0.380 | 0.730 | 5.228 |
| 4.92 | 1.078 | 0.381 | 0.588 | 6.993 |
| 6.58 | 1.043 | 0.417 | 0.498 | 7.809 |
| 7.48 | 1.021 | 0.457 | 0.418 | 6.516 |
| 8.40 | 0.995 | 0.468 | 0.330 | 3.362 |
| 9.33 | 0.983 | 0.471 | 0.270 | 0.852 |
| 10.27 | 0.979 | 0.487 | 0.235 | 0.064 |

Hop 17 takes the ion from the site of atom 20 in cell [0 −1 −1] to that of atom 18. At the highest image its neighbours are O at 2.00, O at 2.02, O at 2.06, O at 2.16, Ga at 2.73, Ir at 2.78 Å.

| Path (Å) | x | y | z | Energy (eV) |
| --- | --- | --- | --- | --- |
| 0.00 | 0.513 | -0.507 | -0.026 | 0.001 |
| 2.51 | 0.747 | -0.255 | 0.026 | 5.320 |
| 5.01 | 0.889 | 0.108 | 0.205 | 8.766 |
| 5.79 | 0.870 | 0.191 | 0.234 | 8.206 |
| 6.56 | 0.889 | 0.280 | 0.245 | 6.810 |
| 7.32 | 0.931 | 0.361 | 0.236 | 4.972 |
| 8.08 | 0.953 | 0.413 | 0.231 | 2.896 |
| 8.85 | 0.968 | 0.450 | 0.231 | 0.636 |
| 9.61 | 0.980 | 0.485 | 0.230 | 0.064 |

Hop 18 takes the ion from the site of atom 20 in cell [1 1 0] to that of atom 18. At the highest image its neighbours are O at 2.07, O at 2.10, Pb at 2.54, Ir at 2.56, O at 2.66, O at 2.82 Å.

| Path (Å) | x | y | z | Energy (eV) |
| --- | --- | --- | --- | --- |
| 0.00 | 1.506 | 1.489 | 0.970 | 0.000 |
| 1.11 | 1.425 | 1.400 | 0.894 | 1.483 |
| 2.22 | 1.327 | 1.291 | 0.778 | 4.632 |
| 3.33 | 1.249 | 1.171 | 0.691 | 7.262 |
| 4.42 | 1.191 | 1.023 | 0.645 | 8.989 |
| 5.60 | 1.151 | 0.864 | 0.570 | 7.638 |
| 6.79 | 1.089 | 0.729 | 0.450 | 5.240 |
| 7.97 | 1.013 | 0.597 | 0.317 | 1.490 |
| 9.17 | 0.979 | 0.490 | 0.234 | 0.064 |

Hop 19 takes the ion from the site of atom 20 in cell [1 −1 −1] to that of atom 19. At the highest image its neighbours are O at 2.04, O at 2.21, O at 2.56, Pb at 2.57, Ga at 2.63, O at 2.67 Å.

| Path (Å) | x | y | z | Energy (eV) |
| --- | --- | --- | --- | --- |
| 0.00 | 1.507 | -0.511 | -0.026 | 1.278 |
| 0.98 | 1.436 | -0.452 | 0.030 | 2.416 |
| 1.97 | 1.333 | -0.377 | 0.082 | 5.047 |
| 2.96 | 1.237 | -0.314 | 0.136 | 6.182 |
| 3.95 | 1.138 | -0.288 | 0.186 | 7.623 |
| 4.95 | 1.041 | -0.247 | 0.248 | 8.391 |
| 6.28 | 0.932 | -0.191 | 0.391 | 6.447 |
| 7.61 | 0.943 | -0.063 | 0.575 | 2.050 |
| 8.94 | 0.939 | 0.001 | 0.673 | 0.064 |

Hop 20 takes the ion from the site of atom 20 in cell [1 −1 0] to that of atom 19. At the highest image its neighbours are O at 1.98, O at 2.08, O at 2.09, O at 2.10, Ga at 2.66, Ir at 2.83 Å.

| Path (Å) | x | y | z | Energy (eV) |
| --- | --- | --- | --- | --- |
| 0.00 | 1.511 | -0.508 | 0.974 | 1.277 |
| 1.42 | 1.438 | -0.461 | 0.986 | 3.102 |
| 2.85 | 1.286 | -0.380 | 1.005 | 5.875 |
| 4.28 | 1.127 | -0.352 | 0.926 | 7.920 |
| 5.72 | 1.093 | -0.314 | 0.810 | 8.555 |
| 6.95 | 1.082 | -0.200 | 0.763 | 7.760 |
| 8.17 | 1.024 | -0.094 | 0.744 | 4.487 |
| 9.39 | 0.972 | -0.030 | 0.711 | 1.450 |
| 10.61 | 0.943 | 0.004 | 0.677 | 0.064 |

A hop's forward barrier is its saddle less its start, and its backward one the saddle less its end. The last column is the furthest that any other atom ends from where it began, which is large when the hop rearranges its surroundings.

| Hop | Length (Å) | Start (eV) | Saddle (eV) | End (eV) | Forward (eV) | Back (eV) | Steps | Others move (Å) |
| --- | --- | --- | --- | --- | --- | --- | --- | --- |
| 1 | 3.13 | 0.000 | 0.520 | 0.064 | 0.520 | 0.456 | 57 | 0.25 |
| 2 | 3.60 | 0.001 | 1.895 | 0.064 | 1.894 | 1.831 | 95 | 0.27 |
| 3 | 3.62 | 1.277 | 2.499 | 0.064 | 1.222 | 2.435 | 83 | 0.24 |
| 4 | 3.65 | 0.000 | 3.397 | 1.277 | 3.396 | 2.119 | 72 | 0.26 |
| 5 | 3.77 | 0.000 | 4.669 | 1.278 | 4.669 | 3.391 | 66 | 0.32 |
| 6 | 4.52 | 1.277 | 5.363 | 0.064 | 4.086 | 5.300 | 80 | 0.30 |
| 7 | 4.59 | 1.277 | 5.710 | 0.064 | 4.433 | 5.646 | 85 | 0.35 |
| 8 | 5.30 | 1.277 | 7.248 | 0.064 | 5.970 | 7.184 | 93 | 0.29 |
| 9 | 5.39 | 0.000 | 8.872 | 1.278 | 8.872 | 7.594 | 91 | 0.29 |
| 10 | 5.58 | 1.277 | 8.417 | 1.277 | 7.140 | 7.140 | 335 | 0.31 |
| 11 | 5.58 | 0.000 | 7.071 | 0.000 | 7.070 | 7.070 | 202 | 0.46 |
| 12 | 5.58 | 0.065 | 6.356 | 0.064 | 6.291 | 6.292 | 88 | 0.34 |
| 13 | 5.75 | 0.000 | 7.643 | 1.277 | 7.643 | 6.366 | 104 | 0.29 |
| 14 | 5.91 | did not converge |  |  |  |  |  |  |
| 15 | 5.98 | 0.000 | 7.809 | 0.064 | 7.809 | 7.745 | 245 | 0.29 |
| 16 | 6.13 | did not converge |  |  |  |  |  |  |
| 17 | 6.21 | 0.001 | 8.766 | 0.064 | 8.765 | 8.702 | 302 | 0.27 |
| 18 | 6.29 | 0.000 | 8.989 | 0.064 | 8.989 | 8.925 | 101 | 0.27 |
| 19 | 6.30 | 1.278 | 8.391 | 0.064 | 7.114 | 8.327 | 123 | 0.37 |
| 20 | 6.45 | 1.277 | 8.555 | 0.064 | 7.278 | 8.491 | 179 | 0.29 |

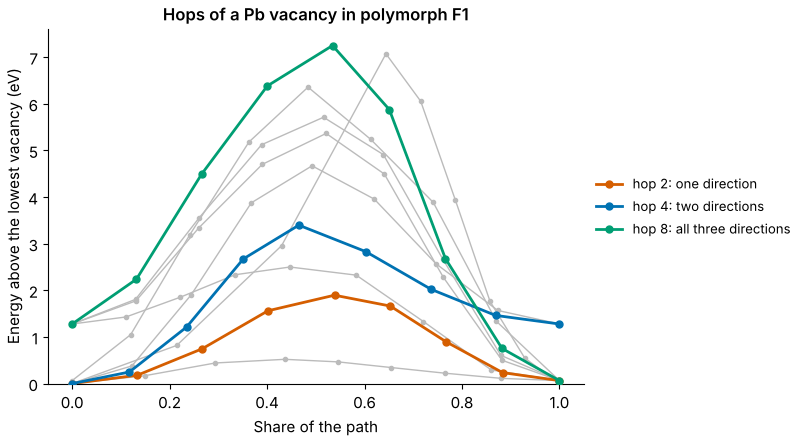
The energy along the ten lowest hops of a Pb vacancy in polymorph F1, with a point for each image of the band. The coloured ones are those that first open a way across the crystal.

The ends also give a vacancy's energy on each kind of site. Where the lowest and highest differ, the vacancy can relax in more than one way.

| Atoms | Lowest end (eV) | Highest end (eV) |
| --- | --- | --- |
| 18 | 0.000 | 0.001 |
| 20 | 0.064 | 0.065 |
| 19 | 1.277 | 1.278 |

An easy hop may only rattle a vacancy between two sites. So the hops and their copies under the symmetry were added in order of their saddles, until they joined a site to its own image in another cell. That saddle, measured from the lowest vacancy, is the barrier to crossing the crystal.

| Crosses | Barrier (eV) | Set by hop |
| --- | --- | --- |
| along [1 0 0] | 1.895 | 2 |
| within the (0 1 −1) planes | 3.397 | 4 |
| in all three directions | 7.248 | 8 |

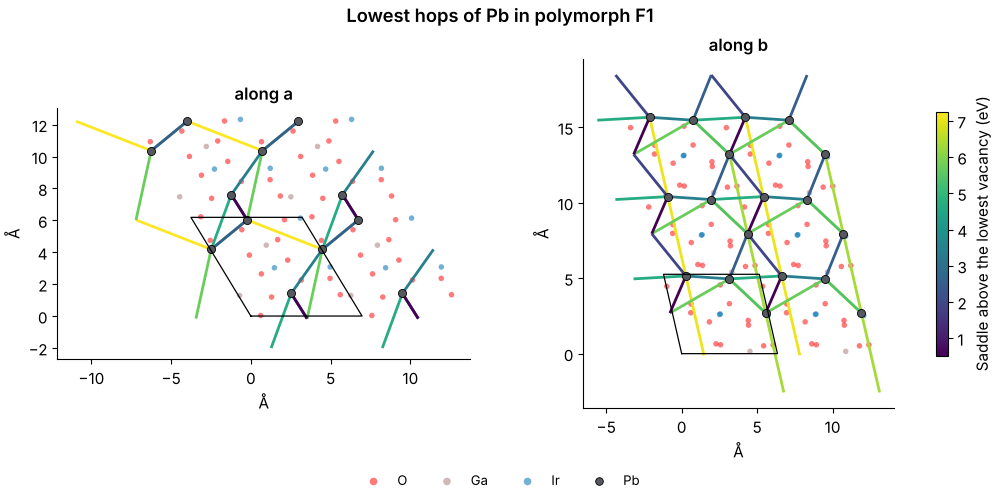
The Pb sites of polymorph F1 (outlined) and the hops between them whose saddles lie at most 7.25 eV above the lowest vacancy, drawn as straight lines and coloured by that height. They cross the crystal in all three directions. The black outline is the smallest cell (a, b, c = 5.58, 7.22, 7.25 Å; α, β, γ = 119°, 94°, 105°), whose axes needn't be the conventional cell's. Hops that overlap in projection may lie at different depths.

A vacancy's strain and charge reach its images, so the limiting hops were found again in 4×3×3 cells (720 sites, 17.9 Å wide). The largest of the changes in a hop's forward barrier, its backward barrier and its saddle's height above the band's lowest point is taken as the error, or 0.01 eV if it's less.

| Hop | The band's energies in the larger box (eV) | Forward and back there (eV) | In the first box (eV) |
| --- | --- | --- | --- |
| 2 | 0.000, 0.092, 0.439, 1.023, 1.657, 1.877, 1.364, 0.329, 0.038 | 1.877, 1.838 | 1.894, 1.831 |
| 4 | 0.000, 0.184, 1.058, 2.566, 3.369, 2.787, 1.953, 1.390, 1.225 | 3.369, 2.144 | 3.396, 2.119 |
| 8 | 0.000, 0.900, 3.134, 4.981, 5.894, 4.469, 1.335, -0.529, -1.185 | 5.894, 7.079 | 5.970, 7.184 |

A Pb vacancy crosses the crystal along [1 0 0] over 1.89 ± 0.02 eV, within the (0 1 −1) planes over 3.40 ± 0.03 eV and in all three directions over 7.25 ± 0.10 eV. The error is the change in the limiting hop's own barrier in a larger box,
  though a way in more directions may need an earlier row's hop too, and share its error. It leaves out any change in that hop's height above the lowest vacancy, and the potential's own error. Of the 20 bands, 2 did not converge and are left out, so an easier way may exist.

With no vacancies put in, no diffusion of Pb through the framework was resolved in 40 ps at up to 1725 K.

No run with vacancies was made.

Further known sources of error: forms, sites, paths or phases that the search missed.

## Valence photoemission of Ga2Ir3Pb3O12, polymorph F1

An X-ray ejects a valence electron from close to a nucleus, where its orbital is much as in the free atom. So the spectrum is the density of filled states, with each element's s, p, d and f parts weighted by that atomic shell's cross-section: I(E) = Σ (σ/s) × D(E), with s the share that is explained below. The weights fall at different rates as the photons harden, so two photon energies tell the orbitals apart.

The states are from r²SCAN, at a cutoff of 500 eV, on the structure that r²SCAN+rVV10 relaxed, and are repeated in LAK, a meta-GGA of another design, for an error bar. Their energies are Kohn–Sham levels, which put localised bands at too small a binding energy. Spin–orbit splitting, satellites, lifetimes and the angle of emission are left out. Spectra are broadened to 0.6 eV at half height.

A cross-section is for a whole electron, while D(E) counts only the part of each state that lies inside the atoms' spheres. So each cross-section is divided by the share of the free atom's orbital that lies inside the same sphere. That is rough where the share is small, as for a cation's empty outer shells.

Nothing bound by more than 34 eV is shown.

Ordering of polymorph F1: F1-1, P1, 20 atoms, standing for orderings with 100% of the polymorph's weight at 300 K. Taken as metals: Ga2Ir3Pb3O12, Ir4Pb4O13, Ir.

Spins in F1-1 are parallel (ferromagnetic), as relaxed, which need not be the lowest order. No phase here has a Hubbard U.

For reference, Ir4Pb4O13, Ga2O3, PbO and Ir are relaxed in the same way and put through the same calculation. They made up the lowest mixture of competing phases at 0 K in the learned potential of the structure search. DFT may favour another mixture, so a sample that split could hold other phases, with other spectra.

The cross-sections are calculated for free atoms in their ground configurations, in the Hartree–Fock–Slater model, without relativity. For each electron of a shell l they are σ = (4π²αω/3)[l R(l − 1)² + (l + 1) R(l + 1)²]/(2l + 1), with R the radial dipole integral to the continuum. Each orbital is given the cross-section of the element's outermost shell of that kind. Where the filled s or p shell beneath is in the valence too, states within 6 eV of that deep band's peak are given the deep shell's cross-section instead. A d or f part with no such shell in the valence is mostly the neighbours' tails, and gets no weight.

| Shell | Level in the free atom (eV) | Barns per electron at 1.5 keV | Barns per electron at 6 keV | Radius set for the sphere (Å) | Share inside it |
| --- | --- | --- | --- | --- | --- |
| O 2s | -29.2 | 934 | 18.3 | 0.85 | 0.85 |
| O 2p | -14.2 | 63.5 | 0.31 | 0.85 | 0.778 |
| Ga 4s | -11.4 | 585 | 32.7 | 1.22 | 0.576 |
| Ga 4p | -4.9 | 236 | 5.33 | 1.22 | 0.267 |
| Ga 3d | -27.8 | 1440 | 7.24 | 1.22 | 0.994 |
| Ir 6s | -7.2 | 319 | 24.6 | 1.41 | 0.365 |
| Ir 6p | -3.5 | 125 | 8.67 | 1.41 | 0.111 |
| Ir 5d | -13.3 | 2280 | 78.9 | 1.41 | 0.937 |
| Pb 6s | -12.1 | 567 | 44.1 | 1.45 | 0.658 |
| Pb 6p | -5.8 | 339 | 24.6 | 1.45 | 0.385 |
| Pb 5d | -30.8 | 3830 | 153 | 1.45 | 0.992 |

### Ga2Ir3Pb3O12, polymorph F1, ordering F1-1

In r²SCAN, on a 7×6×6 mesh, the Fermi level is at 6.4754 eV. The settings and the last cycles are below, and then, as a sample of VASP's projections, those of the highest filled band of spin up at the first k-point. The atoms are 12 O, 2 Ga, 3 Ir, 3 Pb, in that order.

```
ENCUT = 500
ISMEAR = 0
SIGMA = 0.1
ISPIN = 2
METAGGA = R2SCAN
LORBIT = 1
RWIGS = 0.85 1.22 1.41 1.45

       N       E                     dE             d eps       ncg     rms          rms(c)
DAV:  25    -0.446631694690E+03    0.31994E-04   -0.99795E-06 44328   0.287E-02    0.300E-02
DAV:  26    -0.446631696940E+03   -0.22506E-05   -0.80765E-06 42104   0.258E-02
   1 F= -.44663170E+03 E0= -.44661669E+03  d E =-.300098E-01  mag=    -0.0840

band    98 # energy    5.94138122 # occ.  1.00000000
ion      s     py     pz     px    dxy    dyz    dz2    dxz  x2-y2  fy3x2   fxyz   fyz2    fz3   fxz2   fzx2    fx3    tot
    1  0.001  0.001  0.003  0.002  0.000  0.000  0.000  0.000  0.000  0.000  0.000  0.000  0.000  0.000  0.000  0.000  0.008
    2  0.000  0.012  0.001  0.003  0.000  0.000  0.000  0.000  0.000  0.000  0.000  0.000  0.000  0.000  0.000  0.000  0.017
    3  0.001  0.002  0.018  0.001  0.000  0.000  0.000  0.000  0.000  0.000  0.000  0.000  0.000  0.000  0.000  0.000  0.021
    4  0.000  0.016  0.004  0.000  0.000  0.000  0.000  0.000  0.000  0.000  0.000  0.000  0.000  0.000  0.000  0.000  0.021
    5  0.000  0.000  0.000  0.003  0.000  0.000  0.000  0.000  0.000  0.000  0.000  0.000  0.000  0.000  0.000  0.000  0.003
    6  0.000  0.017  0.050  0.007  0.000  0.000  0.000  0.000  0.000  0.000  0.000  0.000  0.000  0.000  0.000  0.000  0.075
    7  0.000  0.001  0.000  0.000  0.000  0.000  0.000  0.000  0.000  0.000  0.000  0.000  0.000  0.000  0.000  0.000  0.002
    8  0.000  0.001  0.000  0.047  0.000  0.000  0.000  0.000  0.000  0.000  0.000  0.000  0.000  0.000  0.000  0.000  0.049
    9  0.001  0.011  0.008  0.000  0.000  0.000  0.000  0.000  0.000  0.000  0.000  0.000  0.000  0.000  0.000  0.000  0.021
   10  0.000  0.017  0.011  0.008  0.000  0.000  0.000  0.000  0.000  0.000  0.000  0.000  0.000  0.000  0.000  0.000  0.036
   11  0.000  0.002  0.005  0.018  0.000  0.000  0.000  0.000  0.000  0.000  0.000  0.000  0.000  0.000  0.000  0.000  0.025
   12  0.001  0.007  0.001  0.002  0.000  0.000  0.000  0.000  0.000  0.000  0.000  0.000  0.000  0.000  0.000  0.000  0.012
   13  0.000  0.001  0.000  0.002  0.000  0.001  0.000  0.001  0.000  0.000  0.000  0.000  0.000  0.000  0.000  0.000  0.005
   14  0.006  0.000  0.000  0.002  0.000  0.002  0.000  0.001  0.000  0.000  0.000  0.000  0.000  0.000  0.000  0.000  0.012
   15  0.000  0.000  0.000  0.000  0.038  0.017  0.011  0.013  0.002  0.000  0.000  0.000  0.000  0.000  0.000  0.000  0.081
   16  0.003  0.000  0.000  0.000  0.053  0.006  0.003  0.015  0.045  0.000  0.000  0.000  0.000  0.000  0.000  0.000  0.125
   17  0.001  0.000  0.000  0.000  0.019  0.024  0.059  0.096  0.121  0.000  0.000  0.000  0.000  0.000  0.000  0.000  0.321
   18  0.012  0.000  0.001  0.009  0.000  0.000  0.000  0.000  0.000  0.000  0.000  0.000  0.000  0.000  0.000  0.000  0.023
   19  0.000  0.000  0.000  0.004  0.000  0.000  0.001  0.000  0.000  0.000  0.000  0.000  0.000  0.000  0.000  0.000  0.006
   20  0.001  0.000  0.000  0.001  0.000  0.000  0.000  0.000  0.001  0.000  0.000  0.000  0.000  0.000  0.000  0.000  0.003
tot    0.028  0.088  0.102  0.109  0.111  0.050  0.075  0.127  0.170  0.000  0.001  0.000  0.001  0.000  0.001  0.000  0.865
```

In LAK, on a 7×6×6 mesh, the Fermi level is at 6.7314 eV. The settings and the last cycles are below, and then, as a sample of VASP's projections, those of the highest filled band of spin up at the first k-point. The atoms are 12 O, 2 Ga, 3 Ir, 3 Pb, in that order.

```
ENCUT = 500
ISMEAR = 0
SIGMA = 0.1
ISPIN = 2
METAGGA = LAK
LORBIT = 1
RWIGS = 0.85 1.22 1.41 1.45

       N       E                     dE             d eps       ncg     rms          rms(c)
DAV:  26     0.259079484416E+03   -0.31044E-04   -0.26532E-05 35464   0.436E-02    0.103E-02
DAV:  27     0.259079482555E+03   -0.18614E-05   -0.15413E-05 34840   0.382E-02
   1 F= 0.25907948E+03 E0= 0.25908857E+03  d E =-.181772E-01  mag=    -0.6927

band    98 # energy    6.23904077 # occ.  1.00000000
ion      s     py     pz     px    dxy    dyz    dz2    dxz  x2-y2  fy3x2   fxyz   fyz2    fz3   fxz2   fzx2    fx3    tot
    1  0.001  0.001  0.004  0.002  0.000  0.000  0.000  0.000  0.000  0.000  0.000  0.000  0.000  0.000  0.000  0.000  0.008
    2  0.000  0.011  0.001  0.003  0.000  0.000  0.000  0.000  0.000  0.000  0.000  0.000  0.000  0.000  0.000  0.000  0.015
    3  0.000  0.002  0.017  0.001  0.000  0.000  0.000  0.000  0.000  0.000  0.000  0.000  0.000  0.000  0.000  0.000  0.021
    4  0.000  0.015  0.003  0.000  0.000  0.000  0.000  0.000  0.000  0.000  0.000  0.000  0.000  0.000  0.000  0.000  0.019
    5  0.000  0.000  0.000  0.002  0.000  0.000  0.000  0.000  0.000  0.000  0.000  0.000  0.000  0.000  0.000  0.000  0.002
    6  0.000  0.018  0.047  0.008  0.000  0.000  0.000  0.000  0.000  0.000  0.000  0.000  0.000  0.000  0.000  0.000  0.073
    7  0.000  0.001  0.000  0.001  0.000  0.000  0.000  0.000  0.000  0.000  0.000  0.000  0.000  0.000  0.000  0.000  0.003
    8  0.000  0.002  0.001  0.048  0.000  0.000  0.000  0.000  0.000  0.000  0.000  0.000  0.000  0.000  0.000  0.000  0.051
    9  0.001  0.011  0.008  0.000  0.000  0.000  0.000  0.000  0.000  0.000  0.000  0.000  0.000  0.000  0.000  0.000  0.021
   10  0.000  0.015  0.010  0.008  0.000  0.000  0.000  0.000  0.000  0.000  0.000  0.000  0.000  0.000  0.000  0.000  0.034
   11  0.000  0.002  0.006  0.021  0.000  0.000  0.000  0.000  0.000  0.000  0.000  0.000  0.000  0.000  0.000  0.000  0.029
   12  0.001  0.007  0.001  0.001  0.000  0.000  0.000  0.000  0.000  0.000  0.000  0.000  0.000  0.000  0.000  0.000  0.011
   13  0.000  0.001  0.000  0.002  0.000  0.000  0.000  0.001  0.000  0.000  0.000  0.000  0.000  0.000  0.000  0.000  0.005
   14  0.005  0.000  0.000  0.002  0.000  0.002  0.000  0.001  0.000  0.000  0.000  0.000  0.000  0.000  0.000  0.000  0.011
   15  0.000  0.000  0.000  0.000  0.042  0.010  0.007  0.013  0.001  0.000  0.000  0.000  0.000  0.000  0.000  0.000  0.073
   16  0.003  0.000  0.000  0.000  0.053  0.011  0.005  0.018  0.042  0.000  0.000  0.000  0.000  0.000  0.000  0.000  0.132
   17  0.000  0.000  0.000  0.000  0.018  0.024  0.069  0.087  0.131  0.000  0.000  0.000  0.000  0.000  0.000  0.000  0.330
   18  0.011  0.000  0.001  0.009  0.000  0.000  0.000  0.000  0.000  0.000  0.000  0.000  0.000  0.000  0.000  0.000  0.021
   19  0.000  0.000  0.000  0.003  0.000  0.000  0.001  0.000  0.000  0.000  0.000  0.000  0.000  0.000  0.000  0.000  0.005
   20  0.001  0.000  0.000  0.001  0.000  0.000  0.000  0.000  0.001  0.000  0.000  0.000  0.000  0.000  0.000  0.000  0.003
tot    0.025  0.085  0.101  0.110  0.114  0.047  0.083  0.121  0.177  0.000  0.000  0.000  0.001  0.000  0.001  0.000  0.867
```

The filled states of r²SCAN, per eV and atom, summed from VASP's projections with a Gaussian of standard deviation 0.15 eV, and the two spectra in barns per eV and atom, are below. Rows with next to no filled states are left out.

| Binding energy (eV) | O s | O p | Ga s | Ga p | Ga d | Ir s | Ir p | Ir d | Ir f | Pb s | Pb p | Pb d | At 1.5 keV | At 6 keV |
| --- | --- | --- | --- | --- | --- | --- | --- | --- | --- | --- | --- | --- | --- | --- |
| -0.4 | 0.000 | 0.001 | 0.000 | 0.000 | 0.000 | 0.000 | 0.000 | 0.001 | 0.000 | 0.000 | 0.000 | 0.000 | 21.2 | 0.754 |
| -0.2 | 0.000 | 0.009 | 0.000 | 0.000 | 0.000 | 0.000 | 0.000 | 0.016 | 0.000 | 0.001 | 0.001 | 0.000 | 66.4 | 2.36 |
| 0.0 | 0.001 | 0.032 | 0.000 | 0.000 | 0.000 | 0.000 | 0.001 | 0.056 | 0.001 | 0.003 | 0.002 | 0.000 | 143 | 5.05 |
| 0.2 | 0.001 | 0.037 | 0.000 | 0.000 | 0.000 | 0.000 | 0.001 | 0.073 | 0.001 | 0.003 | 0.003 | 0.000 | 262 | 9.24 |
| 0.4 | 0.001 | 0.074 | 0.001 | 0.001 | 0.001 | 0.001 | 0.001 | 0.166 | 0.001 | 0.003 | 0.007 | 0.001 | 445 | 15.6 |
| 0.6 | 0.002 | 0.128 | 0.002 | 0.002 | 0.001 | 0.001 | 0.002 | 0.280 | 0.002 | 0.004 | 0.011 | 0.002 | 636 | 22.3 |
| 0.8 | 0.002 | 0.130 | 0.002 | 0.002 | 0.001 | 0.001 | 0.003 | 0.290 | 0.002 | 0.004 | 0.011 | 0.002 | 779 | 27.3 |
| 1.0 | 0.002 | 0.138 | 0.002 | 0.003 | 0.002 | 0.002 | 0.004 | 0.353 | 0.002 | 0.004 | 0.012 | 0.002 | 895 | 31.3 |
| 1.2 | 0.002 | 0.146 | 0.003 | 0.004 | 0.002 | 0.003 | 0.004 | 0.424 | 0.002 | 0.005 | 0.012 | 0.003 | 926 | 32.4 |
| 1.4 | 0.002 | 0.108 | 0.003 | 0.003 | 0.002 | 0.002 | 0.003 | 0.343 | 0.002 | 0.004 | 0.009 | 0.002 | 767 | 27 |
| 1.6 | 0.001 | 0.052 | 0.001 | 0.001 | 0.001 | 0.001 | 0.002 | 0.145 | 0.001 | 0.005 | 0.005 | 0.001 | 500 | 17.8 |
| 1.8 | 0.001 | 0.068 | 0.001 | 0.001 | 0.001 | 0.001 | 0.002 | 0.076 | 0.001 | 0.021 | 0.003 | 0.002 | 317 | 11.7 |
| 2.0 | 0.002 | 0.105 | 0.001 | 0.001 | 0.001 | 0.001 | 0.003 | 0.088 | 0.001 | 0.031 | 0.004 | 0.003 | 253 | 9.67 |
| 2.2 | 0.002 | 0.123 | 0.001 | 0.001 | 0.002 | 0.001 | 0.003 | 0.066 | 0.002 | 0.027 | 0.005 | 0.004 | 222 | 8.55 |
| 2.4 | 0.002 | 0.152 | 0.001 | 0.001 | 0.002 | 0.001 | 0.003 | 0.048 | 0.002 | 0.020 | 0.006 | 0.003 | 196 | 7.4 |
| 2.6 | 0.002 | 0.237 | 0.000 | 0.002 | 0.004 | 0.001 | 0.003 | 0.045 | 0.003 | 0.017 | 0.007 | 0.003 | 191 | 6.92 |
| 2.8 | 0.002 | 0.325 | 0.001 | 0.002 | 0.007 | 0.001 | 0.004 | 0.051 | 0.005 | 0.016 | 0.008 | 0.005 | 204 | 7.1 |
| 3.0 | 0.003 | 0.393 | 0.001 | 0.004 | 0.009 | 0.001 | 0.006 | 0.052 | 0.006 | 0.013 | 0.008 | 0.006 | 216 | 7.32 |
| 3.2 | 0.003 | 0.417 | 0.001 | 0.004 | 0.008 | 0.001 | 0.008 | 0.047 | 0.007 | 0.009 | 0.008 | 0.006 | 221 | 7.39 |
| 3.4 | 0.004 | 0.429 | 0.001 | 0.005 | 0.007 | 0.002 | 0.010 | 0.048 | 0.008 | 0.008 | 0.009 | 0.006 | 226 | 7.61 |
| 3.6 | 0.004 | 0.440 | 0.001 | 0.006 | 0.007 | 0.002 | 0.012 | 0.051 | 0.009 | 0.008 | 0.012 | 0.006 | 234 | 7.98 |
| 3.8 | 0.004 | 0.422 | 0.002 | 0.007 | 0.007 | 0.003 | 0.013 | 0.052 | 0.009 | 0.008 | 0.013 | 0.006 | 241 | 8.33 |
| 4.0 | 0.004 | 0.395 | 0.002 | 0.008 | 0.006 | 0.003 | 0.013 | 0.054 | 0.008 | 0.007 | 0.014 | 0.005 | 250 | 8.75 |
| 4.2 | 0.005 | 0.387 | 0.003 | 0.009 | 0.006 | 0.004 | 0.014 | 0.062 | 0.008 | 0.007 | 0.014 | 0.005 | 263 | 9.32 |
| 4.4 | 0.005 | 0.368 | 0.003 | 0.010 | 0.006 | 0.004 | 0.014 | 0.068 | 0.007 | 0.008 | 0.014 | 0.005 | 275 | 9.81 |
| 4.6 | 0.005 | 0.344 | 0.004 | 0.010 | 0.006 | 0.004 | 0.014 | 0.070 | 0.006 | 0.008 | 0.014 | 0.005 | 277 | 9.97 |
| 4.8 | 0.005 | 0.303 | 0.004 | 0.009 | 0.005 | 0.004 | 0.013 | 0.069 | 0.005 | 0.007 | 0.014 | 0.004 | 272 | 9.85 |
| 5.0 | 0.005 | 0.275 | 0.003 | 0.008 | 0.005 | 0.005 | 0.014 | 0.067 | 0.005 | 0.007 | 0.013 | 0.004 | 268 | 9.79 |
| 5.2 | 0.005 | 0.279 | 0.003 | 0.008 | 0.005 | 0.005 | 0.016 | 0.069 | 0.005 | 0.008 | 0.013 | 0.004 | 271 | 9.97 |
| 5.4 | 0.006 | 0.275 | 0.003 | 0.008 | 0.004 | 0.006 | 0.015 | 0.072 | 0.005 | 0.008 | 0.013 | 0.004 | 277 | 10.3 |
| 5.6 | 0.006 | 0.257 | 0.003 | 0.009 | 0.004 | 0.007 | 0.013 | 0.074 | 0.004 | 0.008 | 0.013 | 0.004 | 289 | 10.7 |
| 5.8 | 0.006 | 0.262 | 0.003 | 0.009 | 0.004 | 0.009 | 0.012 | 0.086 | 0.004 | 0.009 | 0.013 | 0.004 | 307 | 11.3 |
| 6.0 | 0.006 | 0.264 | 0.004 | 0.010 | 0.004 | 0.011 | 0.012 | 0.094 | 0.004 | 0.009 | 0.013 | 0.003 | 327 | 12 |
| 6.2 | 0.006 | 0.268 | 0.004 | 0.012 | 0.004 | 0.013 | 0.012 | 0.100 | 0.003 | 0.008 | 0.012 | 0.003 | 343 | 12.6 |
| 6.4 | 0.006 | 0.268 | 0.004 | 0.012 | 0.004 | 0.014 | 0.011 | 0.108 | 0.003 | 0.007 | 0.011 | 0.003 | 347 | 12.7 |
| 6.6 | 0.005 | 0.240 | 0.004 | 0.011 | 0.003 | 0.012 | 0.010 | 0.101 | 0.002 | 0.006 | 0.011 | 0.003 | 333 | 12.2 |
| 6.8 | 0.004 | 0.212 | 0.004 | 0.010 | 0.003 | 0.011 | 0.009 | 0.091 | 0.002 | 0.006 | 0.011 | 0.003 | 310 | 11.4 |
| 7.0 | 0.004 | 0.194 | 0.004 | 0.009 | 0.002 | 0.010 | 0.008 | 0.086 | 0.002 | 0.005 | 0.010 | 0.002 | 294 | 10.8 |
| 7.2 | 0.004 | 0.189 | 0.007 | 0.008 | 0.002 | 0.011 | 0.007 | 0.087 | 0.002 | 0.006 | 0.009 | 0.002 | 292 | 10.8 |
| 7.4 | 0.004 | 0.184 | 0.011 | 0.006 | 0.002 | 0.013 | 0.007 | 0.090 | 0.002 | 0.006 | 0.007 | 0.002 | 294 | 11 |
| 7.6 | 0.004 | 0.180 | 0.015 | 0.004 | 0.002 | 0.015 | 0.005 | 0.094 | 0.001 | 0.007 | 0.005 | 0.002 | 289 | 10.9 |
| 7.8 | 0.004 | 0.161 | 0.015 | 0.003 | 0.001 | 0.016 | 0.004 | 0.086 | 0.001 | 0.008 | 0.003 | 0.001 | 259 | 9.89 |
| 8.0 | 0.004 | 0.116 | 0.015 | 0.002 | 0.001 | 0.012 | 0.003 | 0.058 | 0.001 | 0.009 | 0.002 | 0.001 | 210 | 8.28 |
| 8.2 | 0.004 | 0.082 | 0.017 | 0.001 | 0.001 | 0.006 | 0.002 | 0.033 | 0.001 | 0.017 | 0.001 | 0.001 | 178 | 7.49 |
| 8.4 | 0.005 | 0.103 | 0.022 | 0.002 | 0.001 | 0.007 | 0.002 | 0.038 | 0.001 | 0.039 | 0.002 | 0.001 | 183 | 8.25 |
| 8.6 | 0.005 | 0.117 | 0.018 | 0.001 | 0.002 | 0.011 | 0.002 | 0.048 | 0.001 | 0.061 | 0.002 | 0.001 | 195 | 9.17 |
| 8.8 | 0.005 | 0.096 | 0.013 | 0.001 | 0.002 | 0.009 | 0.001 | 0.039 | 0.001 | 0.064 | 0.001 | 0.001 | 179 | 8.82 |
| 9.0 | 0.004 | 0.054 | 0.007 | 0.001 | 0.001 | 0.004 | 0.001 | 0.017 | 0.001 | 0.062 | 0.001 | 0.001 | 149 | 7.94 |
| 9.2 | 0.004 | 0.047 | 0.005 | 0.001 | 0.001 | 0.003 | 0.001 | 0.011 | 0.001 | 0.081 | 0.001 | 0.001 | 138 | 8.06 |
| 9.4 | 0.005 | 0.061 | 0.005 | 0.001 | 0.002 | 0.004 | 0.001 | 0.014 | 0.001 | 0.124 | 0.001 | 0.001 | 137 | 8.36 |
| 9.6 | 0.004 | 0.046 | 0.003 | 0.001 | 0.001 | 0.003 | 0.001 | 0.010 | 0.001 | 0.099 | 0.001 | 0.001 | 107 | 6.62 |
| 9.8 | 0.001 | 0.010 | 0.001 | 0.000 | 0.000 | 0.000 | 0.000 | 0.002 | 0.000 | 0.021 | 0.000 | 0.000 | 53.4 | 3.34 |
| 10.0 | 0.000 | 0.000 | 0.000 | 0.000 | 0.000 | 0.000 | 0.000 | 0.000 | 0.000 | 0.001 | 0.000 | 0.000 | 15.9 | 0.993 |
| 14.0 | 0.000 | 0.000 | 0.000 | 0.000 | 0.003 | 0.000 | 0.000 | 0.000 | 0.000 | 0.000 | 0.000 | 0.000 | 73.9 | 0.486 |
| 14.2 | 0.004 | 0.001 | 0.000 | 0.000 | 0.070 | 0.000 | 0.000 | 0.000 | 0.000 | 0.000 | 0.000 | 0.001 | 302 | 1.92 |
| 14.4 | 0.018 | 0.006 | 0.000 | 0.000 | 0.397 | 0.000 | 0.001 | 0.001 | 0.000 | 0.001 | 0.000 | 0.003 | 814 | 4.99 |
| 14.6 | 0.026 | 0.010 | 0.000 | 0.000 | 1.091 | 0.000 | 0.001 | 0.002 | 0.000 | 0.001 | 0.000 | 0.006 | 1490 | 8.77 |
| 14.8 | 0.021 | 0.013 | 0.000 | 0.000 | 1.670 | 0.000 | 0.001 | 0.002 | 0.000 | 0.001 | 0.000 | 0.007 | 1830 | 10.4 |
| 15.0 | 0.007 | 0.010 | 0.000 | 0.000 | 1.172 | 0.000 | 0.000 | 0.001 | 0.000 | 0.000 | 0.000 | 0.003 | 1460 | 8.11 |
| 15.2 | 0.001 | 0.003 | 0.000 | 0.000 | 0.288 | 0.000 | 0.000 | 0.000 | 0.000 | 0.000 | 0.000 | 0.000 | 738 | 4 |
| 15.4 | 0.000 | 0.000 | 0.000 | 0.000 | 0.017 | 0.000 | 0.000 | 0.000 | 0.000 | 0.000 | 0.000 | 0.000 | 226 | 1.21 |
| 16.2 | 0.001 | 0.000 | 0.000 | 0.000 | 0.000 | 0.000 | 0.000 | 0.000 | 0.000 | 0.000 | 0.000 | 0.004 | 151 | 5.86 |
| 16.4 | 0.007 | 0.001 | 0.000 | 0.000 | 0.002 | 0.000 | 0.000 | 0.000 | 0.000 | 0.000 | 0.000 | 0.064 | 589 | 23 |
| 16.6 | 0.026 | 0.002 | 0.000 | 0.001 | 0.009 | 0.000 | 0.000 | 0.001 | 0.000 | 0.000 | 0.000 | 0.267 | 1740 | 68.5 |
| 16.8 | 0.040 | 0.005 | 0.000 | 0.001 | 0.010 | 0.001 | 0.001 | 0.002 | 0.000 | 0.000 | 0.000 | 0.759 | 4030 | 159 |
| 17.0 | 0.047 | 0.008 | 0.000 | 0.000 | 0.008 | 0.001 | 0.002 | 0.004 | 0.000 | 0.000 | 0.000 | 2.098 | 6630 | 263 |
| 17.2 | 0.028 | 0.007 | 0.000 | 0.000 | 0.005 | 0.000 | 0.001 | 0.003 | 0.000 | 0.000 | 0.000 | 2.576 | 7080 | 281 |
| 17.4 | 0.008 | 0.003 | 0.000 | 0.000 | 0.002 | 0.000 | 0.000 | 0.001 | 0.000 | 0.000 | 0.000 | 1.070 | 4670 | 185 |
| 17.6 | 0.001 | 0.000 | 0.000 | 0.000 | 0.000 | 0.000 | 0.000 | 0.000 | 0.000 | 0.000 | 0.000 | 0.149 | 1870 | 74.2 |
| 17.8 | 0.000 | 0.000 | 0.000 | 0.000 | 0.000 | 0.000 | 0.000 | 0.000 | 0.000 | 0.000 | 0.000 | 0.006 | 450 | 17.9 |
| 19.2 | 0.003 | 0.000 | 0.000 | 0.000 | 0.000 | 0.000 | 0.000 | 0.000 | 0.000 | 0.000 | 0.000 | 0.000 | 41.9 | 0.901 |
| 19.4 | 0.054 | 0.000 | 0.000 | 0.001 | 0.005 | 0.000 | 0.001 | 0.001 | 0.000 | 0.000 | 0.000 | 0.001 | 145 | 3.21 |
| 19.6 | 0.215 | 0.000 | 0.001 | 0.003 | 0.017 | 0.000 | 0.004 | 0.004 | 0.002 | 0.000 | 0.001 | 0.007 | 342 | 7.83 |
| 19.8 | 0.404 | 0.000 | 0.001 | 0.005 | 0.017 | 0.001 | 0.009 | 0.010 | 0.004 | 0.001 | 0.001 | 0.020 | 609 | 14.4 |
| 20.0 | 0.637 | 0.001 | 0.002 | 0.006 | 0.017 | 0.001 | 0.015 | 0.018 | 0.006 | 0.002 | 0.003 | 0.039 | 860 | 21 |
| 20.2 | 0.737 | 0.001 | 0.002 | 0.007 | 0.019 | 0.002 | 0.016 | 0.024 | 0.006 | 0.004 | 0.004 | 0.052 | 969 | 24 |
| 20.4 | 0.587 | 0.001 | 0.003 | 0.005 | 0.011 | 0.004 | 0.012 | 0.022 | 0.004 | 0.005 | 0.004 | 0.041 | 893 | 22.4 |
| 20.6 | 0.478 | 0.001 | 0.005 | 0.003 | 0.006 | 0.008 | 0.009 | 0.020 | 0.003 | 0.005 | 0.003 | 0.026 | 727 | 18.4 |
| 20.8 | 0.388 | 0.001 | 0.007 | 0.002 | 0.005 | 0.010 | 0.006 | 0.014 | 0.002 | 0.003 | 0.002 | 0.020 | 545 | 13.8 |
| 21.0 | 0.220 | 0.001 | 0.005 | 0.001 | 0.002 | 0.009 | 0.003 | 0.005 | 0.001 | 0.002 | 0.001 | 0.009 | 366 | 9.3 |
| 21.2 | 0.151 | 0.000 | 0.003 | 0.001 | 0.001 | 0.010 | 0.001 | 0.003 | 0.000 | 0.002 | 0.001 | 0.003 | 232 | 5.87 |
| 21.4 | 0.115 | 0.000 | 0.003 | 0.000 | 0.001 | 0.009 | 0.001 | 0.002 | 0.000 | 0.002 | 0.001 | 0.001 | 142 | 3.6 |
| 21.6 | 0.043 | 0.000 | 0.001 | 0.000 | 0.000 | 0.003 | 0.000 | 0.001 | 0.000 | 0.001 | 0.000 | 0.000 | 73 | 1.85 |
| 21.8 | 0.005 | 0.000 | 0.000 | 0.000 | 0.000 | 0.000 | 0.000 | 0.000 | 0.000 | 0.000 | 0.000 | 0.000 | 26 | 0.66 |

The peaks at 1.5 keV are below. A peak's place in LAK is the energy that has the same share of the electrons above it.

| Phase | Binding energy (eV) | In LAK (eV) | Height (b/eV per atom) | Made of |
| --- | --- | --- | --- | --- |
| F1-1 | 1.1 ± <0.1 | 1.1 | 929 | Ir d 95% |
| F1-1 | 6.3 ± <0.1 | 6.3 | 347 | Ir d 71% |
| F1-1 | 14.8 ± 0.1 | 14.9 | 1830 | Ga d 98% |
| F1-1 | 17.1 ± 0.2 | 17.3 | 7260 | Pb d 99% |
| F1-1 | 20.2 ± 0.5 | 20.7 | 969 | O s 72%, Pb d 17% |

### Ir4Pb4O13, a competing phase

In r²SCAN, on a 6×6×6 mesh, the Fermi level is at 6.0578 eV. The settings and the last cycles are below, and then, as a sample of VASP's projections, those of the highest filled band at the first k-point. The atoms are 13 O, 4 Ir, 4 Pb, in that order.

```
ENCUT = 500
ISMEAR = 0
SIGMA = 0.1
METAGGA = R2SCAN
LORBIT = 1
RWIGS = 0.85 1.41 1.45

       N       E                     dE             d eps       ncg     rms          rms(c)
DAV:   6    -0.537748945488E+03    0.61976E-04   -0.54884E-04  5832   0.137E-01    0.109E-01
DAV:   7    -0.537748963666E+03   -0.18177E-04   -0.12427E-04  4832   0.744E-02
   1 F= -.53774896E+03 E0= -.53773789E+03  d E =-.221571E-01

band   105 # energy    5.69476691 # occ.  1.99999972
ion      s     py     pz     px    dxy    dyz    dz2    dxz  x2-y2  fy3x2   fxyz   fyz2    fz3   fxz2   fzx2    fx3    tot
    1  0.000  0.007  0.000  0.000  0.000  0.000  0.000  0.000  0.000  0.000  0.000  0.000  0.000  0.000  0.000  0.000  0.008
    2  0.000  0.000  0.007  0.000  0.000  0.000  0.001  0.000  0.000  0.000  0.000  0.000  0.000  0.000  0.000  0.000  0.008
    3  0.000  0.000  0.000  0.007  0.000  0.000  0.000  0.000  0.000  0.000  0.000  0.000  0.000  0.000  0.000  0.000  0.008
    4  0.002  0.000  0.029  0.000  0.000  0.000  0.000  0.000  0.000  0.000  0.000  0.000  0.000  0.000  0.000  0.000  0.031
    5  0.002  0.000  0.000  0.029  0.000  0.000  0.000  0.000  0.000  0.000  0.000  0.000  0.000  0.000  0.000  0.000  0.031
    6  0.002  0.029  0.000  0.000  0.000  0.000  0.000  0.000  0.000  0.000  0.000  0.000  0.000  0.000  0.000  0.000  0.031
    7  0.000  0.000  0.007  0.000  0.000  0.000  0.001  0.000  0.000  0.000  0.000  0.000  0.000  0.000  0.000  0.000  0.008
    8  0.000  0.007  0.000  0.000  0.000  0.000  0.000  0.000  0.000  0.000  0.000  0.000  0.000  0.000  0.000  0.000  0.008
    9  0.000  0.000  0.000  0.007  0.000  0.000  0.000  0.000  0.000  0.000  0.000  0.000  0.000  0.000  0.000  0.000  0.008
   10  0.002  0.000  0.000  0.029  0.000  0.000  0.000  0.000  0.000  0.000  0.000  0.000  0.000  0.000  0.000  0.000  0.031
   11  0.002  0.000  0.029  0.000  0.000  0.000  0.000  0.000  0.000  0.000  0.000  0.000  0.000  0.000  0.000  0.000  0.031
   12  0.002  0.029  0.000  0.000  0.000  0.000  0.000  0.000  0.000  0.000  0.000  0.000  0.000  0.000  0.000  0.000  0.031
   13  0.007  0.000  0.000  0.000  0.000  0.000  0.000  0.000  0.000  0.000  0.000  0.000  0.000  0.000  0.000  0.000  0.007
   14  0.007  0.000  0.000  0.000  0.034  0.034  0.000  0.034  0.000  0.000  0.000  0.000  0.000  0.000  0.000  0.000  0.111
   15  0.007  0.000  0.000  0.000  0.034  0.034  0.000  0.034  0.000  0.000  0.000  0.000  0.000  0.000  0.000  0.000  0.112
   16  0.007  0.000  0.000  0.000  0.034  0.034  0.000  0.034  0.000  0.000  0.000  0.000  0.000  0.000  0.000  0.000  0.111
   17  0.007  0.000  0.000  0.000  0.034  0.034  0.000  0.034  0.000  0.000  0.000  0.000  0.000  0.000  0.000  0.000  0.111
   18  0.000  0.006  0.006  0.006  0.001  0.001  0.000  0.001  0.000  0.000  0.000  0.000  0.000  0.000  0.000  0.000  0.020
   19  0.000  0.006  0.006  0.006  0.001  0.001  0.000  0.001  0.000  0.000  0.000  0.000  0.000  0.000  0.000  0.000  0.020
   20  0.000  0.006  0.006  0.006  0.001  0.001  0.000  0.001  0.000  0.000  0.000  0.000  0.000  0.000  0.000  0.000  0.020
   21  0.000  0.006  0.006  0.006  0.001  0.001  0.000  0.001  0.000  0.000  0.000  0.000  0.000  0.000  0.000  0.000  0.020
tot    0.050  0.097  0.097  0.097  0.142  0.142  0.002  0.142  0.002  0.000  0.001  0.000  0.000  0.000  0.000  0.000  0.772
```

In LAK, on a 6×6×6 mesh, the Fermi level is at 6.3180 eV. The settings and the last cycles are below, and then, as a sample of VASP's projections, those of the highest filled band at the first k-point. The atoms are 13 O, 4 Ir, 4 Pb, in that order.

```
ENCUT = 500
ISMEAR = 0
SIGMA = 0.1
METAGGA = LAK
LORBIT = 1
RWIGS = 0.85 1.41 1.45

       N       E                     dE             d eps       ncg     rms          rms(c)
DAV:   9     0.333132779281E+03   -0.31301E-04   -0.54374E-05  3936   0.497E-02    0.136E-02
DAV:  10     0.333132779602E+03    0.32080E-06   -0.11529E-05  2776   0.418E-02
   1 F= 0.33313278E+03 E0= 0.33314371E+03  d E =-.218707E-01

band   105 # energy    5.98984711 # occ.  1.99999653
ion      s     py     pz     px    dxy    dyz    dz2    dxz  x2-y2  fy3x2   fxyz   fyz2    fz3   fxz2   fzx2    fx3    tot
    1  0.000  0.009  0.000  0.000  0.000  0.000  0.000  0.000  0.000  0.000  0.000  0.000  0.000  0.000  0.000  0.000  0.010
    2  0.000  0.000  0.009  0.000  0.000  0.000  0.000  0.000  0.000  0.000  0.000  0.000  0.000  0.000  0.000  0.000  0.010
    3  0.000  0.000  0.000  0.009  0.000  0.000  0.000  0.000  0.000  0.000  0.000  0.000  0.000  0.000  0.000  0.000  0.010
    4  0.002  0.000  0.029  0.000  0.000  0.000  0.000  0.000  0.000  0.000  0.000  0.000  0.000  0.000  0.000  0.000  0.031
    5  0.002  0.000  0.000  0.029  0.000  0.000  0.000  0.000  0.000  0.000  0.000  0.000  0.000  0.000  0.000  0.000  0.031
    6  0.002  0.029  0.000  0.000  0.000  0.000  0.000  0.000  0.000  0.000  0.000  0.000  0.000  0.000  0.000  0.000  0.031
    7  0.000  0.000  0.009  0.000  0.000  0.000  0.000  0.000  0.000  0.000  0.000  0.000  0.000  0.000  0.000  0.000  0.010
    8  0.000  0.009  0.000  0.000  0.000  0.000  0.000  0.000  0.000  0.000  0.000  0.000  0.000  0.000  0.000  0.000  0.010
    9  0.000  0.000  0.000  0.009  0.000  0.000  0.000  0.000  0.000  0.000  0.000  0.000  0.000  0.000  0.000  0.000  0.010
   10  0.002  0.000  0.000  0.029  0.000  0.000  0.000  0.000  0.000  0.000  0.000  0.000  0.000  0.000  0.000  0.000  0.031
   11  0.002  0.000  0.029  0.000  0.000  0.000  0.000  0.000  0.000  0.000  0.000  0.000  0.000  0.000  0.000  0.000  0.031
   12  0.002  0.029  0.000  0.000  0.000  0.000  0.000  0.000  0.000  0.000  0.000  0.000  0.000  0.000  0.000  0.000  0.031
   13  0.005  0.000  0.000  0.000  0.000  0.000  0.000  0.000  0.000  0.000  0.000  0.000  0.000  0.000  0.000  0.000  0.005
   14  0.008  0.000  0.000  0.000  0.036  0.036  0.000  0.036  0.000  0.000  0.000  0.000  0.000  0.000  0.000  0.000  0.118
   15  0.008  0.000  0.000  0.000  0.036  0.036  0.000  0.036  0.000  0.000  0.000  0.000  0.000  0.000  0.000  0.000  0.118
   16  0.008  0.000  0.000  0.000  0.036  0.036  0.000  0.036  0.000  0.000  0.000  0.000  0.000  0.000  0.000  0.000  0.118
   17  0.008  0.000  0.000  0.000  0.036  0.036  0.000  0.036  0.000  0.000  0.000  0.000  0.000  0.000  0.000  0.000  0.118
   18  0.000  0.005  0.005  0.005  0.001  0.001  0.000  0.001  0.000  0.000  0.000  0.000  0.000  0.000  0.000  0.000  0.018
   19  0.000  0.005  0.005  0.005  0.001  0.001  0.000  0.001  0.000  0.000  0.000  0.000  0.000  0.000  0.000  0.000  0.018
   20  0.000  0.005  0.005  0.005  0.001  0.001  0.000  0.001  0.000  0.000  0.000  0.000  0.000  0.000  0.000  0.000  0.018
   21  0.000  0.005  0.005  0.005  0.001  0.001  0.000  0.001  0.000  0.000  0.000  0.000  0.000  0.000  0.000  0.000  0.018
tot    0.050  0.096  0.096  0.096  0.150  0.150  0.002  0.150  0.002  0.000  0.001  0.000  0.000  0.000  0.000  0.000  0.792
```

The filled states of r²SCAN, per eV and atom, summed from VASP's projections with a Gaussian of standard deviation 0.15 eV, and the two spectra in barns per eV and atom, are below. Rows with next to no filled states are left out.

| Binding energy (eV) | O s | O p | O d | Ir s | Ir p | Ir d | Ir f | Pb s | Pb p | Pb d | At 1.5 keV | At 6 keV |
| --- | --- | --- | --- | --- | --- | --- | --- | --- | --- | --- | --- | --- |
| -0.4 | 0.000 | 0.001 | 0.000 | 0.000 | 0.000 | 0.001 | 0.000 | 0.000 | 0.000 | 0.000 | 23.7 | 0.852 |
| -0.2 | 0.000 | 0.009 | 0.000 | 0.000 | 0.000 | 0.013 | 0.000 | 0.001 | 0.001 | 0.000 | 90.1 | 3.24 |
| 0.0 | 0.001 | 0.050 | 0.001 | 0.001 | 0.001 | 0.075 | 0.002 | 0.005 | 0.004 | 0.001 | 224 | 8.03 |
| 0.2 | 0.001 | 0.088 | 0.001 | 0.002 | 0.002 | 0.149 | 0.002 | 0.008 | 0.008 | 0.002 | 405 | 14.4 |
| 0.4 | 0.001 | 0.111 | 0.002 | 0.001 | 0.002 | 0.242 | 0.002 | 0.006 | 0.013 | 0.001 | 592 | 20.9 |
| 0.6 | 0.001 | 0.134 | 0.002 | 0.001 | 0.003 | 0.305 | 0.002 | 0.004 | 0.014 | 0.001 | 746 | 26.3 |
| 0.8 | 0.001 | 0.131 | 0.003 | 0.001 | 0.004 | 0.323 | 0.003 | 0.004 | 0.013 | 0.001 | 884 | 31.1 |
| 1.0 | 0.002 | 0.153 | 0.004 | 0.003 | 0.005 | 0.428 | 0.005 | 0.006 | 0.017 | 0.001 | 1010 | 35.4 |
| 1.2 | 0.002 | 0.154 | 0.004 | 0.002 | 0.006 | 0.470 | 0.005 | 0.003 | 0.016 | 0.001 | 998 | 35 |
| 1.4 | 0.003 | 0.096 | 0.003 | 0.001 | 0.004 | 0.330 | 0.003 | 0.001 | 0.008 | 0.001 | 764 | 26.7 |
| 1.6 | 0.002 | 0.033 | 0.001 | 0.000 | 0.001 | 0.132 | 0.001 | 0.000 | 0.002 | 0.000 | 433 | 15.1 |
| 1.8 | 0.001 | 0.009 | 0.000 | 0.000 | 0.000 | 0.040 | 0.000 | 0.000 | 0.000 | 0.000 | 195 | 6.92 |
| 2.0 | 0.000 | 0.017 | 0.000 | 0.000 | 0.000 | 0.015 | 0.000 | 0.005 | 0.001 | 0.000 | 119 | 4.61 |
| 2.2 | 0.001 | 0.101 | 0.000 | 0.000 | 0.001 | 0.042 | 0.002 | 0.032 | 0.006 | 0.001 | 156 | 6.48 |
| 2.4 | 0.001 | 0.203 | 0.001 | 0.000 | 0.003 | 0.072 | 0.005 | 0.054 | 0.010 | 0.003 | 216 | 8.95 |
| 2.6 | 0.002 | 0.267 | 0.001 | 0.001 | 0.004 | 0.063 | 0.007 | 0.042 | 0.008 | 0.003 | 247 | 9.94 |
| 2.8 | 0.003 | 0.394 | 0.001 | 0.001 | 0.009 | 0.067 | 0.010 | 0.034 | 0.008 | 0.005 | 263 | 10.2 |
| 3.0 | 0.004 | 0.496 | 0.001 | 0.002 | 0.014 | 0.068 | 0.014 | 0.027 | 0.009 | 0.006 | 276 | 10.4 |
| 3.2 | 0.005 | 0.519 | 0.001 | 0.002 | 0.019 | 0.068 | 0.014 | 0.022 | 0.009 | 0.006 | 284 | 10.6 |
| 3.4 | 0.005 | 0.467 | 0.001 | 0.003 | 0.019 | 0.066 | 0.013 | 0.019 | 0.011 | 0.006 | 293 | 11 |
| 3.6 | 0.006 | 0.480 | 0.001 | 0.005 | 0.020 | 0.079 | 0.014 | 0.018 | 0.014 | 0.006 | 311 | 11.7 |
| 3.8 | 0.007 | 0.462 | 0.001 | 0.007 | 0.017 | 0.085 | 0.012 | 0.018 | 0.017 | 0.007 | 323 | 12.3 |
| 4.0 | 0.006 | 0.398 | 0.001 | 0.009 | 0.013 | 0.085 | 0.010 | 0.018 | 0.019 | 0.008 | 317 | 12.1 |
| 4.2 | 0.004 | 0.333 | 0.001 | 0.008 | 0.012 | 0.079 | 0.009 | 0.013 | 0.019 | 0.006 | 293 | 11.2 |
| 4.4 | 0.003 | 0.252 | 0.001 | 0.005 | 0.011 | 0.069 | 0.007 | 0.007 | 0.016 | 0.005 | 274 | 10.4 |
| 4.6 | 0.003 | 0.231 | 0.001 | 0.003 | 0.012 | 0.081 | 0.007 | 0.006 | 0.015 | 0.005 | 282 | 10.6 |
| 4.8 | 0.004 | 0.245 | 0.001 | 0.004 | 0.015 | 0.096 | 0.008 | 0.008 | 0.012 | 0.005 | 312 | 11.7 |
| 5.0 | 0.005 | 0.282 | 0.001 | 0.006 | 0.019 | 0.107 | 0.009 | 0.010 | 0.012 | 0.005 | 339 | 12.8 |
| 5.2 | 0.006 | 0.282 | 0.001 | 0.008 | 0.019 | 0.108 | 0.009 | 0.013 | 0.012 | 0.005 | 344 | 13.1 |
| 5.4 | 0.006 | 0.242 | 0.001 | 0.007 | 0.018 | 0.091 | 0.006 | 0.012 | 0.012 | 0.004 | 336 | 12.9 |
| 5.6 | 0.007 | 0.278 | 0.001 | 0.010 | 0.024 | 0.097 | 0.007 | 0.013 | 0.013 | 0.005 | 340 | 13.2 |
| 5.8 | 0.007 | 0.269 | 0.001 | 0.012 | 0.022 | 0.101 | 0.006 | 0.012 | 0.012 | 0.004 | 356 | 13.8 |
| 6.0 | 0.006 | 0.267 | 0.001 | 0.012 | 0.019 | 0.117 | 0.006 | 0.011 | 0.013 | 0.004 | 375 | 14.4 |
| 6.2 | 0.006 | 0.274 | 0.001 | 0.011 | 0.021 | 0.122 | 0.005 | 0.014 | 0.015 | 0.004 | 388 | 14.9 |
| 6.4 | 0.005 | 0.242 | 0.001 | 0.011 | 0.015 | 0.120 | 0.004 | 0.014 | 0.015 | 0.003 | 393 | 15 |
| 6.6 | 0.004 | 0.246 | 0.001 | 0.012 | 0.013 | 0.139 | 0.004 | 0.011 | 0.014 | 0.003 | 387 | 14.6 |
| 6.8 | 0.003 | 0.203 | 0.001 | 0.007 | 0.013 | 0.119 | 0.003 | 0.008 | 0.011 | 0.002 | 355 | 13.3 |
| 7.0 | 0.002 | 0.183 | 0.000 | 0.009 | 0.014 | 0.101 | 0.003 | 0.007 | 0.010 | 0.002 | 305 | 11.5 |
| 7.2 | 0.002 | 0.145 | 0.000 | 0.009 | 0.012 | 0.079 | 0.002 | 0.003 | 0.007 | 0.001 | 263 | 9.94 |
| 7.4 | 0.001 | 0.123 | 0.000 | 0.008 | 0.010 | 0.068 | 0.001 | 0.002 | 0.006 | 0.001 | 265 | 9.98 |
| 7.6 | 0.003 | 0.166 | 0.000 | 0.014 | 0.012 | 0.104 | 0.002 | 0.006 | 0.006 | 0.001 | 333 | 12.5 |
| 7.8 | 0.005 | 0.225 | 0.001 | 0.018 | 0.013 | 0.163 | 0.003 | 0.014 | 0.004 | 0.002 | 424 | 15.8 |
| 8.0 | 0.005 | 0.202 | 0.001 | 0.012 | 0.007 | 0.173 | 0.002 | 0.022 | 0.003 | 0.001 | 483 | 18.1 |
| 8.2 | 0.006 | 0.225 | 0.001 | 0.025 | 0.003 | 0.183 | 0.001 | 0.037 | 0.002 | 0.002 | 489 | 18.9 |
| 8.4 | 0.006 | 0.226 | 0.000 | 0.044 | 0.002 | 0.150 | 0.001 | 0.046 | 0.002 | 0.002 | 430 | 17.7 |
| 8.6 | 0.004 | 0.133 | 0.000 | 0.025 | 0.001 | 0.073 | 0.001 | 0.071 | 0.001 | 0.002 | 327 | 15.1 |
| 8.8 | 0.005 | 0.094 | 0.000 | 0.007 | 0.000 | 0.026 | 0.001 | 0.156 | 0.002 | 0.002 | 238 | 12.9 |
| 9.0 | 0.003 | 0.077 | 0.000 | 0.004 | 0.000 | 0.019 | 0.001 | 0.140 | 0.002 | 0.002 | 173 | 10.3 |
| 9.2 | 0.001 | 0.034 | 0.000 | 0.002 | 0.000 | 0.010 | 0.000 | 0.059 | 0.001 | 0.001 | 121 | 7.48 |
| 9.4 | 0.003 | 0.028 | 0.000 | 0.002 | 0.000 | 0.007 | 0.001 | 0.066 | 0.001 | 0.001 | 98.6 | 6.22 |
| 9.6 | 0.005 | 0.039 | 0.000 | 0.003 | 0.000 | 0.010 | 0.001 | 0.101 | 0.001 | 0.001 | 85.7 | 5.48 |
| 9.8 | 0.001 | 0.013 | 0.000 | 0.001 | 0.000 | 0.003 | 0.000 | 0.034 | 0.000 | 0.000 | 53 | 3.41 |
| 10.0 | 0.000 | 0.001 | 0.000 | 0.000 | 0.000 | 0.000 | 0.000 | 0.002 | 0.000 | 0.000 | 19.2 | 1.23 |
| 16.0 | 0.000 | 0.000 | 0.000 | 0.000 | 0.000 | 0.000 | 0.000 | 0.000 | 0.000 | 0.003 | 108 | 4.2 |
| 16.2 | 0.008 | 0.000 | 0.000 | 0.000 | 0.000 | 0.000 | 0.000 | 0.000 | 0.000 | 0.054 | 337 | 13.2 |
| 16.4 | 0.030 | 0.000 | 0.000 | 0.000 | 0.000 | 0.000 | 0.000 | 0.001 | 0.001 | 0.194 | 767 | 30.1 |
| 16.6 | 0.021 | 0.000 | 0.000 | 0.000 | 0.000 | 0.000 | 0.000 | 0.001 | 0.001 | 0.175 | 1910 | 75.4 |
| 16.8 | 0.028 | 0.002 | 0.000 | 0.000 | 0.001 | 0.003 | 0.000 | 0.000 | 0.000 | 0.775 | 4760 | 189 |
| 17.0 | 0.058 | 0.007 | 0.000 | 0.001 | 0.002 | 0.006 | 0.001 | 0.000 | 0.000 | 2.734 | 8370 | 332 |
| 17.2 | 0.028 | 0.008 | 0.000 | 0.000 | 0.001 | 0.003 | 0.000 | 0.001 | 0.000 | 3.325 | 9210 | 366 |
| 17.4 | 0.006 | 0.005 | 0.000 | 0.000 | 0.000 | 0.000 | 0.000 | 0.001 | 0.000 | 1.505 | 6210 | 247 |
| 17.6 | 0.001 | 0.001 | 0.000 | 0.000 | 0.000 | 0.000 | 0.000 | 0.000 | 0.000 | 0.202 | 2540 | 101 |
| 17.8 | 0.000 | 0.000 | 0.000 | 0.000 | 0.000 | 0.000 | 0.000 | 0.000 | 0.000 | 0.006 | 616 | 24.5 |
| 19.2 | 0.007 | 0.000 | 0.000 | 0.000 | 0.000 | 0.000 | 0.000 | 0.000 | 0.000 | 0.000 | 52.8 | 1.31 |
| 19.4 | 0.061 | 0.000 | 0.000 | 0.000 | 0.003 | 0.001 | 0.002 | 0.000 | 0.000 | 0.002 | 199 | 4.97 |
| 19.6 | 0.277 | 0.000 | 0.000 | 0.000 | 0.014 | 0.007 | 0.006 | 0.000 | 0.001 | 0.014 | 511 | 12.8 |
| 19.8 | 0.732 | 0.001 | 0.000 | 0.001 | 0.034 | 0.029 | 0.014 | 0.001 | 0.002 | 0.036 | 886 | 22.3 |
| 20.0 | 0.898 | 0.001 | 0.000 | 0.001 | 0.035 | 0.054 | 0.013 | 0.002 | 0.003 | 0.042 | 1050 | 26.6 |
| 20.2 | 0.594 | 0.001 | 0.000 | 0.002 | 0.017 | 0.051 | 0.005 | 0.002 | 0.002 | 0.028 | 932 | 23.7 |
| 20.4 | 0.385 | 0.001 | 0.000 | 0.012 | 0.007 | 0.027 | 0.002 | 0.002 | 0.002 | 0.019 | 773 | 20.1 |
| 20.6 | 0.541 | 0.001 | 0.000 | 0.024 | 0.008 | 0.024 | 0.002 | 0.005 | 0.004 | 0.039 | 698 | 18.5 |
| 20.8 | 0.398 | 0.001 | 0.000 | 0.019 | 0.004 | 0.011 | 0.001 | 0.007 | 0.005 | 0.035 | 560 | 15 |
| 21.0 | 0.187 | 0.000 | 0.000 | 0.015 | 0.002 | 0.003 | 0.001 | 0.003 | 0.002 | 0.008 | 346 | 9.27 |
| 21.2 | 0.114 | 0.000 | 0.000 | 0.013 | 0.001 | 0.001 | 0.000 | 0.002 | 0.001 | 0.001 | 176 | 4.65 |
| 21.4 | 0.043 | 0.000 | 0.000 | 0.005 | 0.000 | 0.000 | 0.000 | 0.001 | 0.000 | 0.000 | 77.7 | 2.03 |
| 21.6 | 0.006 | 0.000 | 0.000 | 0.001 | 0.000 | 0.000 | 0.000 | 0.000 | 0.000 | 0.000 | 26.7 | 0.694 |

The peaks at 1.5 keV are below. A peak's place in LAK is the energy that has the same share of the electrons above it.

| Phase | Binding energy (eV) | In LAK (eV) | Height (b/eV per atom) | Made of |
| --- | --- | --- | --- | --- |
| Ir4Pb4O13 | 1.1 ± <0.1 | 1.1 | 1030 | Ir d 96% |
| Ir4Pb4O13 | 6.4 ± 0.1 | 6.3 | 393 | Ir d 77% |
| Ir4Pb4O13 | 8.1 ± 0.1 | 8.0 | 494 | Ir d 83% |
| Ir4Pb4O13 | 17.1 ± 0.2 | 17.3 | 9330 | Pb d 99% |
| Ir4Pb4O13 | 20.0 ± 0.5 | 20.5 | 1050 | O s 74%, Pb d 12% |

### Ga2O3, a competing phase

In r²SCAN, on a 9×5×5 mesh, the highest filled level is at 5.1469 eV. The settings and the last cycles are below, and then, as a sample of VASP's projections, those of the highest filled band at the first k-point. The atoms are 6 O, 4 Ga, in that order.

```
ENCUT = 500
ISMEAR = 0
SIGMA = 0.03
METAGGA = R2SCAN
LORBIT = 1
RWIGS = 0.85 1.22

       N       E                     dE             d eps       ncg     rms          rms(c)
DAV:  15    -0.102561334069E+03    0.13157E-04   -0.38050E-07 10219   0.574E-03    0.454E-03
DAV:  16    -0.102561340565E+03   -0.64962E-05   -0.22857E-07 10336   0.436E-03
   1 F= -.10256134E+03 E0= -.10256134E+03  d E =-.802670E-16

band    44 # energy    5.12805884 # occ.  2.00000000
ion      s     py     pz     px    dxy    dyz    dz2    dxz  x2-y2    tot
    1  0.000  0.000  0.228  0.021  0.000  0.000  0.000  0.000  0.000  0.249
    2  0.000  0.000  0.228  0.021  0.000  0.000  0.000  0.000  0.000  0.249
    3  0.000  0.000  0.043  0.004  0.000  0.000  0.000  0.000  0.000  0.048
    4  0.000  0.000  0.043  0.004  0.000  0.000  0.000  0.000  0.000  0.048
    5  0.000  0.000  0.054  0.016  0.000  0.000  0.000  0.000  0.000  0.070
    6  0.000  0.000  0.054  0.016  0.000  0.000  0.000  0.000  0.000  0.070
    7  0.000  0.000  0.001  0.000  0.000  0.000  0.000  0.001  0.001  0.002
    8  0.000  0.000  0.001  0.000  0.000  0.000  0.000  0.001  0.001  0.002
    9  0.000  0.000  0.000  0.000  0.000  0.000  0.003  0.012  0.001  0.016
   10  0.000  0.000  0.000  0.000  0.000  0.000  0.003  0.012  0.001  0.016
tot    0.001  0.000  0.651  0.083  0.000  0.000  0.005  0.026  0.003  0.770
```

In LAK, on a 9×5×5 mesh, the highest filled level is at 5.3474 eV. The settings and the last cycles are below, and then, as a sample of VASP's projections, those of the highest filled band at the first k-point. The atoms are 6 O, 4 Ga, in that order.

```
ENCUT = 500
ISMEAR = 0
SIGMA = 0.03
METAGGA = LAK
LORBIT = 1
RWIGS = 0.85 1.22

       N       E                     dE             d eps       ncg     rms          rms(c)
DAV:  13     0.414270221533E+01   -0.34451E-04   -0.21344E-06 10147   0.236E-02    0.114E-03
DAV:  14     0.414269424253E+01   -0.79728E-05   -0.11475E-06 10125   0.128E-02
   1 F= 0.41426942E+01 E0= 0.41426942E+01  d E =-.152608E-14

band    44 # energy    5.32352524 # occ.  2.00000000
ion      s     py     pz     px    dxy    dyz    dz2    dxz  x2-y2    tot
    1  0.000  0.000  0.228  0.022  0.000  0.000  0.000  0.000  0.000  0.249
    2  0.000  0.000  0.228  0.022  0.000  0.000  0.000  0.000  0.000  0.249
    3  0.000  0.000  0.042  0.004  0.000  0.000  0.000  0.000  0.000  0.046
    4  0.000  0.000  0.042  0.004  0.000  0.000  0.000  0.000  0.000  0.046
    5  0.000  0.000  0.052  0.017  0.000  0.000  0.000  0.000  0.000  0.070
    6  0.000  0.000  0.052  0.017  0.000  0.000  0.000  0.000  0.000  0.070
    7  0.000  0.000  0.001  0.000  0.000  0.000  0.000  0.001  0.001  0.002
    8  0.000  0.000  0.001  0.000  0.000  0.000  0.000  0.001  0.001  0.002
    9  0.000  0.000  0.000  0.000  0.000  0.000  0.002  0.012  0.001  0.016
   10  0.000  0.000  0.000  0.000  0.000  0.000  0.002  0.012  0.001  0.016
tot    0.001  0.000  0.645  0.087  0.000  0.000  0.005  0.026  0.003  0.767
```

The filled states of r²SCAN, per eV and atom, summed from VASP's projections with a Gaussian of standard deviation 0.15 eV, and the two spectra in barns per eV and atom, are below. Rows with next to no filled states are left out.

| Binding energy (eV) | O s | O p | Ga s | Ga p | Ga d | At 1.5 keV | At 6 keV |
| --- | --- | --- | --- | --- | --- | --- | --- |
| -0.4 | 0.000 | 0.001 | 0.000 | 0.000 | 0.000 | 3.02 | 0.018 |
| -0.2 | 0.000 | 0.032 | 0.000 | 0.000 | 0.001 | 11.7 | 0.0717 |
| 0.0 | 0.000 | 0.185 | 0.000 | 0.001 | 0.007 | 29.6 | 0.189 |
| 0.2 | 0.001 | 0.337 | 0.001 | 0.002 | 0.014 | 56 | 0.376 |
| 0.4 | 0.002 | 0.476 | 0.001 | 0.006 | 0.027 | 89.2 | 0.629 |
| 0.6 | 0.002 | 0.669 | 0.002 | 0.010 | 0.045 | 122 | 0.896 |
| 0.8 | 0.002 | 0.693 | 0.002 | 0.015 | 0.053 | 142 | 1.1 |
| 1.0 | 0.003 | 0.627 | 0.003 | 0.021 | 0.052 | 144 | 1.21 |
| 1.2 | 0.004 | 0.528 | 0.003 | 0.025 | 0.043 | 133 | 1.25 |
| 1.4 | 0.004 | 0.460 | 0.003 | 0.027 | 0.035 | 119 | 1.23 |
| 1.6 | 0.003 | 0.342 | 0.003 | 0.027 | 0.026 | 109 | 1.26 |
| 1.8 | 0.004 | 0.327 | 0.003 | 0.037 | 0.024 | 114 | 1.47 |
| 2.0 | 0.005 | 0.419 | 0.005 | 0.056 | 0.031 | 130 | 1.8 |
| 2.2 | 0.005 | 0.439 | 0.007 | 0.064 | 0.032 | 136 | 1.99 |
| 2.4 | 0.005 | 0.354 | 0.007 | 0.055 | 0.024 | 129 | 1.96 |
| 2.6 | 0.005 | 0.317 | 0.007 | 0.051 | 0.020 | 119 | 1.92 |
| 2.8 | 0.005 | 0.320 | 0.009 | 0.054 | 0.020 | 117 | 1.98 |
| 3.0 | 0.006 | 0.306 | 0.011 | 0.053 | 0.020 | 120 | 2.11 |
| 3.2 | 0.007 | 0.301 | 0.013 | 0.054 | 0.020 | 122 | 2.22 |
| 3.4 | 0.007 | 0.307 | 0.014 | 0.057 | 0.020 | 121 | 2.25 |
| 3.6 | 0.007 | 0.265 | 0.013 | 0.051 | 0.018 | 114 | 2.16 |
| 3.8 | 0.006 | 0.226 | 0.013 | 0.045 | 0.016 | 105 | 2.06 |
| 4.0 | 0.006 | 0.214 | 0.015 | 0.044 | 0.016 | 98 | 2 |
| 4.2 | 0.005 | 0.175 | 0.015 | 0.037 | 0.013 | 90.5 | 1.95 |
| 4.4 | 0.006 | 0.155 | 0.018 | 0.033 | 0.012 | 84.4 | 1.92 |
| 4.6 | 0.005 | 0.143 | 0.017 | 0.031 | 0.011 | 82.1 | 1.98 |
| 4.8 | 0.006 | 0.135 | 0.021 | 0.030 | 0.011 | 85.3 | 2.24 |
| 5.0 | 0.009 | 0.144 | 0.035 | 0.027 | 0.012 | 90.7 | 2.66 |
| 5.2 | 0.008 | 0.120 | 0.042 | 0.017 | 0.010 | 93.6 | 3.04 |
| 5.4 | 0.007 | 0.107 | 0.045 | 0.013 | 0.009 | 101 | 3.57 |
| 5.6 | 0.009 | 0.143 | 0.067 | 0.015 | 0.012 | 121 | 4.49 |
| 5.8 | 0.011 | 0.179 | 0.091 | 0.018 | 0.015 | 141 | 5.4 |
| 6.0 | 0.008 | 0.174 | 0.093 | 0.016 | 0.013 | 146 | 5.79 |
| 6.2 | 0.006 | 0.165 | 0.096 | 0.013 | 0.011 | 137 | 5.6 |
| 6.4 | 0.004 | 0.132 | 0.081 | 0.009 | 0.008 | 116 | 4.91 |
| 6.6 | 0.002 | 0.103 | 0.067 | 0.006 | 0.006 | 89.6 | 3.86 |
| 6.8 | 0.001 | 0.064 | 0.043 | 0.004 | 0.004 | 59.2 | 2.57 |
| 7.0 | 0.001 | 0.024 | 0.017 | 0.001 | 0.002 | 30.4 | 1.32 |
| 7.2 | 0.000 | 0.004 | 0.003 | 0.000 | 0.000 | 11 | 0.48 |
| 11.4 | 0.000 | 0.000 | 0.000 | 0.000 | 0.003 | 78 | 0.48 |
| 11.6 | 0.007 | 0.000 | 0.000 | 0.000 | 0.076 | 295 | 1.81 |
| 11.8 | 0.040 | 0.003 | 0.002 | 0.003 | 0.439 | 712 | 4.3 |
| 12.0 | 0.065 | 0.006 | 0.003 | 0.005 | 0.817 | 1280 | 7.51 |
| 12.2 | 0.056 | 0.009 | 0.004 | 0.005 | 1.046 | 2230 | 12.3 |
| 12.4 | 0.039 | 0.013 | 0.005 | 0.004 | 2.318 | 3920 | 20.7 |
| 12.6 | 0.023 | 0.029 | 0.005 | 0.003 | 4.747 | 5720 | 29.5 |
| 12.8 | 0.012 | 0.068 | 0.006 | 0.003 | 5.236 | 6060 | 31 |
| 13.0 | 0.005 | 0.071 | 0.004 | 0.002 | 3.333 | 4440 | 22.7 |
| 13.2 | 0.001 | 0.022 | 0.001 | 0.001 | 0.849 | 2150 | 11 |
| 13.4 | 0.000 | 0.002 | 0.000 | 0.000 | 0.059 | 659 | 3.36 |
| 13.6 | 0.000 | 0.000 | 0.000 | 0.000 | 0.001 | 122 | 0.621 |
| 17.6 | 0.010 | 0.000 | 0.000 | 0.000 | 0.001 | 114 | 2.03 |
| 17.8 | 0.165 | 0.001 | 0.002 | 0.007 | 0.024 | 357 | 6.34 |
| 18.0 | 0.614 | 0.002 | 0.007 | 0.028 | 0.087 | 683 | 12.2 |
| 18.2 | 0.753 | 0.002 | 0.010 | 0.033 | 0.101 | 889 | 16 |
| 18.4 | 0.710 | 0.001 | 0.016 | 0.031 | 0.086 | 895 | 16.5 |
| 18.6 | 0.615 | 0.001 | 0.024 | 0.027 | 0.064 | 766 | 14.5 |
| 18.8 | 0.426 | 0.001 | 0.024 | 0.017 | 0.035 | 568 | 11.1 |
| 19.0 | 0.252 | 0.001 | 0.019 | 0.009 | 0.015 | 376 | 7.66 |
| 19.2 | 0.161 | 0.000 | 0.015 | 0.005 | 0.007 | 245 | 5.21 |
| 19.4 | 0.133 | 0.000 | 0.015 | 0.003 | 0.004 | 172 | 3.79 |
| 19.6 | 0.099 | 0.000 | 0.013 | 0.002 | 0.002 | 117 | 2.65 |
| 19.8 | 0.040 | 0.000 | 0.006 | 0.000 | 0.001 | 63.4 | 1.46 |
| 20.0 | 0.006 | 0.000 | 0.001 | 0.000 | 0.000 | 23.7 | 0.553 |

The peaks at 1.5 keV are below. A peak's place in LAK is the energy that has the same share of the electrons above it.

| Phase | Binding energy (eV) | In LAK (eV) | Height (b/eV per atom) | Made of |
| --- | --- | --- | --- | --- |
| Ga2O3 | 0.9 ± <0.1 | 0.9 | 145 | Ga d 49%, O p 36%, Ga p 11% |
| Ga2O3 | 2.2 ± <0.1 | 2.2 | 136 | Ga p 37%, Ga d 30%, O p 24% |
| Ga2O3 | 6.0 ± 0.1 | 5.9 | 146 | Ga s 63%, Ga d 12% |
| Ga2O3 | 12.7 ± <0.1 | 12.7 | 6150 | Ga d 99% |
| Ga2O3 | 18.3 ± 0.5 | 18.8 | 914 | O s 82%, Ga d 14% |

### PbO, a competing phase

In r²SCAN, on a 6×5×1 mesh, the highest filled level is at 2.4679 eV. The settings and the last cycles are below, and then, as a sample of VASP's projections, those of the highest filled band at the first k-point. The atoms are 32 O, 32 Pb, in that order.

```
ENCUT = 500
ISMEAR = 0
SIGMA = 0.03
METAGGA = R2SCAN
LORBIT = 1
RWIGS = 0.85 1.45

       N       E                     dE             d eps       ncg     rms          rms(c)
DAV:   6    -0.206540680396E+04    0.93398E-04   -0.64709E-04 12460   0.179E-01    0.421E-02
DAV:   7    -0.206540685801E+04   -0.54049E-04   -0.47410E-04 10880   0.754E-02
   1 F= -.20654069E+04 E0= -.20654069E+04  d E =-.635733E-30

band   352 # energy    2.46794101 # occ.  2.00000000
ion      s     py     pz     px    dxy    dyz    dz2    dxz  x2-y2  fy3x2   fxyz   fyz2    fz3   fxz2   fzx2    fx3    tot
    1  0.000  0.001  0.000  0.008  0.000  0.000  0.000  0.000  0.000  0.000  0.000  0.000  0.000  0.000  0.000  0.000  0.009
    2  0.000  0.000  0.000  0.025  0.000  0.000  0.000  0.000  0.000  0.000  0.000  0.000  0.000  0.000  0.000  0.000  0.026
    3  0.000  0.000  0.000  0.025  0.000  0.000  0.000  0.000  0.000  0.000  0.000  0.000  0.000  0.000  0.000  0.000  0.026
    4  0.000  0.000  0.000  0.025  0.000  0.000  0.000  0.000  0.000  0.000  0.000  0.000  0.000  0.000  0.000  0.000  0.026
    5  0.000  0.000  0.000  0.025  0.000  0.000  0.000  0.000  0.000  0.000  0.000  0.000  0.000  0.000  0.000  0.000  0.026
    6  0.000  0.001  0.000  0.008  0.000  0.000  0.000  0.000  0.000  0.000  0.000  0.000  0.000  0.000  0.000  0.000  0.009
    7  0.000  0.000  0.000  0.025  0.000  0.000  0.000  0.000  0.000  0.000  0.000  0.000  0.000  0.000  0.000  0.000  0.026
    8  0.000  0.000  0.000  0.018  0.000  0.000  0.000  0.000  0.000  0.000  0.000  0.000  0.000  0.000  0.000  0.000  0.019
    9  0.000  0.001  0.000  0.001  0.000  0.000  0.000  0.000  0.000  0.000  0.000  0.000  0.000  0.000  0.000  0.000  0.002
   10  0.000  0.000  0.000  0.025  0.000  0.000  0.000  0.000  0.000  0.000  0.000  0.000  0.000  0.000  0.000  0.000  0.026
   11  0.000  0.001  0.000  0.001  0.000  0.000  0.000  0.000  0.000  0.000  0.000  0.000  0.000  0.000  0.000  0.000  0.002
   12  0.000  0.001  0.000  0.001  0.000  0.000  0.000  0.000  0.000  0.000  0.000  0.000  0.000  0.000  0.000  0.000  0.002
   13  0.000  0.000  0.000  0.018  0.000  0.000  0.000  0.000  0.000  0.000  0.000  0.000  0.000  0.000  0.000  0.000  0.019
   14  0.000  0.001  0.000  0.001  0.000  0.000  0.000  0.000  0.000  0.000  0.000  0.000  0.000  0.000  0.000  0.000  0.002
   15  0.000  0.001  0.000  0.001  0.000  0.000  0.000  0.000  0.000  0.000  0.000  0.000  0.000  0.000  0.000  0.000  0.002
   16  0.000  0.000  0.000  0.018  0.000  0.000  0.000  0.000  0.000  0.000  0.000  0.000  0.000  0.000  0.000  0.000  0.019
   17  0.000  0.001  0.000  0.001  0.000  0.000  0.000  0.000  0.000  0.000  0.000  0.000  0.000  0.000  0.000  0.000  0.002
   18  0.000  0.000  0.000  0.018  0.000  0.000  0.000  0.000  0.000  0.000  0.000  0.000  0.000  0.000  0.000  0.000  0.019
   19  0.000  0.001  0.000  0.008  0.000  0.000  0.000  0.000  0.000  0.000  0.000  0.000  0.000  0.000  0.000  0.000  0.009
   20  0.000  0.000  0.000  0.025  0.000  0.000  0.000  0.000  0.000  0.000  0.000  0.000  0.000  0.000  0.000  0.000  0.026
   21  0.000  0.001  0.000  0.001  0.000  0.000  0.000  0.000  0.000  0.000  0.000  0.000  0.000  0.000  0.000  0.000  0.002
   22  0.000  0.000  0.000  0.018  0.000  0.000  0.000  0.000  0.000  0.000  0.000  0.000  0.000  0.000  0.000  0.000  0.019
   23  0.000  0.001  0.000  0.008  0.000  0.000  0.000  0.000  0.000  0.000  0.000  0.000  0.000  0.000  0.000  0.000  0.009
   24  0.000  0.001  0.000  0.008  0.000  0.000  0.000  0.000  0.000  0.000  0.000  0.000  0.000  0.000  0.000  0.000  0.009
   25  0.000  0.001  0.000  0.001  0.000  0.000  0.000  0.000  0.000  0.000  0.000  0.000  0.000  0.000  0.000  0.000  0.002
   26  0.000  0.000  0.000  0.018  0.000  0.000  0.000  0.000  0.000  0.000  0.000  0.000  0.000  0.000  0.000  0.000  0.019
   27  0.000  0.000  0.000  0.018  0.000  0.000  0.000  0.000  0.000  0.000  0.000  0.000  0.000  0.000  0.000  0.000  0.019
   28  0.000  0.001  0.000  0.008  0.000  0.000  0.000  0.000  0.000  0.000  0.000  0.000  0.000  0.000  0.000  0.000  0.009
   29  0.000  0.001  0.000  0.008  0.000  0.000  0.000  0.000  0.000  0.000  0.000  0.000  0.000  0.000  0.000  0.000  0.009
   30  0.000  0.001  0.000  0.008  0.000  0.000  0.000  0.000  0.000  0.000  0.000  0.000  0.000  0.000  0.000  0.000  0.009
   31  0.000  0.000  0.000  0.025  0.000  0.000  0.000  0.000  0.000  0.000  0.000  0.000  0.000  0.000  0.000  0.000  0.026
   32  0.000  0.000  0.000  0.018  0.000  0.000  0.000  0.000  0.000  0.000  0.000  0.000  0.000  0.000  0.000  0.000  0.019
   33  0.008  0.000  0.000  0.001  0.000  0.000  0.000  0.000  0.001  0.000  0.000  0.000  0.000  0.000  0.000  0.000  0.009
   34  0.002  0.000  0.000  0.000  0.000  0.000  0.000  0.000  0.000  0.000  0.000  0.000  0.000  0.000  0.000  0.000  0.003
   35  0.008  0.000  0.000  0.001  0.000  0.000  0.000  0.000  0.001  0.000  0.000  0.000  0.000  0.000  0.000  0.000  0.009
   36  0.013  0.000  0.000  0.001  0.000  0.000  0.000  0.000  0.001  0.000  0.000  0.000  0.000  0.000  0.000  0.000  0.015
   37  0.015  0.000  0.000  0.001  0.000  0.000  0.000  0.000  0.001  0.000  0.000  0.000  0.000  0.000  0.000  0.000  0.018
   38  0.002  0.000  0.000  0.000  0.000  0.000  0.000  0.000  0.000  0.000  0.000  0.000  0.000  0.000  0.000  0.000  0.003
   39  0.002  0.000  0.000  0.000  0.000  0.000  0.000  0.000  0.000  0.000  0.000  0.000  0.000  0.000  0.000  0.000  0.003
   40  0.013  0.000  0.000  0.001  0.000  0.000  0.000  0.000  0.001  0.000  0.000  0.000  0.000  0.000  0.000  0.000  0.015
   41  0.015  0.000  0.000  0.001  0.000  0.000  0.000  0.000  0.001  0.000  0.000  0.000  0.000  0.000  0.000  0.000  0.018
   42  0.015  0.000  0.000  0.001  0.000  0.000  0.000  0.000  0.001  0.000  0.000  0.000  0.000  0.000  0.000  0.000  0.018
   43  0.015  0.000  0.000  0.001  0.000  0.000  0.000  0.000  0.001  0.000  0.000  0.000  0.000  0.000  0.000  0.000  0.018
   44  0.013  0.000  0.000  0.001  0.000  0.000  0.000  0.000  0.001  0.000  0.000  0.000  0.000  0.000  0.000  0.000  0.015
   45  0.002  0.000  0.000  0.000  0.000  0.000  0.000  0.000  0.000  0.000  0.000  0.000  0.000  0.000  0.000  0.000  0.003
   46  0.008  0.000  0.000  0.001  0.000  0.000  0.000  0.000  0.001  0.000  0.000  0.000  0.000  0.000  0.000  0.000  0.009
   47  0.008  0.000  0.000  0.001  0.000  0.000  0.000  0.000  0.001  0.000  0.000  0.000  0.000  0.000  0.000  0.000  0.009
   48  0.008  0.000  0.000  0.001  0.000  0.000  0.000  0.000  0.001  0.000  0.000  0.000  0.000  0.000  0.000  0.000  0.009
   49  0.000  0.000  0.000  0.000  0.000  0.000  0.000  0.000  0.000  0.000  0.000  0.000  0.000  0.000  0.000  0.000  0.000
   50  0.008  0.000  0.000  0.001  0.000  0.000  0.000  0.000  0.001  0.000  0.000  0.000  0.000  0.000  0.000  0.000  0.009
   51  0.000  0.000  0.000  0.000  0.000  0.000  0.000  0.000  0.000  0.000  0.000  0.000  0.000  0.000  0.000  0.000  0.000
   52  0.000  0.000  0.000  0.000  0.000  0.000  0.000  0.000  0.000  0.000  0.000  0.000  0.000  0.000  0.000  0.000  0.000
   53  0.013  0.000  0.000  0.001  0.000  0.000  0.000  0.000  0.001  0.000  0.000  0.000  0.000  0.000  0.000  0.000  0.015
   54  0.000  0.000  0.000  0.000  0.000  0.000  0.000  0.000  0.000  0.000  0.000  0.000  0.000  0.000  0.000  0.000  0.000
   55  0.002  0.000  0.000  0.000  0.000  0.000  0.000  0.000  0.000  0.000  0.000  0.000  0.000  0.000  0.000  0.000  0.003
   56  0.002  0.000  0.000  0.000  0.000  0.000  0.000  0.000  0.000  0.000  0.000  0.000  0.000  0.000  0.000  0.000  0.003
   57  0.013  0.000  0.000  0.001  0.000  0.000  0.000  0.000  0.001  0.000  0.000  0.000  0.000  0.000  0.000  0.000  0.015
   58  0.008  0.000  0.000  0.001  0.000  0.000  0.000  0.000  0.001  0.000  0.000  0.000  0.000  0.000  0.000  0.000  0.009
   59  0.008  0.000  0.000  0.001  0.000  0.000  0.000  0.000  0.001  0.000  0.000  0.000  0.000  0.000  0.000  0.000  0.009
   60  0.002  0.000  0.000  0.000  0.000  0.000  0.000  0.000  0.000  0.000  0.000  0.000  0.000  0.000  0.000  0.000  0.003
   61  0.013  0.000  0.000  0.001  0.000  0.000  0.000  0.000  0.001  0.000  0.000  0.000  0.000  0.000  0.000  0.000  0.015
   62  0.002  0.000  0.000  0.000  0.000  0.000  0.000  0.000  0.000  0.000  0.000  0.000  0.000  0.000  0.000  0.000  0.003
   63  0.013  0.000  0.000  0.001  0.000  0.000  0.000  0.000  0.001  0.000  0.000  0.000  0.000  0.000  0.000  0.000  0.015
   64  0.013  0.000  0.000  0.001  0.000  0.000  0.000  0.000  0.001  0.000  0.000  0.000  0.000  0.000  0.000  0.000  0.015
tot    0.245  0.023  0.000  0.440  0.000  0.001  0.006  0.001  0.017  0.000  0.000  0.000  0.000  0.002  0.001  0.003  0.741
```

In LAK, on a 6×5×1 mesh, the highest filled level is at 2.7760 eV. The settings and the last cycles are below, and then, as a sample of VASP's projections, those of the highest filled band at the first k-point. The atoms are 32 O, 32 Pb, in that order.

```
ENCUT = 500
ISMEAR = 0
SIGMA = 0.03
METAGGA = LAK
LORBIT = 1
RWIGS = 0.85 1.45

       N       E                     dE             d eps       ncg     rms          rms(c)
DAV:   9     0.150175590723E+04   -0.23116E-03   -0.48475E-04 11052   0.936E-02    0.283E-02
DAV:  10     0.150175593582E+04    0.28589E-04   -0.61959E-05  5992   0.721E-02
   1 F= 0.15017559E+04 E0= 0.15017559E+04  d E =-.117971E-34

band   352 # energy    2.77597492 # occ.  2.00000000
ion      s     py     pz     px    dxy    dyz    dz2    dxz  x2-y2  fy3x2   fxyz   fyz2    fz3   fxz2   fzx2    fx3    tot
    1  0.000  0.001  0.000  0.008  0.000  0.000  0.000  0.000  0.000  0.000  0.000  0.000  0.000  0.000  0.000  0.000  0.009
    2  0.000  0.000  0.000  0.025  0.000  0.000  0.000  0.000  0.000  0.000  0.000  0.000  0.000  0.000  0.000  0.000  0.025
    3  0.000  0.000  0.000  0.025  0.000  0.000  0.000  0.000  0.000  0.000  0.000  0.000  0.000  0.000  0.000  0.000  0.025
    4  0.000  0.000  0.000  0.025  0.000  0.000  0.000  0.000  0.000  0.000  0.000  0.000  0.000  0.000  0.000  0.000  0.025
    5  0.000  0.000  0.000  0.025  0.000  0.000  0.000  0.000  0.000  0.000  0.000  0.000  0.000  0.000  0.000  0.000  0.025
    6  0.000  0.001  0.000  0.008  0.000  0.000  0.000  0.000  0.000  0.000  0.000  0.000  0.000  0.000  0.000  0.000  0.009
    7  0.000  0.000  0.000  0.025  0.000  0.000  0.000  0.000  0.000  0.000  0.000  0.000  0.000  0.000  0.000  0.000  0.025
    8  0.000  0.000  0.000  0.018  0.000  0.000  0.000  0.000  0.000  0.000  0.000  0.000  0.000  0.000  0.000  0.000  0.019
    9  0.000  0.001  0.000  0.001  0.000  0.000  0.000  0.000  0.000  0.000  0.000  0.000  0.000  0.000  0.000  0.000  0.002
   10  0.000  0.000  0.000  0.025  0.000  0.000  0.000  0.000  0.000  0.000  0.000  0.000  0.000  0.000  0.000  0.000  0.025
   11  0.000  0.001  0.000  0.001  0.000  0.000  0.000  0.000  0.000  0.000  0.000  0.000  0.000  0.000  0.000  0.000  0.002
   12  0.000  0.001  0.000  0.001  0.000  0.000  0.000  0.000  0.000  0.000  0.000  0.000  0.000  0.000  0.000  0.000  0.002
   13  0.000  0.000  0.000  0.018  0.000  0.000  0.000  0.000  0.000  0.000  0.000  0.000  0.000  0.000  0.000  0.000  0.019
   14  0.000  0.001  0.000  0.001  0.000  0.000  0.000  0.000  0.000  0.000  0.000  0.000  0.000  0.000  0.000  0.000  0.002
   15  0.000  0.001  0.000  0.001  0.000  0.000  0.000  0.000  0.000  0.000  0.000  0.000  0.000  0.000  0.000  0.000  0.002
   16  0.000  0.000  0.000  0.018  0.000  0.000  0.000  0.000  0.000  0.000  0.000  0.000  0.000  0.000  0.000  0.000  0.019
   17  0.000  0.001  0.000  0.001  0.000  0.000  0.000  0.000  0.000  0.000  0.000  0.000  0.000  0.000  0.000  0.000  0.002
   18  0.000  0.000  0.000  0.018  0.000  0.000  0.000  0.000  0.000  0.000  0.000  0.000  0.000  0.000  0.000  0.000  0.019
   19  0.000  0.001  0.000  0.008  0.000  0.000  0.000  0.000  0.000  0.000  0.000  0.000  0.000  0.000  0.000  0.000  0.009
   20  0.000  0.000  0.000  0.025  0.000  0.000  0.000  0.000  0.000  0.000  0.000  0.000  0.000  0.000  0.000  0.000  0.025
   21  0.000  0.001  0.000  0.001  0.000  0.000  0.000  0.000  0.000  0.000  0.000  0.000  0.000  0.000  0.000  0.000  0.002
   22  0.000  0.000  0.000  0.018  0.000  0.000  0.000  0.000  0.000  0.000  0.000  0.000  0.000  0.000  0.000  0.000  0.019
   23  0.000  0.001  0.000  0.008  0.000  0.000  0.000  0.000  0.000  0.000  0.000  0.000  0.000  0.000  0.000  0.000  0.009
   24  0.000  0.001  0.000  0.008  0.000  0.000  0.000  0.000  0.000  0.000  0.000  0.000  0.000  0.000  0.000  0.000  0.009
   25  0.000  0.001  0.000  0.001  0.000  0.000  0.000  0.000  0.000  0.000  0.000  0.000  0.000  0.000  0.000  0.000  0.002
   26  0.000  0.000  0.000  0.018  0.000  0.000  0.000  0.000  0.000  0.000  0.000  0.000  0.000  0.000  0.000  0.000  0.019
   27  0.000  0.000  0.000  0.018  0.000  0.000  0.000  0.000  0.000  0.000  0.000  0.000  0.000  0.000  0.000  0.000  0.019
   28  0.000  0.001  0.000  0.008  0.000  0.000  0.000  0.000  0.000  0.000  0.000  0.000  0.000  0.000  0.000  0.000  0.009
   29  0.000  0.001  0.000  0.008  0.000  0.000  0.000  0.000  0.000  0.000  0.000  0.000  0.000  0.000  0.000  0.000  0.009
   30  0.000  0.001  0.000  0.008  0.000  0.000  0.000  0.000  0.000  0.000  0.000  0.000  0.000  0.000  0.000  0.000  0.009
   31  0.000  0.000  0.000  0.025  0.000  0.000  0.000  0.000  0.000  0.000  0.000  0.000  0.000  0.000  0.000  0.000  0.025
   32  0.000  0.000  0.000  0.018  0.000  0.000  0.000  0.000  0.000  0.000  0.000  0.000  0.000  0.000  0.000  0.000  0.019
   33  0.008  0.000  0.000  0.001  0.000  0.000  0.000  0.000  0.001  0.000  0.000  0.000  0.000  0.000  0.000  0.000  0.009
   34  0.002  0.000  0.000  0.000  0.000  0.000  0.000  0.000  0.000  0.000  0.000  0.000  0.000  0.000  0.000  0.000  0.003
   35  0.008  0.000  0.000  0.001  0.000  0.000  0.000  0.000  0.001  0.000  0.000  0.000  0.000  0.000  0.000  0.000  0.009
   36  0.013  0.000  0.000  0.001  0.000  0.000  0.000  0.000  0.001  0.000  0.000  0.000  0.000  0.000  0.000  0.000  0.016
   37  0.016  0.000  0.000  0.001  0.000  0.000  0.000  0.000  0.001  0.000  0.000  0.000  0.000  0.000  0.000  0.000  0.019
   38  0.002  0.000  0.000  0.000  0.000  0.000  0.000  0.000  0.000  0.000  0.000  0.000  0.000  0.000  0.000  0.000  0.003
   39  0.002  0.000  0.000  0.000  0.000  0.000  0.000  0.000  0.000  0.000  0.000  0.000  0.000  0.000  0.000  0.000  0.003
   40  0.013  0.000  0.000  0.001  0.000  0.000  0.000  0.000  0.001  0.000  0.000  0.000  0.000  0.000  0.000  0.000  0.016
   41  0.016  0.000  0.000  0.001  0.000  0.000  0.000  0.000  0.001  0.000  0.000  0.000  0.000  0.000  0.000  0.000  0.019
   42  0.016  0.000  0.000  0.001  0.000  0.000  0.000  0.000  0.001  0.000  0.000  0.000  0.000  0.000  0.000  0.000  0.019
   43  0.016  0.000  0.000  0.001  0.000  0.000  0.000  0.000  0.001  0.000  0.000  0.000  0.000  0.000  0.000  0.000  0.019
   44  0.013  0.000  0.000  0.001  0.000  0.000  0.000  0.000  0.001  0.000  0.000  0.000  0.000  0.000  0.000  0.000  0.016
   45  0.002  0.000  0.000  0.000  0.000  0.000  0.000  0.000  0.000  0.000  0.000  0.000  0.000  0.000  0.000  0.000  0.003
   46  0.008  0.000  0.000  0.001  0.000  0.000  0.000  0.000  0.001  0.000  0.000  0.000  0.000  0.000  0.000  0.000  0.009
   47  0.008  0.000  0.000  0.001  0.000  0.000  0.000  0.000  0.001  0.000  0.000  0.000  0.000  0.000  0.000  0.000  0.009
   48  0.008  0.000  0.000  0.001  0.000  0.000  0.000  0.000  0.001  0.000  0.000  0.000  0.000  0.000  0.000  0.000  0.009
   49  0.000  0.000  0.000  0.000  0.000  0.000  0.000  0.000  0.000  0.000  0.000  0.000  0.000  0.000  0.000  0.000  0.000
   50  0.008  0.000  0.000  0.001  0.000  0.000  0.000  0.000  0.001  0.000  0.000  0.000  0.000  0.000  0.000  0.000  0.009
   51  0.000  0.000  0.000  0.000  0.000  0.000  0.000  0.000  0.000  0.000  0.000  0.000  0.000  0.000  0.000  0.000  0.000
   52  0.000  0.000  0.000  0.000  0.000  0.000  0.000  0.000  0.000  0.000  0.000  0.000  0.000  0.000  0.000  0.000  0.000
   53  0.013  0.000  0.000  0.001  0.000  0.000  0.000  0.000  0.001  0.000  0.000  0.000  0.000  0.000  0.000  0.000  0.016
   54  0.000  0.000  0.000  0.000  0.000  0.000  0.000  0.000  0.000  0.000  0.000  0.000  0.000  0.000  0.000  0.000  0.000
   55  0.002  0.000  0.000  0.000  0.000  0.000  0.000  0.000  0.000  0.000  0.000  0.000  0.000  0.000  0.000  0.000  0.003
   56  0.002  0.000  0.000  0.000  0.000  0.000  0.000  0.000  0.000  0.000  0.000  0.000  0.000  0.000  0.000  0.000  0.003
   57  0.013  0.000  0.000  0.001  0.000  0.000  0.000  0.000  0.001  0.000  0.000  0.000  0.000  0.000  0.000  0.000  0.016
   58  0.008  0.000  0.000  0.001  0.000  0.000  0.000  0.000  0.001  0.000  0.000  0.000  0.000  0.000  0.000  0.000  0.009
   59  0.008  0.000  0.000  0.001  0.000  0.000  0.000  0.000  0.001  0.000  0.000  0.000  0.000  0.000  0.000  0.000  0.009
   60  0.002  0.000  0.000  0.000  0.000  0.000  0.000  0.000  0.000  0.000  0.000  0.000  0.000  0.000  0.000  0.000  0.003
   61  0.013  0.000  0.000  0.001  0.000  0.000  0.000  0.000  0.001  0.000  0.000  0.000  0.000  0.000  0.000  0.000  0.016
   62  0.002  0.000  0.000  0.000  0.000  0.000  0.000  0.000  0.000  0.000  0.000  0.000  0.000  0.000  0.000  0.000  0.003
   63  0.013  0.000  0.000  0.001  0.000  0.000  0.000  0.000  0.001  0.000  0.000  0.000  0.000  0.000  0.000  0.000  0.016
   64  0.013  0.000  0.000  0.001  0.000  0.000  0.000  0.000  0.001  0.000  0.000  0.000  0.000  0.000  0.000  0.000  0.016
tot    0.248  0.023  0.000  0.438  0.000  0.001  0.006  0.001  0.016  0.000  0.000  0.000  0.000  0.002  0.000  0.003  0.741
```

The filled states of r²SCAN, per eV and atom, summed from VASP's projections with a Gaussian of standard deviation 0.15 eV, and the two spectra in barns per eV and atom, are below. Rows with next to no filled states are left out.

| Binding energy (eV) | O s | O p | Pb s | Pb p | Pb d | Pb f | At 1.5 keV | At 6 keV |
| --- | --- | --- | --- | --- | --- | --- | --- | --- |
| -0.4 | 0.000 | 0.000 | 0.000 | 0.000 | 0.000 | 0.000 | 3.21 | 0.194 |
| -0.2 | 0.000 | 0.007 | 0.003 | 0.000 | 0.000 | 0.000 | 11.9 | 0.716 |
| 0.0 | 0.000 | 0.036 | 0.018 | 0.003 | 0.002 | 0.000 | 27.7 | 1.67 |
| 0.2 | 0.000 | 0.067 | 0.031 | 0.007 | 0.003 | 0.001 | 45.3 | 2.73 |
| 0.4 | 0.000 | 0.082 | 0.033 | 0.013 | 0.003 | 0.001 | 61 | 3.68 |
| 0.6 | 0.000 | 0.116 | 0.040 | 0.020 | 0.004 | 0.002 | 78.3 | 4.67 |
| 0.8 | 0.000 | 0.149 | 0.043 | 0.030 | 0.004 | 0.003 | 104 | 6 |
| 1.0 | 0.000 | 0.272 | 0.054 | 0.045 | 0.007 | 0.005 | 142 | 7.83 |
| 1.2 | 0.000 | 0.470 | 0.065 | 0.058 | 0.013 | 0.010 | 186 | 9.75 |
| 1.4 | 0.001 | 0.601 | 0.063 | 0.067 | 0.018 | 0.013 | 221 | 11.1 |
| 1.6 | 0.001 | 0.626 | 0.061 | 0.075 | 0.020 | 0.013 | 237 | 11.9 |
| 1.8 | 0.002 | 0.552 | 0.061 | 0.078 | 0.019 | 0.010 | 234 | 11.8 |
| 2.0 | 0.003 | 0.475 | 0.058 | 0.079 | 0.017 | 0.008 | 215 | 11 |
| 2.2 | 0.002 | 0.368 | 0.036 | 0.063 | 0.014 | 0.005 | 189 | 9.45 |
| 2.4 | 0.003 | 0.378 | 0.018 | 0.064 | 0.015 | 0.006 | 171 | 8.24 |
| 2.6 | 0.004 | 0.430 | 0.009 | 0.070 | 0.018 | 0.006 | 160 | 7.37 |
| 2.8 | 0.003 | 0.344 | 0.004 | 0.055 | 0.015 | 0.004 | 138 | 6.23 |
| 3.0 | 0.002 | 0.232 | 0.001 | 0.038 | 0.011 | 0.003 | 116 | 5.2 |
| 3.2 | 0.002 | 0.227 | 0.001 | 0.041 | 0.010 | 0.003 | 114 | 5.17 |
| 3.4 | 0.002 | 0.310 | 0.002 | 0.062 | 0.014 | 0.003 | 129 | 6.03 |
| 3.6 | 0.002 | 0.346 | 0.003 | 0.074 | 0.015 | 0.004 | 142 | 6.78 |
| 3.8 | 0.002 | 0.288 | 0.004 | 0.069 | 0.012 | 0.003 | 148 | 7.21 |
| 4.0 | 0.002 | 0.309 | 0.005 | 0.078 | 0.015 | 0.002 | 158 | 7.8 |
| 4.2 | 0.003 | 0.327 | 0.009 | 0.087 | 0.018 | 0.002 | 164 | 8.18 |
| 4.4 | 0.003 | 0.280 | 0.012 | 0.079 | 0.016 | 0.001 | 145 | 7.38 |
| 4.6 | 0.002 | 0.159 | 0.010 | 0.049 | 0.008 | 0.000 | 105 | 5.45 |
| 4.8 | 0.002 | 0.073 | 0.011 | 0.025 | 0.003 | 0.000 | 64.5 | 3.51 |
| 5.0 | 0.003 | 0.023 | 0.019 | 0.008 | 0.001 | 0.000 | 39.9 | 2.35 |
| 5.2 | 0.004 | 0.006 | 0.021 | 0.001 | 0.000 | 0.000 | 30.1 | 1.92 |
| 5.4 | 0.004 | 0.005 | 0.027 | 0.001 | 0.000 | 0.000 | 28.5 | 1.88 |
| 5.6 | 0.004 | 0.005 | 0.025 | 0.001 | 0.000 | 0.000 | 30.1 | 2.01 |
| 5.8 | 0.004 | 0.006 | 0.026 | 0.001 | 0.000 | 0.000 | 38 | 2.55 |
| 6.0 | 0.007 | 0.011 | 0.049 | 0.002 | 0.000 | 0.000 | 54.8 | 3.69 |
| 6.2 | 0.011 | 0.017 | 0.077 | 0.003 | 0.001 | 0.000 | 71.6 | 4.82 |
| 6.4 | 0.009 | 0.016 | 0.069 | 0.002 | 0.000 | 0.000 | 82.8 | 5.58 |
| 6.6 | 0.011 | 0.019 | 0.084 | 0.002 | 0.001 | 0.000 | 98.1 | 6.61 |
| 6.8 | 0.016 | 0.024 | 0.117 | 0.003 | 0.001 | 0.000 | 120 | 8.09 |
| 7.0 | 0.015 | 0.027 | 0.122 | 0.002 | 0.001 | 0.000 | 145 | 9.9 |
| 7.2 | 0.015 | 0.048 | 0.169 | 0.002 | 0.002 | 0.000 | 180 | 12.4 |
| 7.4 | 0.016 | 0.068 | 0.232 | 0.002 | 0.003 | 0.001 | 216 | 15.2 |
| 7.6 | 0.012 | 0.067 | 0.227 | 0.002 | 0.002 | 0.001 | 251 | 17.9 |
| 7.8 | 0.010 | 0.093 | 0.308 | 0.003 | 0.004 | 0.000 | 295 | 21.3 |
| 8.0 | 0.009 | 0.121 | 0.391 | 0.004 | 0.005 | 0.001 | 315 | 22.9 |
| 8.2 | 0.004 | 0.095 | 0.307 | 0.003 | 0.004 | 0.001 | 267 | 19.4 |
| 8.4 | 0.001 | 0.046 | 0.165 | 0.002 | 0.002 | 0.000 | 171 | 12.5 |
| 8.6 | 0.000 | 0.014 | 0.061 | 0.001 | 0.001 | 0.000 | 83.4 | 6.15 |
| 8.8 | 0.000 | 0.003 | 0.016 | 0.000 | 0.000 | 0.000 | 31 | 2.3 |
| 9.0 | 0.000 | 0.000 | 0.002 | 0.000 | 0.000 | 0.000 | 8.6 | 0.642 |
| 14.6 | 0.000 | 0.000 | 0.000 | 0.000 | 0.001 | 0.000 | 80.1 | 3.05 |
| 14.8 | 0.008 | 0.000 | 0.000 | 0.000 | 0.022 | 0.000 | 352 | 13.4 |
| 15.0 | 0.059 | 0.000 | 0.000 | 0.000 | 0.181 | 0.001 | 972 | 37.2 |
| 15.2 | 0.133 | 0.000 | 0.000 | 0.002 | 0.462 | 0.001 | 1830 | 70.5 |
| 15.4 | 0.158 | 0.000 | 0.002 | 0.004 | 0.685 | 0.001 | 2610 | 101 |
| 15.6 | 0.145 | 0.001 | 0.004 | 0.006 | 0.797 | 0.000 | 3330 | 130 |
| 15.8 | 0.091 | 0.001 | 0.005 | 0.004 | 0.745 | 0.000 | 5520 | 218 |
| 16.0 | 0.044 | 0.002 | 0.005 | 0.002 | 1.717 | 0.000 | 12100 | 480 |
| 16.2 | 0.016 | 0.012 | 0.002 | 0.000 | 6.967 | 0.000 | 21100 | 839 |
| 16.4 | 0.003 | 0.025 | 0.000 | 0.000 | 8.805 | 0.000 | 22700 | 903 |
| 16.6 | 0.000 | 0.011 | 0.000 | 0.000 | 2.728 | 0.000 | 14100 | 562 |
| 16.8 | 0.000 | 0.001 | 0.000 | 0.000 | 0.191 | 0.000 | 4990 | 199 |
| 17.0 | 0.000 | 0.000 | 0.000 | 0.000 | 0.003 | 0.000 | 997 | 39.7 |
| 18.4 | 0.006 | 0.000 | 0.000 | 0.000 | 0.003 | 0.000 | 217 | 6.96 |
| 18.6 | 0.127 | 0.000 | 0.000 | 0.002 | 0.060 | 0.001 | 738 | 23.4 |
| 18.8 | 0.660 | 0.000 | 0.005 | 0.011 | 0.272 | 0.003 | 1480 | 46.4 |
| 19.0 | 1.048 | 0.000 | 0.021 | 0.023 | 0.341 | 0.003 | 1790 | 55.4 |
| 19.2 | 0.716 | 0.000 | 0.033 | 0.017 | 0.147 | 0.001 | 1370 | 41.3 |
| 19.4 | 0.278 | 0.000 | 0.021 | 0.007 | 0.028 | 0.000 | 680 | 20 |
| 19.6 | 0.042 | 0.000 | 0.004 | 0.001 | 0.002 | 0.000 | 226 | 6.42 |
| 19.8 | 0.002 | 0.000 | 0.000 | 0.000 | 0.000 | 0.000 | 49.3 | 1.36 |

The peaks at 1.5 keV are below. A peak's place in LAK is the energy that has the same share of the electrons above it.

| Phase | Binding energy (eV) | In LAK (eV) | Height (b/eV per atom) | Made of |
| --- | --- | --- | --- | --- |
| PbO | 1.7 ± <0.1 | 1.7 | 238 | Pb d 30%, Pb p 28%, Pb s 22%, O p 19% |
| PbO | 4.2 ± <0.1 | 4.2 | 164 | Pb p 43%, Pb d 36%, O p 15% |
| PbO | 8.0 ± <0.1 | 8.0 | 315 | Pb s 89% |
| PbO | 16.3 ± 0.2 | 16.5 | 23400 | Pb d 100% |
| PbO | 19.0 ± 0.5 | 19.5 | 1790 | Pb d 51%, O s 47% |

### Ir, a competing phase

In r²SCAN, on a 17×17×17 mesh, the Fermi level is at 12.6077 eV. The settings and the last cycles are below, and then, as a sample of VASP's projections, those of the highest filled band at the first k-point. The atoms are 1 Ir, in that order.

```
ENCUT = 500
ISMEAR = 0
SIGMA = 0.1
METAGGA = R2SCAN
LORBIT = 1
RWIGS = 1.41

       N       E                     dE             d eps       ncg     rms          rms(c)
DAV:   5    -0.529040521389E+02    0.22402E-05   -0.16403E-05  6472   0.418E-02    0.703E-02
DAV:   6    -0.529040525807E+02   -0.44172E-06   -0.97244E-07  6008   0.794E-03
   1 F= -.52904053E+02 E0= -.52901929E+02  d E =-.424702E-02

band    10 # energy   11.42448981 # occ.  2.00000000
ion      s     py     pz     px    dxy    dyz    dz2    dxz  x2-y2  fy3x2   fxyz   fyz2    fz3   fxz2   fzx2    fx3    tot
    1  0.000  0.000  0.000  0.000  0.000  0.000  0.948  0.000  0.000  0.000  0.000  0.000  0.000  0.000  0.000  0.000  0.948
```

In LAK, on a 17×17×17 mesh, the Fermi level is at 12.8669 eV. The settings and the last cycles are below, and then, as a sample of VASP's projections, those of the highest filled band at the first k-point. The atoms are 1 Ir, in that order.

```
ENCUT = 500
ISMEAR = 0
SIGMA = 0.1
METAGGA = LAK
LORBIT = 1
RWIGS = 1.41

       N       E                     dE             d eps       ncg     rms          rms(c)
DAV:   6     0.507460001287E+02   -0.21930E-04   -0.23786E-05  5992   0.500E-02    0.600E-02
DAV:   7     0.507460009489E+02    0.82024E-06   -0.31156E-06  6576   0.193E-02
   1 F= 0.50746001E+02 E0= 0.50747945E+02  d E =-.388830E-02

band    10 # energy   11.62107285 # occ.  2.00000000
ion      s     py     pz     px    dxy    dyz    dz2    dxz  x2-y2  fy3x2   fxyz   fyz2    fz3   fxz2   fzx2    fx3    tot
    1  0.000  0.000  0.000  0.000  0.000  0.000  0.948  0.000  0.000  0.000  0.000  0.000  0.000  0.000  0.000  0.000  0.948
```

The filled states of r²SCAN, per eV and atom, summed from VASP's projections with a Gaussian of standard deviation 0.15 eV, and the two spectra in barns per eV and atom, are below. Rows with next to no filled states are left out.

| Binding energy (eV) | Ir s | Ir p | Ir d | Ir f | At 1.5 keV | At 6 keV |
| --- | --- | --- | --- | --- | --- | --- |
| -0.4 | 0.000 | 0.000 | 0.005 | 0.000 | 155 | 5.51 |
| -0.2 | 0.001 | 0.005 | 0.097 | 0.002 | 568 | 20.2 |
| 0.0 | 0.007 | 0.025 | 0.537 | 0.010 | 1260 | 44.4 |
| 0.2 | 0.010 | 0.037 | 0.945 | 0.018 | 1750 | 61.7 |
| 0.4 | 0.004 | 0.021 | 0.702 | 0.013 | 1710 | 60.2 |
| 0.6 | 0.002 | 0.016 | 0.475 | 0.009 | 1540 | 54.1 |
| 0.8 | 0.003 | 0.026 | 0.618 | 0.012 | 1680 | 59.3 |
| 1.0 | 0.008 | 0.038 | 0.896 | 0.019 | 1990 | 70.5 |
| 1.2 | 0.012 | 0.050 | 0.911 | 0.020 | 2110 | 75.1 |
| 1.4 | 0.013 | 0.049 | 0.732 | 0.017 | 2090 | 74.8 |
| 1.6 | 0.016 | 0.055 | 0.854 | 0.020 | 2190 | 78.5 |
| 1.8 | 0.014 | 0.059 | 1.012 | 0.022 | 2320 | 82.9 |
| 2.0 | 0.007 | 0.062 | 0.944 | 0.019 | 2220 | 79.3 |
| 2.2 | 0.006 | 0.054 | 0.725 | 0.014 | 1950 | 69.9 |
| 2.4 | 0.010 | 0.046 | 0.614 | 0.012 | 1810 | 65.2 |
| 2.6 | 0.018 | 0.070 | 0.775 | 0.015 | 1880 | 68.5 |
| 2.8 | 0.021 | 0.095 | 0.765 | 0.015 | 2030 | 74 |
| 3.0 | 0.018 | 0.087 | 0.817 | 0.013 | 2240 | 81.4 |
| 3.2 | 0.015 | 0.075 | 1.009 | 0.014 | 2600 | 93.6 |
| 3.4 | 0.018 | 0.075 | 1.243 | 0.016 | 2970 | 107 |
| 3.6 | 0.031 | 0.111 | 1.313 | 0.018 | 3140 | 114 |
| 3.8 | 0.043 | 0.126 | 1.192 | 0.018 | 3030 | 111 |
| 4.0 | 0.035 | 0.118 | 1.069 | 0.017 | 2780 | 102 |
| 4.2 | 0.028 | 0.096 | 0.974 | 0.015 | 2540 | 92.8 |
| 4.4 | 0.024 | 0.081 | 0.895 | 0.014 | 2370 | 86.3 |
| 4.6 | 0.022 | 0.082 | 0.912 | 0.016 | 2260 | 82 |
| 4.8 | 0.019 | 0.066 | 0.824 | 0.015 | 2160 | 78.1 |
| 5.0 | 0.015 | 0.067 | 0.811 | 0.014 | 2090 | 75.5 |
| 5.2 | 0.012 | 0.076 | 0.828 | 0.013 | 2020 | 73.3 |
| 5.4 | 0.011 | 0.074 | 0.724 | 0.010 | 1930 | 69.9 |
| 5.6 | 0.014 | 0.079 | 0.750 | 0.010 | 1790 | 65.2 |
| 5.8 | 0.010 | 0.057 | 0.596 | 0.007 | 1640 | 59.8 |
| 6.0 | 0.018 | 0.047 | 0.571 | 0.007 | 1600 | 58.5 |
| 6.2 | 0.043 | 0.057 | 0.689 | 0.008 | 1700 | 62.3 |
| 6.4 | 0.051 | 0.049 | 0.702 | 0.008 | 1820 | 66.9 |
| 6.6 | 0.072 | 0.049 | 0.731 | 0.008 | 1920 | 71.1 |
| 6.8 | 0.104 | 0.052 | 0.795 | 0.008 | 1990 | 74.5 |
| 7.0 | 0.116 | 0.046 | 0.770 | 0.007 | 1980 | 74.9 |
| 7.2 | 0.144 | 0.049 | 0.708 | 0.005 | 1860 | 71.5 |
| 7.4 | 0.175 | 0.051 | 0.625 | 0.004 | 1630 | 64.1 |
| 7.6 | 0.160 | 0.042 | 0.445 | 0.003 | 1320 | 53.3 |
| 7.8 | 0.149 | 0.032 | 0.339 | 0.002 | 1030 | 42.6 |
| 8.0 | 0.152 | 0.029 | 0.252 | 0.001 | 780 | 33.6 |
| 8.2 | 0.148 | 0.027 | 0.164 | 0.001 | 550 | 24.9 |
| 8.4 | 0.099 | 0.018 | 0.077 | 0.000 | 341 | 16.5 |
| 8.6 | 0.067 | 0.013 | 0.025 | 0.000 | 199 | 10.6 |
| 8.8 | 0.082 | 0.015 | 0.018 | 0.000 | 135 | 8.04 |
| 9.0 | 0.077 | 0.014 | 0.012 | 0.000 | 104 | 6.58 |
| 9.2 | 0.044 | 0.007 | 0.005 | 0.000 | 78.5 | 5.2 |
| 9.4 | 0.051 | 0.007 | 0.004 | 0.000 | 66.3 | 4.55 |
| 9.6 | 0.059 | 0.008 | 0.004 | 0.000 | 61.7 | 4.34 |
| 9.8 | 0.048 | 0.006 | 0.002 | 0.000 | 53.1 | 3.8 |
| 10.0 | 0.034 | 0.003 | 0.001 | 0.000 | 43.6 | 3.18 |
| 10.2 | 0.039 | 0.003 | 0.001 | 0.000 | 39 | 2.88 |
| 10.4 | 0.040 | 0.003 | 0.001 | 0.000 | 34.9 | 2.61 |
| 10.6 | 0.025 | 0.002 | 0.000 | 0.000 | 28.8 | 2.17 |
| 10.8 | 0.027 | 0.001 | 0.000 | 0.000 | 23.5 | 1.79 |
| 11.0 | 0.021 | 0.001 | 0.000 | 0.000 | 18.4 | 1.41 |
| 11.2 | 0.013 | 0.000 | 0.000 | 0.000 | 12.2 | 0.938 |
| 11.4 | 0.006 | 0.000 | 0.000 | 0.000 | 6.36 | 0.489 |

The peaks at 1.5 keV are below. A peak's place in LAK is the energy that has the same share of the electrons above it.

| Phase | Binding energy (eV) | In LAK (eV) | Height (b/eV per atom) | Made of |
| --- | --- | --- | --- | --- |
| Ir | 0.3 ± <0.1 | 0.3 | 1780 | Ir d 98% |
| Ir | 1.8 ± <0.1 | 1.8 | 2320 | Ir d 97% |
| Ir | 3.6 ± 0.1 | 3.7 | 3140 | Ir d 95% |
| Ir | 6.9 ± 0.1 | 7.0 | 2000 | Ir d 92% |

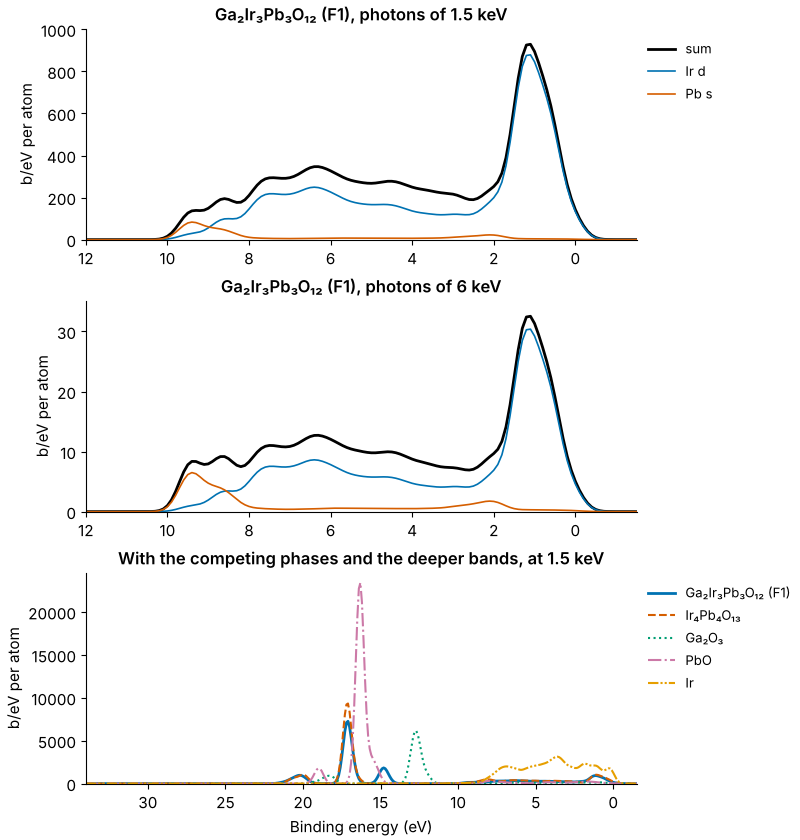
The valence photoemission of Ga2Ir3Pb3O12 (F1) in r²SCAN without spin–orbit coupling, by orbital at two photon energies, and beside its competing phases. Each crystal's energies are counted from its own valence top, or Fermi level if it has no gap, and lines are drawn 0.6 eV wide. The first two panels are scaled to the upper band, so a deeper peak may run off them.

Each is the whole time from the start to the converged result. Like runs can differ several times over from one machine to another.

```
```

## Surface energies, cleavage and equilibrium shape of Ga₂Ir₃Pb₃O₁₂, polymorph F1

### Set-up

The slabs are cut from polymorph F1, in its state F1-1, as DFT relaxed it. All the spins start parallel. No other order or filling of the orbitals was tried in the slabs. No U is applied. Miller indices refer to the conventional P1 cell with a = 5.624, b = 7.240 and c = 7.267 Å, α = 118.9°, β = 93.7° and γ = 104.9°.

A face's energy γ is what it costs to make a unit of its area, found from a slab with two faces: γ = (E_slab − N e_crystal)/2A, where the slab has N atoms and A is the area of one side. It sets which faces a crystal shows, where it cleaves, and how much small particles or thin films pay for their surface.

The many faces and cuts are ranked first in PET-OMat, an open machine-learned potential trained on PBE and PBE+U, with the D3 dispersion correction added. D3 alone treats Ir as Au. The faces tried are the lattice's densest planes and those whose planes of atoms lie furthest apart. Each is cut between every two planes of atoms, through a plane whose atoms can be shared between the two sides, and along the path that breaks the weakest bonds, which needn't be flat. Every slab has the crystal's own composition. The lowest cuts are relaxed with their middle held, first in their own symmetry and then after a random shake of 0.1 Å.

### The ranking in PET-OMat

| Face | Spacing of lattice planes (Å) | Widest empty space between planes of atoms (Å) | Faces of its kind, with their opposites |
| --- | --- | --- | --- |
| (001) | 6.20 | 1.16 | 2 |
| (0 1 −1) | 6.20 | 1.03 | 2 |
| (010) | 5.99 | 1.17 | 2 |
| (100) | 5.30 | 1.25 | 2 |
| (1 −1 0) | 4.84 | 0.92 | 2 |
| (1 0 −1) | 4.56 | 0.75 | 2 |
| (1 −1 1) | 4.29 | 0.71 | 2 |
| (1 1 −1) | 3.81 | 0.80 | 2 |
| (101) | 3.65 | 0.66 | 2 |
| (0 1 −2) | 3.63 | 1.11 | 2 |
| (110) | 3.44 | 1.13 | 2 |

For the cuts that were relaxed the program returned the following, with energies in J/m². Each relaxation has at most 90 steps, and a shake is kept only if it gains over 0.02 J/m² and 4%. A result is rejected if an atom moves over 3 Å, atoms come too close, the slab swells by 2.4 Å or its surface energy falls below −0.03 J/m², which may also drop a real reconstruction. Broken bonds are counted for one surface cell, whose area is given. A bond's cutoff is put in the widest gap among that pair's distances in the crystal, between 1.15 and 1.4 times the shortest, which gives 2.43 Å for Ga–O, 2.46 Å for Ir–O, 3.22 Å for Ir–Pb, 2.89 Å for Pb–O and 4.08 Å for Pb–Pb.

| Face | Atoms | Area (Å²) | Like sides | Broken bonds | Largest move (Å) | As cut | Relaxed | Shaken |
| --- | --- | --- | --- | --- | --- | --- | --- | --- |
| (100) | 60 | 46.1 | no | 3 Ga–O, 1 Ir–O, 3 Pb–O, 1 Pb–Pb, 1 Ir–Pb | 1.48 | 1.536 | 0.848 | 0.848 |
| (100) | 60 | 46.1 | no | 1 Pb–O, 2 Ir–O, 2 Ga–O, 1 Pb–Pb, 1 Ir–Pb | 0.82 | 1.373 | 0.867 | 0.867 |
| (100) | 120 | 92.1 | no | 4 Pb–O, 3 Ir–O, 5 Ga–O, 2 Pb–Pb, 2 Ir–Pb | 0.95 | 1.455 | 0.890 | 0.890 |
| (001) | 60 | 39.3 | no | 2 Ir–O, 1 Ga–O, 5 Pb–O, 3 Pb–Pb | 0.48 | 1.347 | 0.959 | 0.959 |
| (010) | 60 | 40.8 | no | 2 Ir–O, 1 Ga–O, 3 Pb–O, 1 Pb–Pb | 0.30 | 1.289 | 1.051 | 1.051 |
| (1 −1 1) | 80 | 56.9 | no | 3 Ir–O, 5 Pb–O, 2 Ga–O, 2 Pb–Pb | 0.70 | 1.478 | 1.074 | 1.074 |
| (010) | 60 | 40.8 | no | 3 Pb–O, 2 Ir–O, 1 Ga–O, 2 Pb–Pb | 1.31 | 1.555 | 1.145 | 1.145 |
| (100) | 60 | 46.1 | no | 3 Ir–O, 3 Pb–O, 1 Ga–O, 2 Pb–Pb | 2.23 | 1.495 | 1.146 | 1.145 |
| (1 0 −1) | 60 | 53.5 | no | 2 Ga–O, 3 Ir–O, 4 Pb–O, 2 Pb–Pb | 0.65 | 1.439 | 1.162 | 1.162 |
| (101) | 80 | 66.9 | no | 5 Ir–O, 8 Pb–O, 2 Ga–O, 3 Pb–Pb | 2.20 | 2.043 | 1.167 | 1.167 |
| (110) | 80 | 70.9 | no | 5 Ir–O, 6 Pb–O, 2 Ga–O, 3 Pb–Pb | 1.94 | 1.812 | 1.171 | 1.171 |
| (101) | 80 | 66.9 | no | 6 Pb–O, 4 Pb–Pb, 3 Ga–O, 4 Ir–O, 1 Ir–Pb | 1.13 | 1.874 | 1.173 | 1.173 |
| (0 1 −1) | 120 | 78.7 | no | 4 Ir–O, 12 Pb–O, 8 Pb–Pb | 0.29 | 1.364 | 1.175 | 1.175 |
| (0 1 −1) | 60 | 39.4 | no | 2 Ir–O, 6 Pb–O, 4 Pb–Pb | 0.29 | 1.365 | 1.176 | 1.175 |
| (010) | 120 | 81.6 | no | 10 Pb–O, 4 Ir–O, 2 Ga–O, 2 Pb–Pb | 0.35 | 1.585 | 1.179 | 1.179 |
| (010) | 60 | 40.8 | no | 5 Pb–O, 2 Ir–O, 1 Ga–O, 1 Pb–Pb | 0.35 | 1.585 | 1.179 | 1.179 |
| (0 1 −1) | 60 | 39.4 | no | 2 Ir–O, 1 Ir–Pb, 7 Pb–O, 3 Pb–Pb | 0.79 | 1.711 | 1.183 | 1.183 |
| (1 0 −1) | 60 | 53.5 | no | 4 Ir–O, 4 Pb–O, 1 Ga–O, 2 Pb–Pb | 1.05 | 1.722 | 1.190 | 1.190 |
| (1 1 −1) | 80 | 64.0 | no | 8 Pb–O, 3 Pb–Pb, 1 Ir–Pb, 4 Ir–O, 1 Ga–O | 1.97 | 1.819 | 1.206 | 1.206 |
| (1 0 −1) | 120 | 107.0 | no | 6 Ir–O, 9 Pb–O, 5 Ga–O, 4 Pb–Pb | 1.35 | 1.628 | 1.207 | 1.207 |
| (110) | 160 | 141.8 | no | 12 Pb–O, 8 Ir–O, 6 Ga–O, 6 Pb–Pb, 2 Ir–Pb | 1.46 | 1.758 | 1.215 | 1.215 |
| (1 −1 1) | 80 | 56.9 | no | 4 Ga–O, 2 Ir–O, 2 Pb–O, 1 Pb–Pb, 1 Ir–Pb | 0.62 | 1.597 | 1.216 | 1.216 |
| (1 −1 1) | 160 | 113.9 | no | 6 Pb–O, 4 Ir–O, 8 Ga–O, 2 Pb–Pb, 2 Ir–Pb | 0.79 | 1.718 | 1.222 | 1.222 |
| (1 −1 0) | 60 | 50.5 | no | 3 Ga–O, 2 Ir–O, 6 Pb–O, 3 Pb–Pb, 1 Ir–Pb | 0.49 | 1.727 | 1.231 | 1.231 |
| (1 −1 1) | 160 | 113.9 | no | 9 Ga–O, 4 Ir–O, 4 Pb–O, 2 Pb–Pb, 2 Ir–Pb | 1.04 | 1.715 | 1.232 | 1.232 |
| (1 −1 0) | 60 | 50.5 | no | 3 Ir–O, 2 Ga–O, 6 Pb–O, 2 Pb–Pb | 1.51 | 1.873 | 1.235 | 1.235 |
| (0 1 −2) | 80 | 67.3 | no | 6 Pb–Pb, 10 Pb–O, 2 Ga–O, 4 Ir–O | 0.57 | 1.677 | 1.240 | 1.240 |
| (1 0 −1) | 60 | 53.5 | no | 3 Ir–O, 2 Ga–O, 3 Pb–O, 2 Pb–Pb, 1 Ir–Pb | 1.13 | 1.711 | 1.246 | 1.246 |
| (110) | 160 | 141.8 | no | 10 Ir–O, 11 Pb–O, 5 Ga–O, 6 Pb–Pb | 1.57 | 1.736 | 1.249 | 1.249 |
| (0 1 −2) | 80 | 67.3 | no | 3 Ga–O, 4 Ir–O, 4 Pb–O, 3 Pb–Pb | 1.76 | 1.583 | 1.249 | 1.249 |
| (0 1 −2) | 80 | 67.3 | no | 6 Pb–Pb, 12 Pb–O, 1 Ga–O, 4 Ir–O, 1 Ir–Pb | 0.80 | 1.760 | 1.251 | 1.251 |
| (1 −1 1) | 80 | 56.9 | no | 10 Pb–O, 4 Pb–Pb, 1 Ir–Pb, 5 Ir–O | 2.36 | 2.316 | 1.255 | 1.255 |
| (001) | 60 | 39.3 | no | 5 Pb–O, 2 Ir–O, 2 Ga–O, 3 Pb–Pb | 1.77 | 1.869 | 1.264 | 1.264 |
| (110) | 80 | 70.9 | no | 5 Pb–O, 4 Ir–O, 3 Ga–O, 3 Pb–Pb, 1 Ir–Pb | 1.41 | 1.739 | 1.273 | 1.273 |
| (110) | 80 | 70.9 | no | 5 Ir–O, 5 Pb–O, 2 Ga–O, 3 Pb–Pb | 0.78 | 1.666 | 1.276 | 1.276 |
| (1 −1 0) | 60 | 50.5 | no | 3 Ga–O, 2 Ir–O, 7 Pb–O, 2 Pb–Pb | 0.52 | 1.795 | 1.284 | 1.284 |
| (101) | 80 | 66.9 | no | 4 Ga–O, 3 Ir–O, 8 Pb–O, 3 Pb–Pb | 1.59 | 1.863 | 1.289 | 1.289 |
| (0 1 −2) | 80 | 67.3 | no | 4 Ir–O, 11 Pb–O, 7 Pb–Pb, 1 Ga–O | 0.48 | 1.586 | 1.292 | 1.292 |
| (1 1 −1) | 160 | 128.1 | no | 17 Pb–O, 5 Pb–Pb, 1 Ir–Pb, 8 Ir–O, 2 Ga–O | 2.00 | 1.950 | 1.300 | 1.300 |
| (1 −1 0) | 60 | 50.5 | no | 4 Ir–O, 6 Pb–O, 1 Ga–O, 2 Pb–Pb | 1.33 | 1.999 | 1.305 | 1.305 |
| (1 1 −1) | 80 | 64.0 | no | 8 Pb–O, 2 Ga–O, 4 Ir–O, 2 Pb–Pb | 0.87 | 1.837 | 1.314 | 1.314 |
| (101) | 160 | 133.9 | no | 7 Ir–O, 5 Pb–Pb, 15 Pb–O, 7 Ga–O, 2 Ir–Pb | 1.30 | 2.160 | 1.315 | 1.315 |
| (101) | 80 | 66.9 | no | 2 Ir–O, 5 Ga–O, 10 Pb–O, 3 Pb–Pb | 1.57 | 1.975 | 1.327 | 1.327 |
| (1 −1 0) | 60 | 50.5 | no | 6 Pb–O, 3 Ir–O, 2 Ga–O, 2 Pb–Pb | 1.30 | 1.968 | 1.329 | 1.329 |
| (1 1 −1) | 160 | 128.1 | no | 17 Pb–O, 4 Pb–Pb, 2 Ir–Pb, 8 Ir–O, 2 Ga–O | 1.22 | 1.910 | 1.336 | 1.336 |
| (0 1 −2) | 160 | 134.6 | no | 10 Pb–O, 9 Ir–O, 5 Ga–O, 6 Pb–Pb | 1.78 | 1.736 | 1.343 | 1.343 |
| (001) | 120 | 78.7 | no | 10 Pb–O, 4 Ir–O, 4 Ga–O, 6 Pb–Pb | 1.58 | 1.899 | 1.347 | 1.347 |
| (0 1 −2) | 160 | 134.6 | no | 10 Pb–O, 9 Ir–O, 5 Ga–O, 6 Pb–Pb | 1.84 | 1.731 | 1.348 | 1.348 |
| (001) | 120 | 78.7 | no | 10 Pb–O, 4 Ir–O, 4 Ga–O, 6 Pb–Pb | 1.68 | 1.897 | 1.361 | 1.361 |
| (101) | 80 | 66.9 | no | 3 Ga–O, 4 Ir–O, 7 Pb–O, 2 Pb–Pb, 1 Ir–Pb | 1.39 | 2.162 | 1.402 | 1.401 |
| (1 0 −1) | 60 | 53.5 | no | 8 Pb–O, 3 Ir–O, 2 Ga–O, 2 Pb–Pb | 2.02 | 2.148 | 1.419 | 1.419 |
| (1 −1 0) | 120 | 100.9 | no | 12 Pb–O, 5 Ir–O, 5 Ga–O, 4 Pb–Pb | 1.50 | 2.075 | 1.457 | 1.457 |

A face's best cut is its lowest, though a tie within 5% goes to one with like sides, and then to the one with fewest atoms.

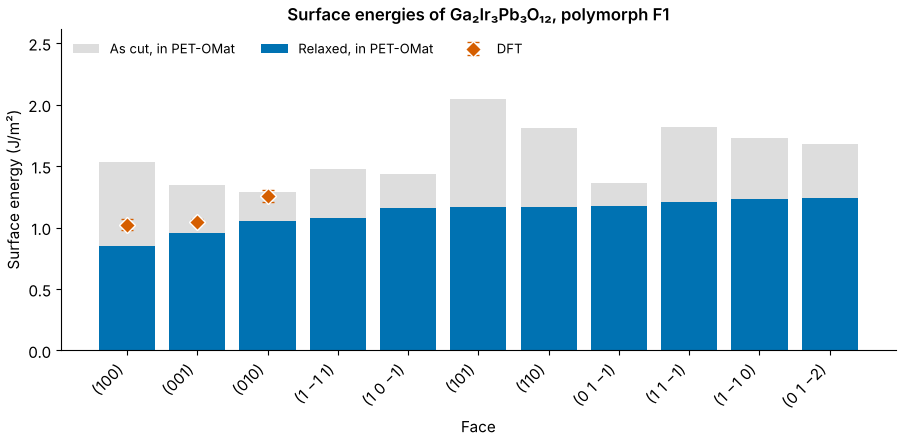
The energy of each face's best cut, before and after relaxing in PET-OMat, and in DFT for the faces that were run there, with their numerical errors where those are larger than the markers.

### The equilibrium shape

By Wulff's construction, the shape of least surface energy for its volume has each face at a distance from the centre in proportion to its γ. A face whose plane lies outside the others' doesn't appear. Where a slab's sides differ, both get their mean energy.

| Face | γ (J/m²) | Share of the area |
| --- | --- | --- |
| (100) | 0.848 | 25% |
| (001) | 0.959 | 21% |
| (010) | 1.051 | 18% |
| (1 −1 1) | 1.074 | 10% |
| (1 0 −1) | 1.162 | 6% |
| (101) | 1.167 | none |
| (110) | 1.171 | none |
| (0 1 −1) | 1.176 | 11% |
| (1 1 −1) | 1.206 | 3% |
| (1 −1 0) | 1.231 | 6% |
| (0 1 −2) | 1.240 | under 1% |

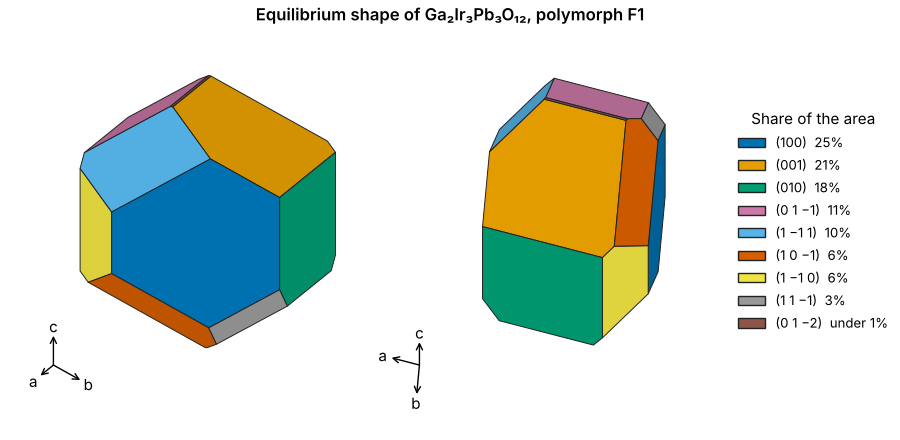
The equilibrium shape by Wulff's construction from PET-OMat's surface energies, seen from two directions. Faces that symmetry makes equal share a colour with their opposites, and the arrows are the cell's edges.

The mean over the area is Σ share × γ = 1.020 J/m², and the faces' spread about it is 12% of that. With the distances in units of γ, the shape has an area of 18.09 and a volume of 6.15, so its shape factor A/V^(2/3) is 5.39, against (36π)^(1/3) = 4.84 for a sphere. The crystal has 12.20 Å³ an atom, so a particle whose volume is that of a cube of side L has a surface energy per atom of 63.66 meV/Å² × 5.39 × 12.20 Å³/L, which is 84 meV for 5 nm, 21 meV for 20 nm and 4 meV for 100 nm.

### Slabs in DFT

The faces (100), (001) and (010) are calculated in r²SCAN+rVV10, in VASP with a 600 eV cutoff. As it is calculated here, without U, the crystal is a metal, so its levels are smeared by a Gaussian of 0.1 eV, and the energies used are energy(sigma->0). Each run starts from PET-OMat's slab. After each DFT point, the next geometry is the least of PET-OMat's energy with its slope corrected to DFT's forces, within 0.2 Å.

#### The (100) face

The slab has 60 atoms in 3 repeats of the crystal, and as cut is 15.8 Å thick between its outermost atoms, with 14.4 Å of vacuum. Its surface cell is 7.240 by 7.267 Å at 118.9°, with an area of 46.07 Å², and its k-mesh is 5×5×1. The cut breaks 3 Ga–O bonds, 1 Ir–O bond, 3 Pb–O bonds, 1 Pb–Pb bond and 1 Ir–Pb bond in each surface cell. For speed the projectors are applied in real space, here and in the crystal's run. Its two sides differ, so a dipole correction is applied, and the energy is the mean of the two. The 22 atoms nearest the middle are held.

The crystal itself is calculated first, in a cell with the same surface vectors and a 5×5×6 mesh, so that errors of the mesh cancel. VASP printed:

```
  FREE ENERGIE OF THE ION-ELECTRON SYSTEM (eV)
  ---------------------------------------------------
  free  energy   TOTEN  =      -441.32399224 eV

  energy  without entropy=     -441.29311230  energy(sigma->0) =     -441.30855227

 POSITION                                       TOTAL-FORCE (eV/Angst)
 -----------------------------------------------------------------------------------
      1.36073      2.55746      3.26865         0.002377     -0.000944      0.005993
      3.67903      1.03891      4.67504        -0.001193     -0.003066     -0.003781
     -0.75939      1.37881      4.60291        -0.001367      0.001789     -0.005319
      5.00593      0.62222      2.02653         0.019464      0.002393     -0.002417
     -1.80829      4.25307      4.53090         0.001700      0.001905     -0.004438
      0.99560      4.83935      4.58831        -0.001570     -0.001143     -0.000176
      1.45329      4.41322      0.93830        -0.007713     -0.002840      0.002978
      2.84666      1.85422      0.82630        -0.018353      0.024745      0.003036
     -4.09749      5.38555      3.18190         0.004628     -0.000056     -0.002257
      4.36715      4.43717      0.62300        -0.018956      0.008915      0.008591
     -0.76958      3.16232      2.03726         0.018741      0.000316     -0.005517
      0.65568      0.61373      1.41026        -0.020911      0.029914      0.030880
     -0.19856      3.31582      4.15506        -0.009598     -0.001858     -0.009175
      5.17269      0.12356      3.93584         0.003371      0.005852      0.019883
      4.63530      2.55883      1.35615        -0.007261     -0.015226     -0.002714
      1.00288      2.51520      1.32502         0.023408     -0.029335     -0.012614
      2.92151      5.73525      1.24452         0.012372     -0.025175     -0.008357
      1.31235      0.27066      3.89878        -0.007447      0.001421     -0.000575
      3.56153      3.15647      3.70100         0.004282      0.002756     -0.003340
     -0.59312      5.58963      1.42258         0.004026     -0.000362     -0.010682
 -----------------------------------------------------------------------------------
    total drift:                               -0.005510      0.004152      0.009561
```

Its 20 atoms have −441.3086 eV, or −22.06543 eV each, and its largest force is 0.048 eV/Å. Those leftover forces are taken off the slab's, and the work that they do is added back to its energy, so that only the face moves the atoms.

The slab's point 1:

```
       N       E                     dE             d eps       ncg     rms          rms(c)
DAV:   1    -0.131773891498E+04   -0.13177E+04   -0.64131E-04 17805   0.416E-02    0.117E-01
DAV:   2    -0.131773906510E+04   -0.15011E-03   -0.70580E-04 15345   0.885E-02    0.121E-01
DAV:   3    -0.131773912534E+04   -0.60246E-04   -0.68043E-04 13815   0.908E-02    0.108E-01
DAV:   4    -0.131773937261E+04   -0.24727E-03   -0.31921E-04 25230   0.447E-02    0.105E-01
DAV:   5    -0.131773938694E+04   -0.14330E-04   -0.15154E-05 15345   0.152E-02
   1 F= -.13177394E+04 E0= -.13177018E+04  d E =-.751744E-01  mag=     2.3024

  FREE ENERGIE OF THE ION-ELECTRON SYSTEM (eV)
  ---------------------------------------------------
  free  energy   TOTEN  =     -1317.73938694 eV

  energy  without entropy=    -1317.66421250  energy(sigma->0) =    -1317.70179972

 dipolmoment           0.000000      0.000000      0.245895 electrons x Angstroem

 POSITION                                       TOTAL-FORCE (eV/Angst)
 -----------------------------------------------------------------------------------
      0.88800      2.69909      6.91534        -0.160632      0.109162      0.533332
     -1.83280      4.30648      8.18949         0.232904     -0.092004      0.225065
      1.13411      5.02405      8.49319        -0.096170      0.031458      0.301890
      6.19845      1.33913      8.55307        -0.084321     -0.053076      0.211201
      3.32251      1.20149      7.18554         0.119773     -0.028981      0.353987
      2.88501      3.19010      9.73981         0.083147     -0.097936      0.297693
      1.39931      0.71463      9.80963         0.086856     -0.088982      0.075362
     -0.00603      3.22914     10.08703         0.069119      0.019309     -0.081887
      2.95046      5.77650     10.69898         0.072157      0.053035     -0.079387
      0.04896      5.79074     11.24556        -0.006970      0.016384      0.116028
      5.00195      1.93144     11.24409        -0.075870     -0.108787      0.074690
      1.69784      4.17351     12.42128        -0.026084      0.114365     -0.297721
     -0.08379      1.34543     12.50804        -0.107160     -0.049282     -0.572316
      3.98703      3.04104     13.77028         0.213279      0.121198     -0.044916
     -0.44892      3.62732     13.82769        -0.009080      0.060705      0.138558
      5.03593      0.16677     13.84229         0.012499     -0.029338      0.025246
     -1.27442      6.19033     13.91442        -0.127026     -0.275769      0.260052
      1.47811      2.01310     15.16041        -0.104001     -0.048530      0.638531
      3.68853      5.79362     15.36372         0.012993      0.020363      0.121119
      5.80410      1.98915     15.47572         0.003266     -0.032379      0.091253
      1.49755      4.55312     15.94768         0.017670      0.044695      0.011872
     -1.39204      4.56161     16.56394         0.103061     -0.106911      0.514260
      3.58122      0.73825     16.57468        -0.165514     -0.118773     -0.323465
      0.25332      2.96148     17.71932         0.101715     -0.079746     -0.094788
      5.71154      0.13339     17.80607        -0.052471      0.239174      0.531828
      2.63718      1.77223     19.24561         0.095414      0.032443     -0.088264
      5.57434      2.37325     19.40374        -0.098860      0.126570     -0.115117
      0.17146      5.22588     19.29366         0.064185     -0.021105      0.241888
     -2.69769      4.92853     19.22360        -0.156820     -0.075306      0.514066
      0.19076      0.63271     20.61950        -0.011115      0.008983      0.049713
      2.37821      4.44339     20.80044        -0.009702     -0.111933     -0.156470
      4.48431      0.61193     20.89407         0.102218      0.071924     -0.149684
      0.18936      3.18068     21.55927         0.036982      0.029305      0.239840
      4.56048      3.23225     21.86768        -0.011460      0.105815      0.030264
     -1.24320      5.64324     21.84119        -0.212755     -0.373900     -0.351532
      6.14965      1.12245     23.00368        -0.005928      0.572992     -0.684728
      4.46900      0.55869      8.46663         0.039150      0.022927     -0.094117
     -0.20043      3.49389      8.11565        -0.034325     -0.043461      0.032915
      0.21923      5.27499     13.17522        -0.093256     -0.067912     -0.221798
      5.59677      2.10379     13.39444         0.094930      0.068837     -0.247540
     -1.16311      3.99397     18.54440         0.090184     -0.015674      0.016708
      4.29730      0.91816     18.90489        -0.035453     -0.034169      0.234462
      1.49372      4.53141     10.48394        -0.169437     -0.096624     -0.069268
     -0.45741      1.30810     10.52255        -0.020822      0.135726     -0.035163
      3.18599      1.33579     10.50332         0.239135      0.184694     -0.477766
      0.03248      3.31118     15.78194         0.172229     -0.133856     -0.084319
      5.35369      0.09113     15.86244        -0.315960     -0.033609      0.415171
      1.74627      0.13476     15.89357         0.284791      0.356845      0.101104
      5.97527      1.90910     21.39326        -0.294052     -0.781615     -0.102144
      0.50273      5.04924     21.25934        -0.094004      0.308124     -0.616710
      4.27286      5.03950     21.19237         0.476367      0.077082     -0.774615
      3.04027      3.47588      7.26164        -0.140402     -0.143445     -0.020491
      1.06957      0.45641      7.38813         0.130334      0.103424     -0.129130
     -2.13186      4.43635     10.38417        -0.097131      0.011529     -0.229740
      2.11701      1.94443     12.94038        -0.291273      0.128000     -0.064116
      3.59874      5.42209     13.13816         0.114734      0.022716     -0.205029
      3.75769      3.16556     15.95999        -0.072676     -0.132369     -0.061948
      0.72404      0.76207     18.33692         0.097592     -0.008281      0.053498
      2.21865      4.14967     18.51845         0.001095     -0.027777      0.119609
      2.39390      1.85472     21.56820         0.012953      0.113745     -0.097033
 -----------------------------------------------------------------------------------
    total drift:                               -0.005029     -0.008196     -0.018809
```

The slab's point 2, which is its lowest:

```
       N       E                     dE             d eps       ncg     rms          rms(c)
DAV:   1    -0.126527275479E+04   -0.12653E+04   -0.60769E+03 24900   0.255E+02    0.838E+01
DAV:   2    -0.132076103204E+04   -0.55488E+02   -0.52662E+02 33555   0.783E+01    0.337E+01
DAV:   3    -0.133230609789E+04   -0.11545E+02   -0.15346E+02 35895   0.382E+01    0.465E+01
DAV:   4    -0.131738906942E+04    0.14917E+02   -0.11444E+02 36180   0.222E+01    0.184E+01
DAV:   5    -0.131792278359E+04   -0.53371E+00   -0.33346E+00 33660   0.549E+00    0.168E+01
DAV:   6    -0.131800822429E+04   -0.85441E-01   -0.44901E-01 33960   0.200E+00    0.135E+01
DAV:   7    -0.131803748449E+04   -0.29260E-01   -0.50755E-01 31440   0.249E+00    0.974E+00
DAV:   8    -0.131802004736E+04    0.17437E-01   -0.79612E-01 34260   0.251E+00    0.659E+00
DAV:   9    -0.131803667052E+04   -0.16623E-01   -0.30538E-01 29565   0.146E+00    0.434E+00
DAV:  10    -0.131805971197E+04   -0.23041E-01   -0.93856E-02 31230   0.981E-01    0.247E+00
DAV:  11    -0.131806920374E+04   -0.94918E-02   -0.42255E-02 31365   0.545E-01    0.145E+00
DAV:  12    -0.131807321015E+04   -0.40064E-02   -0.77204E-03 33735   0.298E-01    0.123E+00
DAV:  13    -0.131807628980E+04   -0.30797E-02   -0.10209E-02 30960   0.339E-01    0.693E-01
DAV:  14    -0.131807717468E+04   -0.88488E-03   -0.42605E-03 34590   0.196E-01    0.488E-01
DAV:  15    -0.131807745594E+04   -0.28125E-03   -0.28164E-03 32520   0.162E-01    0.342E-01
DAV:  16    -0.131807776253E+04   -0.30659E-03   -0.98469E-04 29955   0.704E-02    0.319E-01
DAV:  17    -0.131807761957E+04    0.14296E-03   -0.12673E-04 19995   0.341E-02    0.320E-01
DAV:  18    -0.131807745060E+04    0.16898E-03   -0.16344E-04 17640   0.248E-02    0.319E-01
DAV:  19    -0.131807701872E+04    0.43188E-03   -0.90785E-04 22170   0.338E-02    0.311E-01
DAV:  20    -0.131807588199E+04    0.11367E-02   -0.10735E-02 22440   0.913E-02    0.255E-01
DAV:  21    -0.131807613022E+04   -0.24823E-03   -0.23144E-03 29370   0.104E-01    0.177E-01
DAV:  22    -0.131807625854E+04   -0.12833E-03   -0.67499E-04 29820   0.649E-02    0.104E-01
DAV:  23    -0.131807638863E+04   -0.13008E-03   -0.13003E-03 26220   0.549E-02    0.872E-02
DAV:  24    -0.131807648473E+04   -0.96102E-04   -0.78698E-05 20415   0.310E-02    0.562E-02
DAV:  25    -0.131807662448E+04   -0.13975E-03   -0.65008E-05 15375   0.229E-02    0.377E-02
DAV:  26    -0.131807680363E+04   -0.17914E-03   -0.87324E-05 17910   0.250E-02    0.221E-02
DAV:  27    -0.131807689574E+04   -0.92114E-04   -0.47961E-05 16170   0.227E-02    0.195E-02
DAV:  28    -0.131807697960E+04   -0.83863E-04   -0.57999E-05 16725   0.209E-02    0.211E-02
DAV:  29    -0.131807704374E+04   -0.64134E-04   -0.34838E-05 16005   0.199E-02    0.149E-02
DAV:  30    -0.131807709515E+04   -0.51414E-04   -0.63611E-05 19170   0.197E-02    0.123E-02
DAV:  31    -0.131807710584E+04   -0.10684E-04   -0.10470E-05 15060   0.148E-02
   1 F= -.13180771E+04 E0= -.13180425E+04  d E =-.692651E-01  mag=     2.0510

  FREE ENERGIE OF THE ION-ELECTRON SYSTEM (eV)
  ---------------------------------------------------
  free  energy   TOTEN  =     -1318.07710584 eV

  energy  without entropy=    -1318.00784073  energy(sigma->0) =    -1318.04247328

 dipolmoment           0.000000      0.000000      0.255855 electrons x Angstroem

 POSITION                                       TOTAL-FORCE (eV/Angst)
 -----------------------------------------------------------------------------------
      0.91691      2.68455      7.08721         0.030137     -0.031092     -0.054072
     -1.83306      4.29703      8.25843        -0.028467      0.003906      0.002520
      1.09629      5.03390      8.55106         0.035008      0.017122     -0.022383
      6.21415      1.34969      8.58294         0.006320      0.023696     -0.044080
      3.35280      1.23268      7.27045        -0.033321      0.003926     -0.035114
      2.91157      3.20361      9.79829        -0.022500     -0.016488      0.003058
      1.42285      0.69769      9.83198        -0.010629      0.060368     -0.016767
     -0.00550      3.23444     10.15054         0.002595     -0.012650     -0.001468
      2.96029      5.77756     10.67376        -0.054029      0.037174      0.079811
      0.05118      5.80042     11.25994         0.041306     -0.016670     -0.026326
      5.00983      1.91847     11.27476         0.016992      0.029300     -0.023746
      1.69784      4.17351     12.42128         0.074197      0.094582     -0.011694
     -0.08379      1.34543     12.50804         0.020992     -0.102924     -0.317230
      3.98703      3.04104     13.77028         0.182871      0.131407      0.017634
     -0.44892      3.62732     13.82769        -0.007365      0.060337      0.122972
      5.03593      0.16677     13.84229         0.006046     -0.032526      0.001859
     -1.27442      6.19033     13.91442        -0.054460     -0.315540      0.139776
      1.47811      2.01310     15.16041        -0.097942     -0.025630      0.668598
      3.68853      5.79362     15.36372        -0.017045      0.009256      0.065921
      5.80410      1.98915     15.47572        -0.038336     -0.003797      0.034602
      1.49755      4.55312     15.94768         0.039278      0.044969      0.062549
     -1.39204      4.56161     16.56394         0.076495     -0.046055      0.169584
      3.58122      0.73825     16.57468        -0.045790     -0.053597     -0.094637
      0.25332      2.96148     17.71932         0.139614     -0.128994     -0.174979
      5.71154      0.13339     17.80607        -0.036330      0.141980      0.159979
      2.58772      1.83210     19.15127        -0.017375      0.000235      0.007205
      5.45056      2.41488     19.23766         0.010245     -0.032339      0.054566
      0.09508      5.27934     19.16302        -0.018688      0.028370      0.059777
      4.45173      4.91697     19.09888         0.012428      0.001260      0.020154
      0.14191      0.65306     20.47037        -0.014668      0.047998     -0.056187
      2.32874      4.44715     20.67154        -0.020273      0.007885     -0.018123
      4.43692      0.63353     20.74286         0.012856      0.027050     -0.034090
      0.14251      3.21432     21.43369        -0.073702      0.035038     -0.022186
      4.49879      3.25309     21.71310         0.061209     -0.024258     -0.090666
     -1.30284      5.64170     21.64141        -0.022196     -0.099998     -0.028209
      6.14664      1.29471     22.84361        -0.078700     -0.014477     -0.264328
      4.50785      0.55719      8.50525        -0.017791      0.004328      0.038481
     -0.23891      3.44393      8.21180         0.016952     -0.010822      0.036944
      0.21923      5.27499     13.17522        -0.150097      0.000808     -0.090961
      5.59677      2.10379     13.39444         0.052001      0.056155     -0.206350
     -1.20395      4.01593     18.46203        -0.037619     -0.013981     -0.027612
      4.21185      0.92722     18.77909        -0.001529      0.007605     -0.091768
      1.48980      4.53646     10.50612         0.017831      0.024284     -0.016612
     -0.44764      1.31265     10.54388        -0.009101     -0.087855      0.032402
      3.21091      1.34686     10.51072         0.019244     -0.033682     -0.007664
      0.03248      3.31118     15.78194         0.141607     -0.285633     -0.306627
      5.35369      0.09113     15.86244        -0.079109     -0.009589      0.274016
      1.74627      0.13476     15.89357         0.068566      0.418293     -0.031288
      5.90781      1.92890     21.19380         0.115287      0.050733      0.319193
      0.45190      5.07416     21.09721        -0.073509     -0.020044     -0.092097
      4.23294      5.05275     21.02517         0.006364      0.034728      0.094319
      3.02537      3.49781      7.32865        -0.011740     -0.002341      0.045768
      1.14555      0.44982      7.40257         0.014923      0.020334      0.047129
     -2.15008      4.46885     10.42106        -0.000432      0.001886      0.005989
      2.11701      1.94443     12.94038        -0.271613      0.079276      0.012909
      3.59874      5.42209     13.13816         0.140310      0.026967     -0.073489
      3.75769      3.16556     15.95999        -0.014158     -0.144145     -0.247701
      0.71572      0.77018     18.27116        -0.034220      0.007291      0.009586
      2.17394      4.16071     18.43588         0.024817     -0.007134     -0.007866
      2.34344      1.92274     21.46669         0.006241      0.033711     -0.050979
 -----------------------------------------------------------------------------------
    total drift:                               -0.010758     -0.007031      0.003882

 magnetization (x)

# of ion       s       p       d       f       tot
--------------------------------------------------
    1        0.000   0.000   0.000   0.000   0.000
    2       -0.000  -0.000   0.000   0.000  -0.000
    3        0.000   0.000   0.000   0.000   0.000
    4        0.000   0.000   0.000   0.000   0.000
    5        0.000   0.000   0.000   0.000   0.000
    6        0.000  -0.000   0.000   0.000  -0.000
    7        0.000   0.000   0.000   0.000   0.000
    8       -0.000   0.000   0.000   0.000   0.000
    9        0.000   0.000   0.000   0.000   0.000
   10        0.000   0.000   0.000   0.000   0.000
   11        0.000   0.000  -0.000   0.000   0.000
   12        0.000   0.000   0.000   0.000   0.000
   13        0.000   0.000   0.000   0.000   0.000
   14        0.000   0.000   0.000   0.000   0.000
   15        0.000   0.000   0.000   0.000   0.000
   16        0.000  -0.000   0.000   0.000   0.000
   17        0.000   0.001   0.000   0.000   0.001
   18        0.000   0.002   0.000   0.000   0.002
   19        0.000   0.001   0.000   0.000   0.001
   20        0.000   0.001   0.000   0.000   0.001
   21        0.000   0.003   0.000   0.000   0.003
   22        0.000   0.000   0.000   0.000   0.000
   23        0.000   0.002   0.000   0.000   0.002
   24        0.000   0.002   0.000   0.000   0.002
   25        0.000   0.004   0.000   0.000   0.004
   26        0.000   0.002   0.000   0.000   0.003
   27        0.001   0.047   0.002   0.000   0.050
   28        0.001   0.009   0.000   0.000   0.010
   29        0.000   0.004   0.000   0.000   0.004
   30        0.001   0.005   0.001   0.000   0.006
   31       -0.000  -0.004  -0.000   0.000  -0.005
   32        0.001   0.007   0.001   0.000   0.008
   33        0.000   0.015   0.001   0.000   0.016
   34        0.001   0.021   0.001   0.000   0.022
   35        0.000  -0.009   0.000   0.000  -0.009
   36        0.015   0.759   0.000   0.000   0.774
   37        0.000   0.000   0.000   0.000   0.000
   38       -0.000   0.000   0.000   0.000  -0.000
   39        0.000   0.000   0.000   0.000   0.000
   40       -0.000  -0.000   0.000   0.000  -0.000
   41        0.001   0.001   0.000   0.000   0.001
   42        0.004   0.000   0.000   0.000   0.005
   43       -0.000   0.000  -0.000   0.000  -0.000
   44        0.000   0.000   0.001   0.000   0.001
   45        0.000   0.000   0.000   0.000   0.001
   46        0.001   0.000   0.004   0.000   0.005
   47        0.001   0.000   0.002   0.000   0.003
   48        0.002   0.000   0.009   0.000   0.011
   49        0.123   0.003   0.898   0.003   1.027
   50        0.022   0.002   0.011   0.000   0.035
   51        0.002   0.001  -0.011   0.000  -0.008
   52       -0.000   0.000  -0.000   0.000   0.000
   53        0.000   0.000   0.000   0.000   0.000
   54       -0.000  -0.000  -0.000   0.000  -0.000
   55        0.001   0.000  -0.000  -0.000   0.001
   56        0.000   0.000  -0.000   0.000   0.000
   57        0.000   0.000   0.000  -0.000   0.001
   58       -0.000   0.000   0.000   0.000   0.000
   59        0.002   0.000   0.000  -0.000   0.002
   60        0.001   0.001   0.000   0.000   0.002
--------------------------------------------------
tot          0.180   0.879   0.922   0.003   1.984
```

For each point the relaxation's driver returned the following. Its force is the largest on a free atom, after the crystal's are taken off.

| Point | Energy (eV) | Work added back (eV) | Largest force (eV/Å) | Surface energy (J/m²) | Expected further fall (J/m²) | Electronic cycles |
| --- | --- | --- | --- | --- | --- | --- |
| 1 | −1317.7018 | 0.0087 | 0.916 | 1.0837 | 0.0581 | 5 |
| 2 | −1318.0425 | 0.0079 | 0.352 | 1.0244 | 0.0029 | 31 |

At the lowest point, γ = (E_slab + W − N e_crystal)/2A = (−1318.0425 + (0.0079) − 60 × (−22.06543))/(2 × 46.07) = 0.06394 eV/Å², or 1.024 J/m². PET-OMat gave 0.848. The largest force on a held atom is 0.68 eV/Å. The relaxation ends here, since a further step is expected to gain under 0.004 J/m².

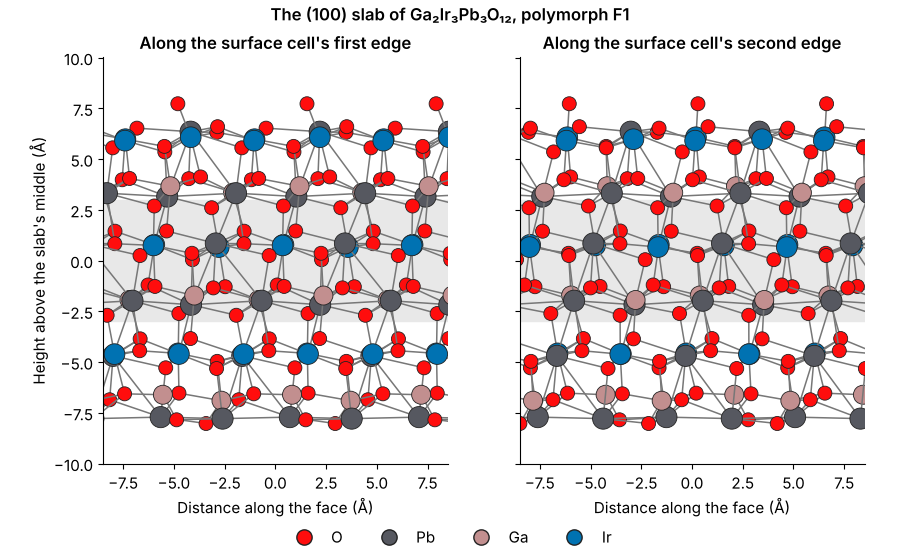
The (100) slab at its lowest point in DFT, seen edge on from two directions, with vacuum above and below. The grey band spans the atoms that were held where the crystal has them.

To test the thickness, the same cut is relaxed in PET-OMat with more repeats and a deeper skin of free atoms, in the cut's own symmetry. It returned:

| Atoms | Thickness (Å) | Energy (eV) | Crystal's energy per atom (eV) | γ (J/m²) |
| --- | --- | --- | --- | --- |
| 60 | 15.81 | −381.1392 | −6.433625 | 0.8483 |
| 80 | 21.11 | −509.9959 | −6.433625 | 0.8162 |
| 100 | 26.40 | −638.7319 | −6.433625 | 0.8052 |

Once relaxed it has O outermost on top and O and Pb below. The atom that moved most is O 5, by 1.40 Å. The atoms are numbered in the order of VASP's output. In the table x and y lie in the face and z is the height above the slab's middle, all in Å. The move is from the atom's place in the crystal, and a positive outward move is away from the middle. Neighbours are counted out to the bonds' cutoffs.

| Atom | x | y | z | Move | Outward | Neighbours in the crystal, as cut and relaxed |
| --- | --- | --- | --- | --- | --- | --- |
| O 1 | 0.917 | 2.685 | −8.026 | 0.478 | +0.123 | 4, 3, 3 |
| O 2 | −1.833 | 4.297 | −6.855 | 0.220 | +0.214 | 4, 4, 4 |
| O 3 | 1.096 | 5.034 | −6.563 | 0.220 | −0.021 | 3, 3, 4 |
| O 4 | −1.026 | 1.350 | −6.531 | 0.271 | −0.039 | 4, 4, 4 |
| O 5 | 3.353 | 1.233 | −7.843 | 1.398 | +1.346 | 4, 4, 3 |
| O 6 | 2.912 | 3.204 | −5.315 | 0.069 | +0.064 | 4, 4, 4 |
| O 7 | 1.423 | 0.698 | −5.282 | 0.241 | +0.234 | 4, 4, 4 |
| O 8 | −0.005 | 3.234 | −4.963 | 0.045 | +0.027 | 4, 4, 4 |
| O 9 | 2.960 | 5.778 | −4.440 | 0.033 | −0.024 | 4, 4, 4 |
| O 10 | 0.051 | 5.800 | −3.854 | 0.027 | +0.006 | 4, 4, 4 |
| O 11 | 5.010 | 1.918 | −3.839 | 0.036 | +0.002 | 4, 4, 4 |
| O 12 | 1.698 | 4.174 | −2.692 | held |  | 4, 4, 4 |
| O 13 | −0.084 | 1.345 | −2.606 | held |  | 4, 4, 4 |
| O 14 | 3.987 | 3.041 | −1.343 | held |  | 4, 4, 4 |
| O 15 | −0.449 | 3.627 | −1.286 | held |  | 3, 3, 3 |
| O 16 | 5.036 | 0.167 | −1.271 | held |  | 4, 4, 4 |
| O 17 | −1.274 | 6.190 | −1.199 | held |  | 4, 4, 4 |
| O 18 | 1.478 | 2.013 | 0.047 | held |  | 4, 4, 4 |
| O 19 | 3.689 | 5.794 | 0.250 | held |  | 4, 4, 4 |
| O 20 | 5.804 | 1.989 | 0.362 | held |  | 4, 4, 4 |
| O 21 | 1.498 | 4.553 | 0.834 | held |  | 4, 4, 4 |
| O 22 | −1.392 | 4.562 | 1.450 | held |  | 4, 4, 4 |
| O 23 | 3.581 | 0.738 | 1.461 | held |  | 4, 4, 4 |
| O 24 | 0.253 | 2.961 | 2.606 | held |  | 4, 4, 4 |
| O 25 | 5.712 | 0.133 | 2.692 | held |  | 4, 4, 4 |
| O 26 | 2.588 | 1.832 | 4.038 | 0.095 | +0.083 | 4, 4, 4 |
| O 27 | 5.451 | 2.415 | 4.124 | 0.153 | +0.112 | 3, 3, 3 |
| O 28 | 0.095 | 5.279 | 4.049 | 0.047 | +0.023 | 4, 4, 4 |
| O 29 | −2.788 | 4.917 | 3.985 | 0.146 | −0.114 | 4, 4, 4 |
| O 30 | 0.142 | 0.653 | 5.357 | 0.184 | +0.012 | 4, 4, 4 |
| O 31 | 2.329 | 4.447 | 5.558 | 0.159 | +0.010 | 4, 4, 4 |
| O 32 | 4.437 | 0.634 | 5.629 | 0.166 | −0.031 | 4, 4, 4 |
| O 33 | 0.143 | 3.214 | 6.320 | 0.244 | +0.188 | 4, 3, 3 |
| O 34 | 4.499 | 3.253 | 6.599 | 0.201 | −0.149 | 4, 3, 3 |
| O 35 | −1.303 | 5.642 | 6.528 | 0.346 | −0.231 | 4, 3, 3 |
| O 36 | 6.147 | 1.295 | 7.730 | 0.497 | −0.174 | 4, 1, 1 |
| Ga 37 | 4.508 | 0.557 | −6.608 | 1.012 | −0.628 | 5, 3, 3 |
| Ga 38 | −0.239 | 3.444 | −6.902 | 0.177 | −0.115 | 6, 5, 5 |
| Ga 39 | 0.219 | 5.275 | −1.938 | held |  | 5, 5, 5 |
| Ga 40 | 5.597 | 2.104 | −1.719 | held |  | 6, 6, 6 |
| Ga 41 | −1.204 | 4.016 | 3.348 | 0.053 | −0.011 | 5, 5, 5 |
| Ga 42 | 4.212 | 0.927 | 3.665 | 0.111 | +0.087 | 6, 6, 6 |
| Ir 43 | 1.490 | 4.536 | −4.608 | 0.029 | −0.022 | 6, 6, 6 |
| Ir 44 | −0.448 | 1.313 | −4.570 | 0.023 | +0.021 | 6, 6, 6 |
| Ir 45 | 3.211 | 1.347 | −4.603 | 0.087 | +0.085 | 6, 6, 5 |
| Ir 46 | 0.032 | 3.311 | 0.668 | held |  | 6, 6, 6 |
| Ir 47 | 5.354 | 0.091 | 0.749 | held |  | 6, 6, 6 |
| Ir 48 | 1.746 | 0.135 | 0.780 | held |  | 6, 6, 6 |
| Ir 49 | 5.908 | 1.929 | 6.080 | 0.220 | +0.114 | 6, 6, 6 |
| Ir 50 | 0.452 | 5.074 | 5.984 | 0.187 | −0.063 | 6, 5, 5 |
| Ir 51 | 4.233 | 5.053 | 5.911 | 0.350 | −0.166 | 6, 5, 5 |
| Pb 52 | 3.025 | 3.498 | −7.785 | 0.709 | +0.314 | 9, 7, 8 |
| Pb 53 | 1.146 | 0.450 | −7.711 | 0.501 | +0.438 | 11, 8, 8 |
| Pb 54 | −2.150 | 4.469 | −4.693 | 0.281 | +0.241 | 10, 10, 10 |
| Pb 55 | 2.117 | 1.944 | −2.173 | held |  | 9, 9, 9 |
| Pb 56 | 3.599 | 5.422 | −1.976 | held |  | 11, 11, 11 |
| Pb 57 | 3.758 | 3.166 | 0.846 | held |  | 10, 10, 10 |
| Pb 58 | 0.716 | 0.770 | 3.157 | 0.066 | +0.033 | 9, 9, 9 |
| Pb 59 | 2.174 | 4.161 | 3.322 | 0.053 | 0.000 | 11, 11, 11 |
| Pb 60 | 2.343 | 1.923 | 6.353 | 0.213 | +0.209 | 10, 9, 9 |

These are the cut slab's bonds that have an atom within 2 Å of the outermost ones, with the same pairs of atoms after relaxing.

| Bond | Count | Mean and range as cut (Å) | Relaxed (Å) |
| --- | --- | --- | --- |
| Ga–O | 8 | 1.965 (1.89 to 2.09) | 1.940 (1.78 to 2.27) |
| Ir–O | 19 | 2.022 (1.93 to 2.08) | 2.053 (1.78 to 3.25) |
| Pb–O | 17 | 2.436 (2.21 to 2.70) | 2.491 (2.19 to 2.73) |
| Pb–Pb | 6 | 3.663 (3.62 to 3.79) | 3.765 (3.58 to 3.84) |

No surface stress is taken from this slab, since a held atom is under more than 0.5 eV/Å or has lost a neighbour.

By Tersoff and Hamann's rule, an STM's current follows the density of the states between the Fermi level and the bias, at the tip. The tip is set to follow the density that those states have on average 2.5 Å above the outermost atom, or 8 times their largest near 5 Å if that is more. From VASP's partial densities the program returned:

| States | Window on the slab's zero (eV) | Levels in it | Density followed (e/Å³) | Lowest and highest tip (Å) | Corrugation (Å) |
| --- | --- | --- | --- | --- | --- |
| filled | 0.49 to 0.99 | 98 | 9.80e−06 | 1.21 and 2.40 | 1.19 |
| empty | 0.99 to 1.49 | 91 | 1.07e−05 | 1.43 and 2.52 | 1.09 |

The tip is kept between −2.0 and 5 Å. An image that rests on few levels depends on the k-mesh.

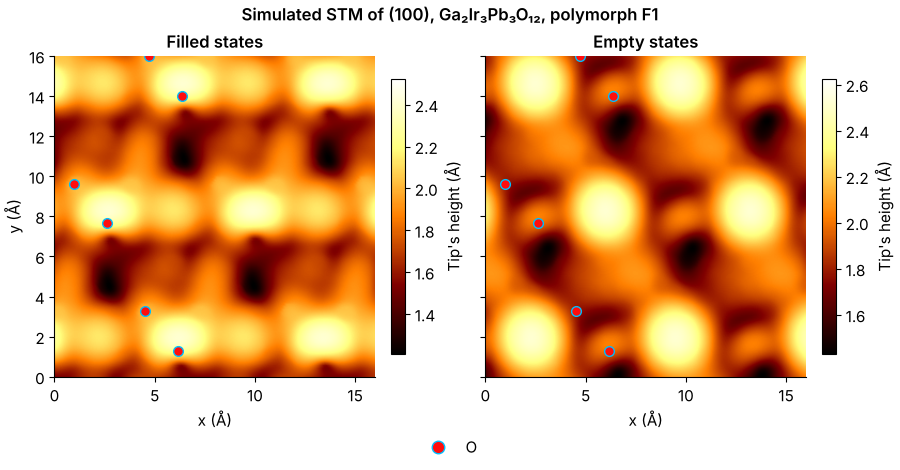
The (100) slab's upper side in a simulated constant-current STM, from its filled and empty states within 0.5 eV of the Fermi level. Heights are from the outermost atom, and the atoms within 1.2 Å of that are marked in the left half.

#### The (001) face

The slab has 60 atoms in 3 repeats of the crystal, and as cut is 18.6 Å thick between its outermost atoms, with 14.4 Å of vacuum. Its surface cell is 5.624 by 7.240 Å at 104.9°, with an area of 39.35 Å², and its k-mesh is 6×5×1. The cut breaks 2 Ir–O bonds, 1 Ga–O bond, 5 Pb–O bonds and 3 Pb–Pb bonds in each surface cell. For speed the projectors are applied in real space, here and in the crystal's run. Its two sides differ, so a dipole correction is applied, and the energy is the mean of the two. The 25 atoms nearest the middle are held.

The crystal itself is calculated first, in a cell with the same surface vectors and a 6×5×6 mesh, so that errors of the mesh cancel. VASP printed:

```
  FREE ENERGIE OF THE ION-ELECTRON SYSTEM (eV)
  ---------------------------------------------------
  free  energy   TOTEN  =      -441.32242573 eV

  energy  without entropy=     -441.29254536  energy(sigma->0) =     -441.30748554

 POSITION                                       TOTAL-FORCE (eV/Angst)
 -----------------------------------------------------------------------------------
      3.39696      2.31084      2.88745        -0.003018      0.001850     -0.001618
     -1.16988      4.99050      1.72078        -0.000223     -0.004904     -0.004851
     -2.03068      7.66038      2.03603        -0.001974     -0.003947      0.001992
      1.70750      5.63356      0.72394        -0.005793      0.010465      0.010029
     -2.44857      6.46400      4.82185        -0.007313      0.000753      0.004137
     -3.24108      9.15460      5.40617         0.001384      0.000261     -0.000493
     -1.08190      8.70739      4.17679         0.002196     -0.004500     -0.003967
      0.86588      3.17563      1.65726         0.000088     -0.008358      0.018288
      2.24806      3.84895      5.62497        -0.010864     -0.000380     -0.004064
     -0.27292      4.44623      4.12982         0.006160     -0.009964     -0.001748
      0.79402      6.90594      3.20246        -0.008667      0.006619      0.004335
      2.24618      1.27545      0.57823         0.020024     -0.015995      0.037149
     -3.01414      7.97930      3.82439         0.001479     -0.002774     -0.005143
      3.57092      6.30137      0.66363         0.009418      0.003105      0.009494
      0.75375      4.99657      2.46228        -0.001591     -0.005213     -0.020268
      1.66688      1.48073      2.41281        -0.004160      0.017359     -0.040823
      0.40419      3.13037      5.53381         0.003031      0.015564     -0.003667
      4.49590      2.55286      0.79876         0.008053     -0.011074      0.005379
      3.10986      4.51174      3.56779         0.001534      0.004905      0.003261
     -0.35356      6.78352      5.43157        -0.009764      0.006228     -0.007424
 -----------------------------------------------------------------------------------
    total drift:                                0.012421     -0.000677      0.002452
```

Its 20 atoms have −441.3075 eV, or −22.06537 eV each, and its largest force is 0.045 eV/Å. Those leftover forces are taken off the slab's, and the work that they do is added back to its energy, so that only the face moves the atoms.

The slab's point 1:

```
       N       E                     dE             d eps       ncg     rms          rms(c)
DAV:   1    -0.132274150154E+04   -0.13227E+04   -0.41263E+01 37125   0.320E+01    0.235E+01
DAV:   2    -0.133174749567E+04   -0.90060E+01   -0.14903E+02 41250   0.303E+01    0.672E+01
DAV:   3    -0.131815238849E+04    0.13595E+02   -0.92462E+01 43170   0.183E+01    0.167E+01
DAV:   4    -0.131874644015E+04   -0.59405E+00   -0.48978E+00 39975   0.582E+00    0.133E+01
DAV:   5    -0.131865814390E+04    0.88296E-01   -0.10223E+00 42900   0.322E+00    0.120E+01
DAV:   6    -0.131869556178E+04   -0.37418E-01   -0.28633E-01 44385   0.189E+00    0.117E+01
DAV:   7    -0.131861488626E+04    0.80676E-01   -0.65786E-01 40845   0.253E+00    0.948E+00
DAV:   8    -0.131873723272E+04   -0.12235E+00   -0.21818E+00 42045   0.564E+00    0.627E+00
DAV:   9    -0.131853288665E+04    0.20435E+00   -0.13099E+00 41010   0.411E+00    0.139E+00
DAV:  10    -0.131855184310E+04   -0.18956E-01   -0.12666E-01 42810   0.910E-01    0.109E+00
DAV:  11    -0.131855136331E+04    0.47979E-03   -0.18093E-02 45480   0.453E-01    0.124E+00
DAV:  12    -0.131855157041E+04   -0.20710E-03   -0.57000E-03 46050   0.225E-01    0.145E+00
DAV:  13    -0.131855164915E+04   -0.78738E-04   -0.16144E-03 40215   0.112E-01    0.157E+00
DAV:  14    -0.131855132043E+04    0.32871E-03   -0.28571E-03 42690   0.336E-01    0.176E+00
DAV:  15    -0.131855298343E+04   -0.16630E-02   -0.51708E-03 42690   0.508E-01    0.284E+00
DAV:  16    -0.131855501130E+04   -0.20279E-02   -0.41811E-03 44295   0.299E-01    0.392E+00
DAV:  17    -0.131855041421E+04    0.45971E-02   -0.62076E-03 40980   0.426E-01    0.118E+00
DAV:  18    -0.131854224367E+04    0.81705E-02   -0.12489E-02 40860   0.658E-01    0.285E+00
DAV:  19    -0.131854323831E+04   -0.99463E-03   -0.26507E-03 41790   0.198E-01    0.225E+00
DAV:  20    -0.131854270996E+04    0.52835E-03   -0.62985E-04 39480   0.979E-02    0.253E+00
DAV:  21    -0.131854367508E+04   -0.96513E-03   -0.45959E-04 39900   0.140E-01    0.181E+00
DAV:  22    -0.131854486175E+04   -0.11867E-02   -0.67247E-04 41850   0.118E-01    0.117E+00
DAV:  23    -0.131854471484E+04    0.14691E-03   -0.16720E-04 29970   0.396E-02    0.122E+00
DAV:  24    -0.131854530436E+04   -0.58952E-03   -0.70663E-04 36975   0.110E-01    0.819E-01
DAV:  25    -0.131854610040E+04   -0.79604E-03   -0.49588E-04 39285   0.698E-02    0.468E-01
DAV:  26    -0.131854662437E+04   -0.52397E-03   -0.10885E-04 28350   0.453E-02    0.279E-01
DAV:  27    -0.131854851935E+04   -0.18950E-02   -0.53186E-04 38025   0.112E-01    0.605E-01
DAV:  28    -0.131854810986E+04    0.40949E-03   -0.84805E-05 26100   0.548E-02    0.376E-01
DAV:  29    -0.131854803899E+04    0.70872E-04   -0.47369E-05 19965   0.381E-02    0.318E-01
DAV:  30    -0.131854820559E+04   -0.16660E-03   -0.29384E-04 27630   0.535E-02    0.332E-01
DAV:  31    -0.131854770459E+04    0.50100E-03   -0.81834E-05 26595   0.403E-02    0.912E-02
DAV:  32    -0.131854747825E+04    0.22634E-03   -0.23624E-05 19125   0.229E-02    0.125E-01
DAV:  33    -0.131854704350E+04    0.43476E-03   -0.11243E-04 25890   0.331E-02    0.294E-01
DAV:  34    -0.131854764229E+04   -0.59880E-03   -0.80920E-05 25455   0.644E-02    0.451E-02
DAV:  35    -0.131854781170E+04   -0.16941E-03   -0.81612E-05 25410   0.313E-02    0.775E-02
DAV:  36    -0.131854769832E+04    0.11338E-03   -0.13292E-05 19425   0.211E-02    0.253E-02
DAV:  37    -0.131854769680E+04    0.15198E-05   -0.45568E-05 20355   0.277E-02
   1 F= -.13185477E+04 E0= -.13185136E+04  d E =-.682424E-01  mag=    -0.0003

  FREE ENERGIE OF THE ION-ELECTRON SYSTEM (eV)
  ---------------------------------------------------
  free  energy   TOTEN  =     -1318.54769680 eV

  energy  without entropy=    -1318.47945440  energy(sigma->0) =    -1318.51357560

 dipolmoment           0.000000      0.000000     -0.311070 electrons x Angstroem

 POSITION                                       TOTAL-FORCE (eV/Angst)
 -----------------------------------------------------------------------------------
     -0.71424      5.85950      7.00826         0.560802      0.695814      0.709152
      4.46126      0.28789      7.40625        -0.340031     -0.430648      0.129110
      2.27256      1.28580      8.50645        -0.164166     -0.073651     -0.016530
      1.81582      5.45792      8.85043        -0.194713      0.117174     -0.074935
      0.79627      3.10448      9.77377        -0.088396      0.019628     -0.058002
     -1.13082      4.93139      9.66866         0.050585      0.072847     -0.058387
     -0.12780      0.62511      9.98217         0.011420     -0.005595     -0.060212
      3.49719      2.30148     10.73920         0.116218     -0.025916      0.060967
      0.84107      6.88449     11.13387        -0.032755     -0.094814     -0.076174
     -0.27275      4.45003     12.15082         0.062446     -0.048001     -0.122541
      0.80774      1.70813     12.17016         0.004059      0.036201     -0.128793
      3.17502      6.46400     12.82889         0.027565      0.057544     -0.165714
      4.24220      2.15768     13.41320         0.019671      0.003879     -0.402967
      2.24806      3.84895     13.63200        -0.067654     -0.046065      0.082565
     -0.08366      4.51665     14.78847        -0.044969      0.007154     -0.001287
      1.23734      1.87784     14.93417         0.023956     -0.049072      0.002113
     -1.46396      6.41683     15.86750         0.033276      0.012812     -0.093739
      3.98356      1.23477     15.93102         0.019779     -0.025816      0.020443
      3.12275      3.90466     16.24627        -0.004920     -0.013746      0.056968
      1.06712      5.55203     17.09769        -0.020138     -0.002869      0.008099
      0.32386      3.15021     17.41270        -0.031560      0.004388      0.107649
      4.88052      0.69051     18.34006        -0.008357     -0.044167      0.094500
      4.07153      4.95167     18.38703        -0.003511      0.063689      0.110157
      2.70486      2.70827     19.03209        -0.043673     -0.014644      0.160625
      1.91236      5.39888     19.61641         0.028962     -0.113402     -0.034269
      1.77790      0.09323     19.83521         0.046044      0.143620     -0.046720
      5.09698      0.73300     21.05699         0.142704      0.093128     -0.009280
     -1.07981      5.11817     21.15485        -0.053378     -0.026104      0.022295
      3.68724      2.69597     22.17849         0.076189      0.021409      0.085546
      1.64008      4.52504     22.17684         0.010674     -0.001683     -0.028876
      2.71426      0.18412     22.42219        -0.001985      0.069123      0.029208
      0.62647      1.83558     23.60913         0.011226     -0.103968     -0.161738
      3.64276      6.43023     23.65136        -0.125249     -0.075645      0.314657
      2.47760      4.18368     24.63863        -0.167316      0.395819     -0.168347
      3.61827      1.23173     24.65240        -0.077987     -0.370769     -0.101348
      0.29669      6.09953     25.38402         0.020046      0.051796     -0.238303
      3.65474      6.23583      8.61109        -0.051681     -0.100936      0.137391
      4.50821      0.98239     11.77037        -0.018598      0.026233     -0.061691
      3.10076      2.54565     14.87387        -0.000589      0.009385     -0.049877
      2.13929      4.22358     18.03463        -0.005033     -0.029308     -0.051950
      0.76965      5.80388     21.05566         0.031940      0.024416      0.046234
      1.84543      0.48674     24.17846         0.134384     -0.272366     -0.061679
      0.77792      6.61515      7.72727         0.063556     -0.049956      0.075712
      1.69467      1.46297     10.37705        -0.135820      0.039621      0.055457
      0.78097      4.92305     10.49640         0.088063     -0.141456      0.252615
      0.40419      3.13037     13.54085         0.159366     -0.194536      0.036849
     -0.66297      4.72193     16.62305         0.049551     -0.007659     -0.008358
      0.28358      1.24084     16.67252        -0.030146      0.016498      0.025480
      3.69795      6.37157     19.74405         0.109908      0.256877      0.581200
      4.53084      1.01716     22.91721        -0.180152     -0.087347     -0.132815
      3.54645      4.52772     22.95020        -0.225988     -0.010750     -0.067119
      4.55003      2.49520      8.57466        -0.065648      0.139036      0.147548
      3.15507      4.44080     11.56496        -0.015954     -0.006071     -0.147636
     -0.35356      6.78352     13.43860        -0.099722      0.105488     -0.171502
      2.16605      5.79405     15.00900         0.101767     -0.022592     -0.158376
      2.63970      0.75601     17.77803        -0.039609      0.002676      0.033334
      4.79988      3.02780     19.64180        -0.066730     -0.023533      0.043524
      1.70155      2.07663     21.25107         0.038154     -0.018989     -0.042159
      0.35586      4.16175     24.04720         0.335393      0.141332     -0.191481
      2.51077      6.31480     25.83340         0.028725     -0.095514     -0.236594
 -----------------------------------------------------------------------------------
    total drift:                                0.018438      0.017581      0.041680
```

The slab's point 2, which is its lowest:

```
       N       E                     dE             d eps       ncg     rms          rms(c)
DAV:   1    -0.131879773190E+04   -0.13188E+04   -0.90197E-05 20430   0.422E-02    0.407E-02
DAV:   2    -0.131879777331E+04   -0.41412E-04   -0.41346E-04 18570   0.779E-02    0.726E-02
DAV:   3    -0.131879774165E+04    0.31659E-04   -0.27396E-04 18015   0.641E-02    0.256E-02
DAV:   4    -0.131879776507E+04   -0.23413E-04   -0.20198E-05 16515   0.187E-02    0.211E-02
DAV:   5    -0.131879779455E+04   -0.29484E-04   -0.21009E-05 18240   0.228E-02    0.157E-02
DAV:   6    -0.131879781731E+04   -0.22758E-04   -0.21762E-05 18210   0.184E-02    0.151E-02
DAV:   7    -0.131879783312E+04   -0.15808E-04   -0.10542E-05 17910   0.174E-02
   1 F= -.13187978E+04 E0= -.13187674E+04  d E =-.608048E-01  mag=    -0.0042

  FREE ENERGIE OF THE ION-ELECTRON SYSTEM (eV)
  ---------------------------------------------------
  free  energy   TOTEN  =     -1318.79783312 eV

  energy  without entropy=    -1318.73702830  energy(sigma->0) =    -1318.76743071

 dipolmoment           0.000000      0.000000     -0.278655 electrons x Angstroem

 POSITION                                       TOTAL-FORCE (eV/Angst)
 -----------------------------------------------------------------------------------
     -0.75397      6.05950      7.18798         0.075207      0.004246     -0.021747
      4.44401      0.28488      7.46844        -0.175069      0.047213      0.018284
      2.21759      1.38515      8.53531         0.029295      0.005268      0.010738
      1.78971      5.48453      8.88883         0.049027      0.044711      0.044172
      0.75545      3.13943      9.80933         0.032517     -0.053564      0.128683
     -1.13666      4.95596      9.71601        -0.020417     -0.024596      0.059406
     -0.15648      0.67612     10.02565        -0.047038     -0.065622      0.027466
      3.48443      2.33219     10.76517         0.026541      0.029200      0.002385
      0.83780      6.91692     11.16076        -0.026126      0.037859      0.043605
     -0.28058      4.45159     12.17032         0.069564     -0.006444     -0.004615
      0.79734      1.71116     12.19107        -0.018453      0.036888      0.000681
      3.17502      6.46400     12.82889         0.038392      0.066976     -0.083829
      4.24220      2.15768     13.41320        -0.051768      0.007352     -0.301718
      2.24806      3.84895     13.63200        -0.055484     -0.063424      0.142381
     -0.08366      4.51665     14.78847        -0.048946      0.039774      0.060999
      1.23734      1.87784     14.93417         0.056482     -0.050496     -0.002793
     -1.46396      6.41683     15.86750         0.034646      0.005809     -0.102479
      3.98356      1.23477     15.93102         0.025199     -0.022187      0.023340
      3.12275      3.90466     16.24627        -0.004520     -0.015386      0.045540
      1.06712      5.55203     17.09769        -0.028831     -0.004109      0.010458
      0.32386      3.15021     17.41270        -0.019463      0.011234      0.114095
      4.88052      0.69051     18.34006         0.000063     -0.031535      0.113686
      4.07153      4.95167     18.38703        -0.058836     -0.002031      0.081687
      2.70486      2.70827     19.03209        -0.039174     -0.029325      0.154527
      1.91236      5.39888     19.61641         0.119545     -0.135364     -0.293327
      1.77790      0.09323     19.83521         0.032608      0.085370     -0.244233
      5.12857      0.75283     21.04575        -0.084343     -0.091493      0.000985
     -1.09034      5.09644     21.13473        -0.005472      0.006199     -0.014302
      3.67861      2.65501     22.14286        -0.000552     -0.007238      0.005617
      1.63324      4.47819     22.11163        -0.003302     -0.001112     -0.004896
      2.69379      0.14532     22.37489        -0.012115     -0.041329     -0.018169
      0.61293      1.76371     23.52861        -0.044762     -0.003665      0.048934
      3.60763      6.37926     23.64867         0.011980      0.017518     -0.021726
      2.42826      4.17709     24.56758         0.010355     -0.048747     -0.012414
      3.55597      1.08978     24.60950         0.026567      0.008334     -0.049610
      0.25955      5.97829     25.30024        -0.010281     -0.005347     -0.017969
      3.60994      6.26932      8.72680         0.059152      0.019498     -0.115260
      4.47872      0.98661     11.78585         0.008693     -0.003212     -0.019595
      3.10076      2.54565     14.87387        -0.008652     -0.006191     -0.016217
      2.13929      4.22358     18.03463         0.002535      0.000629     -0.066205
      0.75730      5.77912     21.02784         0.013905      0.007015     -0.004620
      1.79213      0.36183     24.10990        -0.045203     -0.030858     -0.033064
      0.78772      6.72568      7.82593         0.021669      0.001820      0.075903
      1.67019      1.50788     10.41555         0.001603      0.111702     -0.051409
      0.77590      4.94721     10.54553        -0.022945     -0.060768     -0.053696
      0.40419      3.13037     13.54085         0.090720     -0.173375      0.268605
     -0.66297      4.72193     16.62305         0.048571      0.018065     -0.013528
      0.28358      1.24084     16.67252        -0.036406      0.011834      0.034667
      3.69795      6.37157     19.74405         0.129455      0.248282      0.266784
      4.50108      0.96551     22.88797         0.093222      0.061362     -0.005462
      3.52753      4.48691     22.90520        -0.017899     -0.000312     -0.051422
      4.51954      2.60398      8.62404        -0.024490      0.004769     -0.015752
      3.14298      4.45195     11.58327        -0.030168      0.006847     -0.003809
     -0.35356      6.78352     13.43860        -0.138717      0.110799     -0.058123
      2.16605      5.79405     15.00900         0.103113      0.001128     -0.119338
      2.63970      0.75601     17.77803        -0.034059     -0.015183     -0.036451
      4.79988      3.02780     19.64180        -0.095680     -0.043302     -0.009633
      1.69704      2.04519     21.21815         0.023662     -0.030252      0.025100
      0.34776      4.10335     23.94579        -0.007928      0.029267      0.080191
      2.47063      6.21531     25.78986        -0.017187     -0.020502     -0.021516
 -----------------------------------------------------------------------------------
    total drift:                               -0.015036     -0.004303      0.046516

 magnetization (x)

# of ion       s       p       d       f       tot
--------------------------------------------------
    1        0.000   0.000  -0.000   0.000   0.000
    2       -0.000   0.000  -0.000   0.000   0.000
    3        0.000   0.000   0.000   0.000   0.000
    4        0.000   0.000   0.000   0.000   0.000
    5        0.000   0.000   0.000   0.000   0.000
    6        0.000   0.000   0.000   0.000   0.000
    7        0.000   0.000   0.000   0.000   0.000
    8        0.000   0.000   0.000   0.000   0.000
    9        0.000   0.000   0.000   0.000   0.000
   10        0.000   0.000   0.000   0.000   0.000
   11       -0.000  -0.000  -0.000   0.000  -0.000
   12       -0.000  -0.000  -0.000   0.000  -0.000
   13       -0.000  -0.000  -0.000   0.000  -0.000
   14       -0.000  -0.000  -0.000   0.000  -0.000
   15       -0.000  -0.000  -0.000   0.000  -0.000
   16       -0.000  -0.000  -0.000   0.000  -0.000
   17       -0.000  -0.000  -0.000   0.000  -0.000
   18       -0.000  -0.000  -0.000   0.000  -0.000
   19       -0.000  -0.000  -0.000   0.000  -0.000
   20       -0.000  -0.000  -0.000   0.000  -0.000
   21       -0.000  -0.000   0.000   0.000  -0.000
   22       -0.000  -0.000  -0.000   0.000  -0.000
   23       -0.000  -0.000  -0.000   0.000  -0.000
   24       -0.000   0.000  -0.000   0.000  -0.000
   25       -0.000  -0.000  -0.000   0.000  -0.000
   26       -0.000  -0.000  -0.000   0.000  -0.000
   27       -0.000  -0.002  -0.000   0.000  -0.002
   28       -0.000  -0.000  -0.000   0.000  -0.000
   29       -0.000  -0.000  -0.000   0.000  -0.000
   30       -0.000  -0.000  -0.000   0.000  -0.000
   31       -0.000   0.000  -0.000   0.000   0.000
   32       -0.000  -0.000  -0.000   0.000  -0.000
   33       -0.000  -0.000  -0.000   0.000  -0.000
   34       -0.000  -0.000  -0.000   0.000  -0.000
   35       -0.000  -0.001  -0.000   0.000  -0.001
   36       -0.000  -0.000  -0.000   0.000  -0.000
   37        0.000  -0.000   0.000   0.000   0.000
   38        0.000   0.000   0.000   0.000   0.000
   39        0.000   0.000  -0.000   0.000   0.000
   40       -0.000  -0.000  -0.000   0.000  -0.000
   41       -0.000   0.000  -0.000   0.000  -0.000
   42       -0.000  -0.000  -0.000   0.000  -0.000
   43        0.000  -0.000  -0.000   0.000  -0.000
   44        0.000   0.000   0.000   0.000   0.000
   45        0.000   0.000   0.000   0.000   0.000
   46       -0.000  -0.000  -0.000  -0.000  -0.000
   47       -0.000  -0.000  -0.000  -0.000  -0.000
   48       -0.000  -0.000  -0.000  -0.000  -0.000
   49       -0.000  -0.000  -0.002  -0.000  -0.002
   50       -0.000  -0.000  -0.004  -0.000  -0.004
   51        0.000  -0.000   0.000  -0.000   0.000
   52        0.000  -0.000   0.000   0.000   0.000
   53       -0.000  -0.000  -0.000   0.000  -0.000
   54        0.000   0.000  -0.000   0.000   0.000
   55       -0.000   0.000  -0.000   0.000  -0.000
   56       -0.000   0.000  -0.000  -0.000   0.000
   57       -0.000  -0.000  -0.000   0.000  -0.000
   58       -0.000  -0.000  -0.000  -0.000  -0.000
   59       -0.000   0.000  -0.000  -0.000  -0.000
   60       -0.000   0.000  -0.000  -0.000  -0.000
--------------------------------------------------
tot         -0.001  -0.004  -0.006  -0.000  -0.010
```

For each point the relaxation's driver returned the following. Its force is the largest on a free atom, after the crystal's are taken off.

| Point | Energy (eV) | Work added back (eV) | Largest force (eV/Å) | Surface energy (J/m²) | Expected further fall (J/m²) | Electronic cycles |
| --- | --- | --- | --- | --- | --- | --- |
| 1 | −1318.5136 | −0.0039 | 1.140 | 1.1004 | 0.0532 | 37 |
| 2 | −1318.7674 | −0.0043 | 0.175 | 1.0486 | 0.0027 | 7 |

At the lowest point, γ = (E_slab + W − N e_crystal)/2A = (−1318.7674 + (−0.0043) − 60 × (−22.06537))/(2 × 39.35) = 0.06545 eV/Å², or 1.049 J/m². PET-OMat gave 0.959. The largest force on a held atom is 0.39 eV/Å. The relaxation ends here, since a further step is expected to gain under 0.004 J/m².

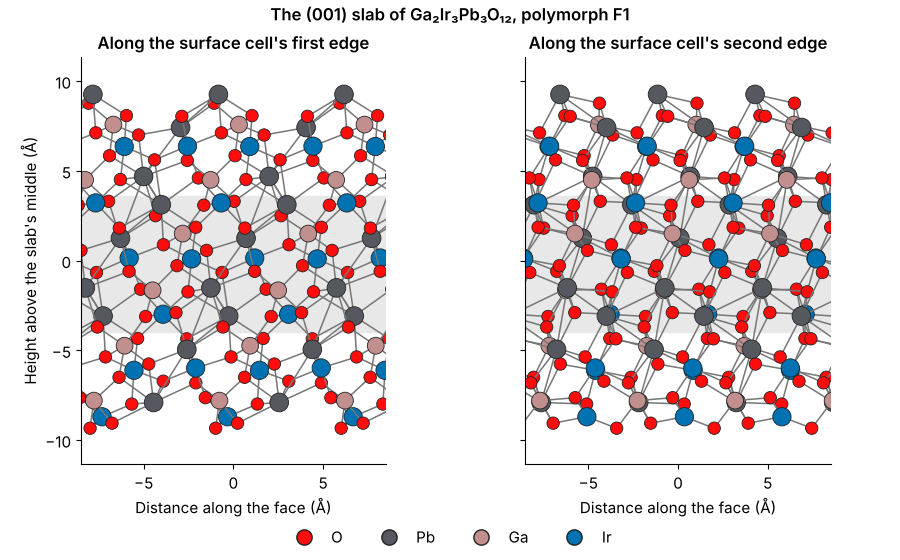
The (001) slab at its lowest point in DFT, seen edge on from two directions, with vacuum above and below. The grey band spans the atoms that were held where the crystal has them.

To test the thickness, the same cut is relaxed in PET-OMat with more repeats and a deeper skin of free atoms, in the cut's own symmetry. It returned:

| Atoms | Thickness (Å) | Energy (eV) | Crystal's energy per atom (eV) | γ (J/m²) |
| --- | --- | --- | --- | --- |
| 60 | 18.64 | −381.2677 | −6.433000 | 0.9594 |
| 80 | 24.84 | −509.9708 | −6.433000 | 0.9506 |
| 100 | 31.04 | −638.6711 | −6.433000 | 0.9424 |

The last repeat changes γ about as much as the one before, or more, so this test hasn't settled. The freed atoms may be relaxing as they would in the crystal, and not because of the face.

Once relaxed it has Pb and O outermost on top and O below. The atom that moved most is Ir 43, by 0.52 Å. The atoms are numbered in the order of VASP's output. In the table x and y lie in the face and z is the height above the slab's middle, all in Å. The move is from the atom's place in the crystal, and a positive outward move is away from the middle. Neighbours are counted out to the bonds' cutoffs.

| Atom | x | y | z | Move | Outward | Neighbours in the crystal, as cut and relaxed |
| --- | --- | --- | --- | --- | --- | --- |
| O 1 | −0.754 | 6.059 | −9.340 | 0.216 | +0.022 | 3, 2, 2 |
| O 2 | 4.444 | 0.285 | −9.059 | 0.352 | −0.040 | 4, 3, 3 |
| O 3 | 2.218 | 1.385 | −7.992 | 0.124 | +0.050 | 4, 3, 3 |
| O 4 | 1.790 | 5.485 | −7.639 | 0.232 | −0.158 | 4, 3, 3 |
| O 5 | 0.755 | 3.139 | −6.718 | 0.186 | −0.145 | 4, 3, 3 |
| O 6 | −1.137 | 4.956 | −6.811 | 0.049 | +0.012 | 4, 4, 4 |
| O 7 | −0.156 | 0.676 | −6.502 | 0.026 | +0.017 | 4, 4, 4 |
| O 8 | 3.484 | 2.332 | −5.762 | 0.158 | +0.129 | 4, 4, 4 |
| O 9 | 0.838 | 6.917 | −5.367 | 0.066 | +0.049 | 4, 4, 4 |
| O 10 | −0.281 | 4.452 | −4.357 | 0.035 | −0.033 | 4, 4, 4 |
| O 11 | 0.797 | 1.711 | −4.336 | 0.021 | −0.007 | 4, 4, 4 |
| O 12 | 3.175 | 6.464 | −3.699 | held |  | 4, 4, 4 |
| O 13 | 4.242 | 2.158 | −3.114 | held |  | 3, 3, 3 |
| O 14 | 2.248 | 3.849 | −2.896 | held |  | 4, 4, 4 |
| O 15 | −0.084 | 4.517 | −1.739 | held |  | 4, 4, 4 |
| O 16 | 1.237 | 1.878 | −1.593 | held |  | 4, 4, 4 |
| O 17 | −1.464 | 6.417 | −0.660 | held |  | 4, 4, 4 |
| O 18 | 3.984 | 1.235 | −0.596 | held |  | 4, 4, 4 |
| O 19 | 3.123 | 3.905 | −0.281 | held |  | 4, 4, 4 |
| O 20 | 1.067 | 5.552 | 0.570 | held |  | 4, 4, 4 |
| O 21 | 0.324 | 3.150 | 0.885 | held |  | 4, 4, 4 |
| O 22 | 4.881 | 0.691 | 1.813 | held |  | 4, 4, 4 |
| O 23 | 4.072 | 4.952 | 1.860 | held |  | 4, 4, 4 |
| O 24 | 2.705 | 2.708 | 2.505 | held |  | 4, 4, 4 |
| O 25 | 1.912 | 5.399 | 3.089 | held |  | 3, 3, 3 |
| O 26 | 1.778 | 0.093 | 3.308 | held |  | 4, 4, 4 |
| O 27 | 5.129 | 0.753 | 4.518 | 0.080 | +0.054 | 4, 4, 4 |
| O 28 | −1.090 | 5.096 | 4.607 | 0.023 | −0.003 | 4, 4, 4 |
| O 29 | 3.679 | 2.655 | 5.615 | 0.073 | +0.072 | 4, 4, 4 |
| O 30 | 1.633 | 4.478 | 5.584 | 0.031 | −0.023 | 4, 4, 4 |
| O 31 | 2.694 | 0.145 | 5.847 | 0.085 | −0.075 | 4, 4, 4 |
| O 32 | 0.613 | 1.764 | 7.001 | 0.231 | +0.228 | 4, 4, 4 |
| O 33 | 3.608 | 6.379 | 7.121 | 0.036 | +0.033 | 4, 4, 4 |
| O 34 | 2.428 | 4.177 | 8.040 | 0.275 | +0.024 | 4, 3, 3 |
| O 35 | 3.556 | 1.090 | 8.082 | 0.117 | +0.019 | 4, 3, 3 |
| O 36 | 0.260 | 5.978 | 8.773 | 0.136 | +0.065 | 4, 3, 3 |
| Ga 37 | 3.610 | 6.269 | −7.801 | 0.076 | −0.056 | 5, 5, 5 |
| Ga 38 | 4.479 | 0.987 | −4.742 | 0.047 | +0.046 | 6, 6, 6 |
| Ga 39 | 3.101 | 2.546 | −1.654 | held |  | 5, 5, 5 |
| Ga 40 | 2.139 | 4.224 | 1.507 | held |  | 6, 6, 6 |
| Ga 41 | 0.757 | 5.779 | 4.500 | 0.052 | −0.049 | 5, 5, 5 |
| Ga 42 | 1.792 | 0.362 | 7.582 | 0.207 | −0.128 | 6, 5, 5 |
| Ir 43 | 0.788 | 6.726 | −8.702 | 0.521 | −0.488 | 6, 4, 4 |
| Ir 44 | 1.670 | 1.508 | −6.112 | 0.028 | +0.004 | 6, 6, 6 |
| Ir 45 | 0.776 | 4.947 | −5.982 | 0.093 | −0.076 | 6, 6, 6 |
| Ir 46 | 0.404 | 3.130 | −2.987 | held |  | 6, 6, 6 |
| Ir 47 | −0.663 | 4.722 | 0.096 | held |  | 6, 6, 6 |
| Ir 48 | 0.284 | 1.241 | 0.145 | held |  | 6, 6, 6 |
| Ir 49 | 3.698 | 6.372 | 3.217 | held |  | 6, 6, 6 |
| Ir 50 | 4.501 | 0.966 | 6.360 | 0.063 | +0.062 | 6, 6, 6 |
| Ir 51 | 3.528 | 4.487 | 6.378 | 0.058 | +0.029 | 6, 6, 6 |
| Pb 52 | 4.520 | 2.604 | −7.903 | 0.190 | +0.182 | 11, 7, 7 |
| Pb 53 | 3.143 | 4.452 | −4.944 | 0.069 | −0.008 | 9, 9, 9 |
| Pb 54 | −0.354 | 6.784 | −3.089 | held |  | 10, 10, 10 |
| Pb 55 | 2.166 | 5.794 | −1.519 | held |  | 11, 11, 11 |
| Pb 56 | 2.640 | 0.756 | 1.251 | held |  | 9, 9, 9 |
| Pb 57 | 4.800 | 3.028 | 3.114 | held |  | 10, 10, 10 |
| Pb 58 | 1.697 | 2.045 | 4.691 | 0.009 | +0.006 | 11, 11, 11 |
| Pb 59 | 0.348 | 4.103 | 7.418 | 0.118 | −0.035 | 9, 7, 7 |
| Pb 60 | 2.471 | 6.215 | 9.262 | 0.077 | −0.055 | 10, 5, 5 |

These are the cut slab's bonds that have an atom within 2 Å of the outermost ones, with the same pairs of atoms after relaxing.

| Bond | Count | Mean and range as cut (Å) | Relaxed (Å) |
| --- | --- | --- | --- |
| Ga–O | 10 | 1.991 (1.89 to 2.20) | 1.962 (1.85 to 2.23) |
| Ir–O | 8 | 2.005 (1.93 to 2.08) | 1.930 (1.80 to 2.02) |
| Ir–Pb | 1 | 2.647 (2.65) | 2.684 (2.68) |
| Pb–O | 14 | 2.411 (2.21 to 2.68) | 2.400 (2.17 to 2.61) |
| Pb–Pb | 3 | 3.658 (3.65 to 3.66) | 3.647 (3.52 to 3.75) |

The surface stress f is the face's pull on the crystal along it. VASP printed these stresses for the slab's lowest point and then for the crystal, where a negative one is tension. x and y are those of the coordinates above, in which the surface cell's edges are (5.624, 0.000) and (−1.860, 6.997) Å.

```
  Direction    XX          YY          ZZ          XY          YZ          ZX
  in kB      -7.19634    -2.26281    -3.88926     1.23346    -1.01811     0.37380

  Direction    XX          YY          ZZ          XY          YZ          ZX
  in kB      -4.91754    -4.83002    -5.02686    -0.05909     0.07590     0.18924
```

With the slab's cell of 1300.6 Å³, and the 732.2 Å³ that its atoms fill in the crystal, f = −0.01 (σ_slab V_slab − σ_crystal V_crystal)/2A in N/m. So f_xx = −0.01 × (−7.196 × 1300.6 − (−4.918) × 732.2)/(2 × 39.35) = 0.73 N/m, and likewise f_yy = −0.08 and f_xy = −0.21. Its principal values are −0.13 and 0.78 N/m. A positive value means that the face would shrink, and each is the mean of the slab's two sides.

At point 1, one step from the lowest, the slab's stress was:

```
  Direction    XX          YY          ZZ          XY          YZ          ZX
  in kB     -17.17390   -10.50029   -17.36366     0.69289    -4.36534     0.56254
```

That step changes a principal value by at most 1.61 N/m.

The error bar of this face's principal stresses, in N/m, is 1.611 for the last step. It leaves out the mesh, the thickness and the held atoms.

By Tersoff and Hamann's rule, an STM's current follows the density of the states between the Fermi level and the bias, at the tip. The tip is set to follow the density that those states have on average 2.5 Å above the outermost atom, or 8 times their largest near 5 Å if that is more. From VASP's partial densities the program returned:

| States | Window on the slab's zero (eV) | Levels in it | Density followed (e/Å³) | Lowest and highest tip (Å) | Corrugation (Å) |
| --- | --- | --- | --- | --- | --- |
| filled | 0.98 to 1.48 | 122 | 1.30e−04 | −1.30 and 3.24 | at least 4.54 |
| empty | 1.48 to 1.98 | 110 | 3.61e−05 | 0.39 and 3.23 | at least 2.84 |

The tip is kept between −2.0 and 5 Å. An image that rests on few levels depends on the k-mesh.

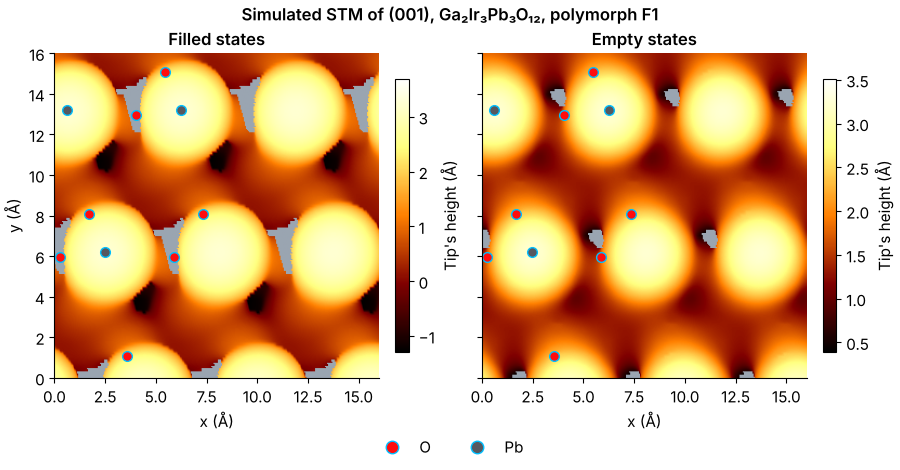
The (001) slab's upper side in a simulated constant-current STM, from its filled and empty states within 0.5 eV of the Fermi level. Heights are from the outermost atom, and the atoms within 1.2 Å of that are marked in the left half. In the grey areas the tip came within 1.5 Å of an atom, or within 0.15 Å of its lowest allowed height, before it reached that current, and gaps of under about 1 Å between such areas are grey too.

#### The (010) face

The slab has 60 atoms in 3 repeats of the crystal, and as cut is 16.9 Å thick between its outermost atoms, with 14.4 Å of vacuum. Its surface cell is 5.624 by 7.267 Å at 86.3°, with an area of 40.78 Å², and its k-mesh is 6×5×1. The cut breaks 2 Ir–O bonds, 1 Ga–O bond, 3 Pb–O bonds and 1 Pb–Pb bond in each surface cell. For speed the projectors are applied in real space, here and in the crystal's run. Its two sides differ, so a dipole correction is applied, and the energy is the mean of the two. The 20 atoms nearest the middle are held.

The crystal itself is calculated first, in a cell with the same surface vectors and a 6×5×6 mesh, so that errors of the mesh cancel. VASP printed:

```
  FREE ENERGIE OF THE ION-ELECTRON SYSTEM (eV)
  ---------------------------------------------------
  free  energy   TOTEN  =      -441.32373967 eV

  energy  without entropy=     -441.29612079  energy(sigma->0) =     -441.30993023

 POSITION                                       TOTAL-FORCE (eV/Angst)
 -----------------------------------------------------------------------------------
      3.86712      5.44551      2.66675        -0.005739      0.002851     -0.000678
     -0.69972      7.83137      4.35477         0.000135      0.002830     -0.007112
      0.29916      5.32064      0.81657        -0.002565     -0.003517     -0.002831
      2.17767      9.01715      4.38858        -0.004209      0.002920      0.011569
     -0.11873      2.31793      1.23598        -0.008613     -0.003500      0.002097
     -0.91123      3.21161      3.84023         0.000457      0.000113     -0.001365
      1.24794      4.03164      2.82095        -0.000636     -0.000467      0.001636
      1.33604      6.94575      2.76938        -0.005243     -0.022438      0.007498
      2.71822      3.90038      5.40031        -0.008236      0.002993     -0.000100
      0.19725      5.48872      5.13688         0.007332     -0.013166     -0.004084
      3.12386      3.93209      0.77531        -0.004240     -0.000554      0.003090
      2.71635      6.88464      0.58506         0.024519     -0.036326     -0.007169
      4.93930      3.95600      2.01561        -0.015894      0.009178     -0.004248
      4.04108      9.41461      4.92862         0.023466     -0.009114      0.015491
      1.22391      7.20021      4.74400         0.000894      0.013098     -0.015972
      2.13704      5.42161      1.71083         0.008314      0.039522     -0.005758
      0.87436      3.60619      4.73841        -0.009066      0.016551      0.009868
      4.96606      7.35758      1.79201         0.006143     -0.007420     -0.006509
      3.58002      6.00342      4.90183        -0.002454     -0.000839      0.002471
      1.97628      1.96185      1.82509        -0.004365      0.007284      0.002105
 -----------------------------------------------------------------------------------
    total drift:                                0.004042      0.008584      0.011211
```

Its 20 atoms have −441.3099 eV, or −22.06550 eV each, and its largest force is 0.044 eV/Å. Those leftover forces are taken off the slab's, and the work that they do is added back to its energy, so that only the face moves the atoms.

The slab's point 1:

```
       N       E                     dE             d eps       ncg     rms          rms(c)
DAV:   1    -0.157194773106E+04   -0.15719E+04   -0.54797E+02 43170   0.147E+02    0.173E+02
DAV:   2    -0.589509217869E+04   -0.43231E+04   -0.29216E+04 45555   0.370E+02    0.577E+02
DAV:   3    -0.141734429907E+04    0.44777E+04   -0.99063E+03 45450   0.387E+02    0.255E+02
DAV:   4    -0.117148254132E+04    0.24586E+03   -0.27308E+03 38820   0.157E+02    0.141E+02
DAV:   5    -0.135310309965E+04   -0.18162E+03   -0.14439E+03 42555   0.109E+02    0.819E+01
DAV:   6    -0.132349085248E+04    0.29612E+02   -0.39160E+02 43980   0.594E+01    0.404E+01
DAV:   7    -0.132292450656E+04    0.56635E+00   -0.57961E+01 43800   0.259E+01    0.325E+01
DAV:   8    -0.132028232303E+04    0.26422E+01   -0.10822E+01 42825   0.153E+01    0.274E+01
DAV:   9    -0.131958630090E+04    0.69602E+00   -0.59510E+00 43560   0.839E+00    0.244E+01
DAV:  10    -0.131945374487E+04    0.13256E+00   -0.10039E+00 45000   0.336E+00    0.223E+01
DAV:  11    -0.131909334887E+04    0.36040E+00   -0.10250E+00 42780   0.430E+00    0.199E+01
DAV:  12    -0.131902051218E+04    0.72837E-01   -0.22794E+00 42570   0.978E+00    0.149E+01
DAV:  13    -0.132027224482E+04   -0.12517E+01   -0.50937E+00 43425   0.799E+00    0.198E+01
DAV:  14    -0.132023297814E+04    0.39267E-01   -0.60099E-01 37080   0.216E+00    0.199E+01
DAV:  15    -0.132067399054E+04   -0.44101E+00   -0.18520E-01 44775   0.158E+00    0.219E+01
DAV:  16    -0.132060796105E+04    0.66029E-01   -0.76690E-02 42405   0.965E-01    0.222E+01
DAV:  17    -0.132035390411E+04    0.25406E+00   -0.15582E-01 41880   0.167E+00    0.214E+01
DAV:  18    -0.132003230998E+04    0.32159E+00   -0.21006E-01 44595   0.188E+00    0.207E+01
DAV:  19    -0.131949902510E+04    0.53328E+00   -0.42932E-01 43560   0.323E+00    0.185E+01
DAV:  20    -0.131910478282E+04    0.39424E+00   -0.51076E-01 43440   0.263E+00    0.166E+01
DAV:  21    -0.131920740482E+04   -0.10262E+00   -0.55433E-02 43365   0.904E-01    0.169E+01
DAV:  22    -0.131913920623E+04    0.68199E-01   -0.22926E-01 41715   0.195E+00    0.168E+01
DAV:  23    -0.131888952270E+04    0.24968E+00   -0.60290E-01 43095   0.234E+00    0.160E+01
DAV:  24    -0.131855373815E+04    0.33578E+00   -0.63651E-01 41295   0.290E+00    0.152E+01
DAV:  25    -0.131845646840E+04    0.97270E-01   -0.10271E-01 43110   0.984E-01    0.146E+01
DAV:  26    -0.131839050906E+04    0.65959E-01   -0.22505E-02 42735   0.551E-01    0.143E+01
DAV:  27    -0.131827277301E+04    0.11774E+00   -0.32942E-02 35775   0.617E-01    0.136E+01
DAV:  28    -0.131797350360E+04    0.29927E+00   -0.31533E-01 34890   0.172E+00    0.122E+01
DAV:  29    -0.131799135933E+04   -0.17856E-01   -0.36099E-02 36870   0.608E-01    0.122E+01
DAV:  30    -0.131799634348E+04   -0.49841E-02   -0.21749E-03 43410   0.165E-01    0.122E+01
DAV:  31    -0.131801298282E+04   -0.16639E-01   -0.37690E-03 40500   0.445E-01    0.124E+01
DAV:  32    -0.131803877149E+04   -0.25789E-01   -0.90359E-03 41535   0.652E-01    0.127E+01
DAV:  33    -0.131801161250E+04    0.27159E-01   -0.28816E-02 37155   0.728E-01    0.125E+01
DAV:  34    -0.131803991572E+04   -0.28303E-01   -0.29149E-02 36435   0.566E-01    0.130E+01
DAV:  35    -0.131806606140E+04   -0.26146E-01   -0.57745E-02 41625   0.674E-01    0.137E+01
DAV:  36    -0.131803076750E+04    0.35294E-01   -0.90302E-02 42120   0.120E+00    0.140E+01
DAV:  37    -0.131801907129E+04    0.11696E-01   -0.78565E-03 38295   0.257E-01    0.140E+01
DAV:  38    -0.131799301874E+04    0.26053E-01   -0.36451E-03 42105   0.351E-01    0.138E+01
DAV:  39    -0.131801493434E+04   -0.21916E-01   -0.39428E-03 39930   0.304E-01    0.142E+01
DAV:  40    -0.131785956159E+04    0.15537E+00   -0.28181E-01 34410   0.171E+00    0.116E+01
DAV:  41    -0.131781235521E+04    0.47206E-01   -0.58547E-02 43320   0.106E+00    0.107E+01
DAV:  42    -0.131776831263E+04    0.44043E-01   -0.29210E-02 40725   0.665E-01    0.964E+00
DAV:  43    -0.131774756910E+04    0.20744E-01   -0.43709E-02 40740   0.120E+00    0.814E+00
DAV:  44    -0.131763168356E+04    0.11589E+00   -0.72447E-01 35880   0.370E+00    0.427E+00
DAV:  45    -0.131763136256E+04    0.32100E-03   -0.10176E-01 40155   0.965E-01    0.457E+00
DAV:  46    -0.131762629666E+04    0.50659E-02   -0.46986E-03 40455   0.282E-01    0.445E+00
DAV:  47    -0.131769474486E+04   -0.68448E-01   -0.13549E+00 39525   0.514E+00    0.699E+00
DAV:  48    -0.131765975098E+04    0.34994E-01   -0.14164E-01 36345   0.110E+00    0.615E+00
DAV:  49    -0.131763325256E+04    0.26498E-01   -0.67936E-02 39210   0.602E-01    0.601E+00
DAV:  50    -0.131759028970E+04    0.42963E-01   -0.32382E-01 38730   0.150E+00    0.400E+00
DAV:  51    -0.131758746597E+04    0.28237E-02   -0.80661E-02 38520   0.102E+00    0.282E+00
DAV:  52    -0.131758894845E+04   -0.14825E-02   -0.21847E-02 38820   0.556E-01    0.299E+00
DAV:  53    -0.131758795075E+04    0.99770E-03   -0.54622E-03 41445   0.212E-01    0.292E+00
DAV:  54    -0.131758759545E+04    0.35530E-03   -0.71428E-04 30345   0.107E-01    0.292E+00
DAV:  55    -0.131758605251E+04    0.15429E-02   -0.15300E-03 30315   0.130E-01    0.288E+00
DAV:  56    -0.131758629702E+04   -0.24452E-03   -0.14875E-02 34830   0.434E-01    0.271E+00
DAV:  57    -0.131756649502E+04    0.19802E-01   -0.85471E-02 37725   0.139E+00    0.240E+00
DAV:  58    -0.131755557357E+04    0.10921E-01   -0.29804E-02 38325   0.437E-01    0.279E+00
DAV:  59    -0.131755508101E+04    0.49256E-03   -0.20555E-03 36600   0.150E-01    0.281E+00
DAV:  60    -0.131755623496E+04   -0.11540E-02   -0.16753E-04 31005   0.472E-02    0.277E+00
DAV:  61    -0.131755778001E+04   -0.15450E-02   -0.45173E-04 33180   0.748E-02    0.280E+00
DAV:  62    -0.131757487693E+04   -0.17097E-01   -0.45764E-02 33705   0.581E-01    0.243E+00
DAV:  63    -0.131757554886E+04   -0.67193E-03   -0.11995E-02 38280   0.361E-01    0.261E+00
DAV:  64    -0.131757779380E+04   -0.22449E-02   -0.14249E-02 37575   0.284E-01    0.255E+00
DAV:  65    -0.131757697715E+04    0.81666E-03   -0.18472E-02 36975   0.265E-01    0.253E+00
DAV:  66    -0.131757893781E+04   -0.19607E-02   -0.42882E-03 31830   0.162E-01    0.251E+00
DAV:  67    -0.131758393360E+04   -0.49958E-02   -0.23635E-02 38370   0.779E-01    0.256E+00
DAV:  68    -0.131757484849E+04    0.90851E-02   -0.42444E-02 37455   0.403E-01    0.254E+00
DAV:  69    -0.131757471205E+04    0.13644E-03   -0.57453E-03 36495   0.164E-01    0.249E+00
DAV:  70    -0.131757619632E+04   -0.14843E-02   -0.16382E-03 34005   0.114E-01    0.244E+00
DAV:  71    -0.131757414236E+04    0.20540E-02   -0.64109E-03 35850   0.241E-01    0.233E+00
DAV:  72    -0.131757770426E+04   -0.35619E-02   -0.24096E-02 32865   0.258E-01    0.225E+00
DAV:  73    -0.131757663599E+04    0.10683E-02   -0.19668E-03 36540   0.155E-01    0.221E+00
DAV:  74    -0.131757695592E+04   -0.31993E-03   -0.11074E-02 38430   0.265E-01    0.217E+00
DAV:  75    -0.131757696138E+04   -0.54598E-05   -0.47441E-03 42570   0.203E-01    0.221E+00
DAV:  76    -0.131757205001E+04    0.49114E-02   -0.14348E-02 34320   0.281E-01    0.227E+00
DAV:  77    -0.131757128253E+04    0.76748E-03   -0.12587E-02 38760   0.282E-01    0.224E+00
DAV:  78    -0.131757205793E+04   -0.77540E-03   -0.34842E-03 29010   0.145E-01    0.222E+00
DAV:  79    -0.131757255899E+04   -0.50107E-03   -0.13197E-03 37335   0.143E-01    0.212E+00
DAV:  80    -0.131757157425E+04    0.98474E-03   -0.53937E-03 33960   0.154E-01    0.200E+00
DAV:  81    -0.131757007704E+04    0.14972E-02   -0.13845E-02 38415   0.335E-01    0.162E+00
DAV:  82    -0.131754756418E+04    0.22513E-01   -0.21319E-01 36945   0.101E+00    0.184E+00
DAV:  83    -0.131755418221E+04   -0.66180E-02   -0.16138E-02 35955   0.331E-01    0.185E+00
DAV:  84    -0.131755312483E+04    0.10574E-02   -0.95171E-04 39855   0.101E-01    0.179E+00
DAV:  85    -0.131755308681E+04    0.38014E-04   -0.25666E-04 32910   0.599E-02    0.179E+00
DAV:  86    -0.131755573858E+04   -0.26518E-02   -0.65509E-03 36990   0.231E-01    0.193E+00
DAV:  87    -0.131755269328E+04    0.30453E-02   -0.45540E-03 41115   0.253E-01    0.226E+00
DAV:  88    -0.131755203617E+04    0.65711E-03   -0.82353E-04 38730   0.109E-01    0.240E+00
DAV:  89    -0.131755111066E+04    0.92551E-03   -0.59199E-04 31860   0.778E-02    0.264E+00
DAV:  90    -0.131755156978E+04   -0.45911E-03   -0.62242E-04 35145   0.759E-02    0.287E+00
DAV:  91    -0.131755343561E+04   -0.18658E-02   -0.15080E-03 30120   0.999E-02    0.247E+00
DAV:  92    -0.131755615686E+04   -0.27213E-02   -0.45969E-03 32175   0.120E-01    0.225E+00
DAV:  93    -0.131755561094E+04    0.54593E-03   -0.36366E-04 32460   0.508E-02    0.222E+00
DAV:  94    -0.131755915760E+04   -0.35467E-02   -0.65067E-03 32265   0.133E-01    0.226E+00
DAV:  95    -0.131756113473E+04   -0.19771E-02   -0.66414E-03 34920   0.146E-01    0.223E+00
DAV:  96    -0.131756475713E+04   -0.36224E-02   -0.16328E-02 33510   0.216E-01    0.193E+00
DAV:  97    -0.131754984516E+04    0.14912E-01   -0.67542E-02 33495   0.635E-01    0.400E+00
DAV:  98    -0.131755701025E+04   -0.71651E-02   -0.85392E-03 35355   0.272E-01    0.364E+00
DAV:  99    -0.131755715945E+04   -0.14919E-03   -0.84566E-04 35715   0.100E-01    0.351E+00
DAV: 100    -0.131755735081E+04   -0.19136E-03   -0.12374E-04 26055   0.432E-02    0.350E+00
DAV: 101    -0.131755614063E+04    0.12102E-02   -0.38822E-03 33375   0.159E-01    0.372E+00
DAV: 102    -0.131755996338E+04   -0.38228E-02   -0.92271E-03 33420   0.217E-01    0.402E+00
DAV: 103    -0.131756138927E+04   -0.14259E-02   -0.52795E-03 37800   0.171E-01    0.373E+00
DAV: 104    -0.131756266685E+04   -0.12776E-02   -0.41835E-03 36165   0.192E-01    0.344E+00
DAV: 105    -0.131756419033E+04   -0.15235E-02   -0.20214E-03 37290   0.120E-01    0.311E+00
DAV: 106    -0.131756725940E+04   -0.30691E-02   -0.13487E-02 32190   0.284E-01    0.204E+00
DAV: 107    -0.131756844193E+04   -0.11825E-02   -0.67851E-03 37650   0.180E-01    0.144E+00
DAV: 108    -0.131756797436E+04    0.46756E-03   -0.18443E-03 31680   0.131E-01    0.144E+00
DAV: 109    -0.131756837366E+04   -0.39930E-03   -0.44687E-03 33240   0.135E-01    0.143E+00
DAV: 110    -0.131756822441E+04    0.14925E-03   -0.11810E-03 35385   0.874E-02    0.144E+00
DAV: 111    -0.131756803073E+04    0.19368E-03   -0.23931E-03 33315   0.120E-01    0.161E+00
DAV: 112    -0.131756859750E+04   -0.56677E-03   -0.27934E-03 30705   0.110E-01    0.123E+00
DAV: 113    -0.131756890764E+04   -0.31014E-03   -0.16861E-03 35115   0.913E-02    0.106E+00
DAV: 114    -0.131756937252E+04   -0.46488E-03   -0.16153E-03 34290   0.771E-02    0.909E-01
DAV: 115    -0.131757045326E+04   -0.10807E-02   -0.25803E-03 31725   0.860E-02    0.622E-01
DAV: 116    -0.131757110439E+04   -0.65113E-03   -0.20344E-03 38145   0.915E-02    0.398E-01
DAV: 117    -0.131757181095E+04   -0.70656E-03   -0.72360E-04 36270   0.591E-02    0.381E-01
DAV: 118    -0.131757278533E+04   -0.97438E-03   -0.15793E-03 35910   0.748E-02    0.253E-01
DAV: 119    -0.131757342090E+04   -0.63557E-03   -0.58733E-04 36060   0.435E-02    0.254E-01
DAV: 120    -0.131757398701E+04   -0.56611E-03   -0.10110E-03 33990   0.476E-02    0.147E-01
DAV: 121    -0.131757430380E+04   -0.31680E-03   -0.97218E-04 35220   0.433E-02    0.106E-01
DAV: 122    -0.131757439577E+04   -0.91964E-04   -0.43981E-04 32130   0.304E-02    0.796E-02
DAV: 123    -0.131757440007E+04   -0.42993E-05   -0.22134E-05 19320   0.186E-02
   1 F= -.13175744E+04 E0= -.13175311E+04  d E =-.866176E-01  mag=    -0.8206

  FREE ENERGIE OF THE ION-ELECTRON SYSTEM (eV)
  ---------------------------------------------------
  free  energy   TOTEN  =     -1317.57440007 eV

  energy  without entropy=    -1317.48778245  energy(sigma->0) =    -1317.53109126

 dipolmoment           0.000000      0.000000      0.091875 electrons x Angstroem

 POSITION                                       TOTAL-FORCE (eV/Angst)
 -----------------------------------------------------------------------------------
      4.58343      3.41207      7.12488         0.014707      0.074730      0.451991
      4.30917      0.63490      7.57733         0.034442      0.204410      0.048520
      1.44906      1.80655      7.69882         0.052846     -0.059154     -0.053406
      5.66128      5.53685      8.40217        -0.100995     -0.017035     -0.030018
      2.51410      3.90080      8.62540         0.082439     -0.097272     -0.024585
      0.35126      3.34358      9.93488         0.070827      0.134530     -0.481118
      0.69962      0.33131     10.04392         0.148407     -0.082002     -0.315396
      3.55694      1.77139     10.06999         0.120531      0.059196      0.030730
      3.55132      6.07268     10.38561         0.046582     -0.004043      0.092088
      1.51287      1.82674     11.96568         0.144864     -0.025235     -0.021809
      4.60741      3.31995     12.11711         0.090166      0.022967     -0.077058
      4.49841      0.43918     12.14790         0.061236      0.039377     -0.192277
      2.85268      6.83544     13.19537         0.073867      0.048990     -0.246865
      2.59404      4.20364     13.70991        -0.014946     -0.009554      0.040662
      5.47142      5.38942     13.74372        -0.003363      0.010237     -0.111804
      3.49100      1.86099     14.49202         0.019158      0.001615     -0.018396
      0.38838      0.27265     14.75546        -0.004508      0.006432      0.029275
      4.15042      6.88075     15.92558         0.087622     -0.041226     -0.082357
      4.55794      3.92821     16.11583         0.018669      0.000512     -0.081226
      1.73323      5.31675     16.15709        -0.017530      0.007922      0.028708
      1.31534      2.31404     16.57649        -0.030399      0.009912      0.004546
      5.30120      5.44162     18.00727        -0.061001      0.011018      0.127218
      2.77012      6.94186     18.10990         0.068270     -0.114866      0.173477
      2.68201      4.02775     18.16147         0.046266     -0.014260      0.499015
      0.54126      3.21523     19.19118         0.031969     -0.002428      0.038040
      0.27897      0.55280     19.72027         0.007896      0.073353     -0.045131
      3.16710      1.74419     19.73264        -0.046141     -0.031931      0.017732
      1.65224      5.45540     20.55310        -0.097766      0.040025      0.026551
      4.17826      3.86183     20.84518         0.003604     -0.010311     -0.095617
      1.89900      3.13546     21.93811        -0.123941     -0.146968      0.020528
      2.25225      0.27282     22.10468         0.037691     -0.017962     -0.043989
      5.10044      1.72341     22.14807        -0.043538     -0.012474      0.117785
      5.04000      5.90824     22.74307        -0.089437      0.053500      0.020854
      2.98592      1.57088     24.16253        -0.138709      0.045572     -0.288159
      0.58267      3.26539     24.15801         0.008096      0.092770     -0.391221
      0.33204      0.42100     24.18865        -0.032623      0.147486     -0.426210
      3.40387      2.22145      8.11992        -0.003284     -0.039280     -0.083667
      2.62365      0.37757     11.35617         0.041329      0.030267      0.011880
      1.71124      5.78688     14.28376        -0.019608     -0.065515     -0.123822
      0.74978      3.95211     17.35613         0.049018      0.074521      0.057512
      5.03293      2.16654     20.27470         0.000143     -0.043650      0.074485
      4.16075      0.40659     23.26095         0.092772     -0.008635     -0.245133
      0.61789      3.60117      8.04711        -0.075171     -0.154271      0.865115
      0.51360      0.06583      8.07714        -0.267627      0.058516      0.626734
      5.39164      1.82505     10.98537        -0.467501     -0.107829      0.030415
      4.63827      7.23003     14.09355        -0.142299      0.136489     -0.088699
      4.51767      3.57248     14.09914        -0.199647     -0.031451     -0.174819
      3.57112      5.41772     17.05134         0.035815      0.022563      0.035068
      2.33308      3.57726     20.11329         0.121867     -0.032937      0.106392
      2.66411      7.17639     20.10326        -0.001056      0.029439      0.157348
      1.30570      1.73544     23.13134         0.048966     -0.077776      0.009304
      3.42149      5.98719      8.03511         0.162631     -0.085807      0.318993
      2.61379      3.75633     11.06886        -0.056285     -0.063255     -0.002323
      5.63011      5.62229     11.10414         0.007134      0.023033     -0.063472
      1.25018      2.37570     14.25697         0.080123      0.013102     -0.255032
      0.30637      0.10213     17.13253         0.016082     -0.096118      0.142455
      3.41036      1.95796     17.16560        -0.038931      0.002822      0.053730
      5.02909      5.92220     20.30086         0.018581      0.030801      0.007500
      4.15110      3.59628     23.33924         0.238034     -0.033141     -0.069114
      1.53827      5.55918     23.34906        -0.106344      0.020276     -0.131925
 -----------------------------------------------------------------------------------
    total drift:                               -0.006710      0.091662      0.000482

 magnetization (x)

# of ion       s       p       d       f       tot
--------------------------------------------------
    1       -0.002  -0.053  -0.000   0.000  -0.055
    2       -0.000   0.002  -0.000   0.000   0.002
    3       -0.002  -0.051  -0.000   0.000  -0.053
    4       -0.001  -0.029  -0.000   0.000  -0.029
    5       -0.001  -0.028  -0.000   0.000  -0.029
    6       -0.001  -0.038  -0.000   0.000  -0.040
    7       -0.001  -0.029  -0.000   0.000  -0.030
    8       -0.000   0.002  -0.000   0.000   0.002
    9        0.000   0.001  -0.000   0.000   0.001
   10       -0.000  -0.004  -0.000   0.000  -0.004
   11       -0.000   0.003  -0.000   0.000   0.003
   12       -0.000  -0.007  -0.000   0.000  -0.007
   13       -0.000  -0.001  -0.000   0.000  -0.001
   14       -0.000  -0.001  -0.000   0.000  -0.001
   15       -0.000  -0.008   0.000   0.000  -0.008
   16       -0.000  -0.004  -0.000   0.000  -0.004
   17       -0.000  -0.002  -0.000   0.000  -0.003
   18       -0.001  -0.019  -0.000   0.000  -0.020
   19       -0.000  -0.006   0.000   0.000  -0.006
   20       -0.000   0.000  -0.000   0.000   0.000
   21       -0.000   0.000   0.000   0.000   0.000
   22       -0.000  -0.003  -0.000   0.000  -0.003
   23       -0.000  -0.001  -0.000   0.000  -0.001
   24       -0.000  -0.007  -0.000   0.000  -0.007
   25       -0.000  -0.001  -0.000   0.000  -0.001
   26       -0.000   0.001  -0.000   0.000   0.001
   27       -0.000  -0.005  -0.000   0.000  -0.006
   28       -0.000  -0.002  -0.000   0.000  -0.002
   29       -0.000  -0.001  -0.000   0.000  -0.001
   30       -0.001  -0.018   0.000   0.000  -0.018
   31        0.000   0.008   0.000   0.000   0.009
   32        0.000   0.001  -0.000   0.000   0.001
   33        0.000   0.001  -0.000   0.000   0.001
   34       -0.000  -0.004  -0.000   0.000  -0.004
   35        0.000   0.017   0.000   0.000   0.017
   36        0.000   0.012  -0.000   0.000   0.012
   37       -0.000  -0.001  -0.001   0.000  -0.001
   38       -0.001  -0.000  -0.000   0.000  -0.001
   39       -0.000   0.000  -0.000   0.000  -0.000
   40       -0.000  -0.000  -0.000   0.000  -0.000
   41       -0.000  -0.000  -0.000   0.000  -0.000
   42       -0.000  -0.000   0.000   0.000  -0.000
   43       -0.028  -0.000  -0.193  -0.000  -0.222
   44       -0.021  -0.001  -0.152  -0.000  -0.174
   45       -0.006  -0.000  -0.045  -0.000  -0.052
   46       -0.005  -0.000  -0.034  -0.000  -0.039
   47        0.000  -0.000  -0.000  -0.000   0.000
   48       -0.005  -0.000  -0.035  -0.000  -0.040
   49       -0.005  -0.000  -0.038  -0.000  -0.043
   50       -0.001  -0.000  -0.003  -0.000  -0.003
   51        0.004   0.000   0.029   0.000   0.033
   52        0.004  -0.004  -0.000  -0.000   0.000
   53        0.000  -0.002  -0.001  -0.000  -0.002
   54       -0.001  -0.002  -0.000   0.000  -0.003
   55       -0.000   0.000  -0.000   0.000  -0.000
   56        0.001  -0.000  -0.000  -0.000   0.000
   57       -0.001  -0.000  -0.000   0.000  -0.002
   58        0.000  -0.000   0.000  -0.000  -0.000
   59        0.001  -0.000   0.000   0.000   0.001
   60        0.001   0.000   0.000   0.000   0.002
--------------------------------------------------
tot         -0.073  -0.284  -0.476  -0.001  -0.833
```

For each point the relaxation's driver returned the following. Its force is the largest on a free atom, after the crystal's are taken off.

| Point | Energy (eV) | Work added back (eV) | Largest force (eV/Å) | Surface energy (J/m²) | Expected further fall (J/m²) | Electronic cycles |
| --- | --- | --- | --- | --- | --- | --- |
| 1 | −1317.5311 | 0.0004 | 0.875 | 1.2571 | 0.0493 | 123 |

At the lowest point, γ = (E_slab + W − N e_crystal)/2A = (−1317.5311 + (0.0004) − 60 × (−22.06550))/(2 × 40.78) = 0.07846 eV/Å², or 1.257 J/m². PET-OMat gave 1.051. The largest force on a held atom is 0.50 eV/Å. No step was taken in DFT, so this is its energy at PET-OMat's geometry, and a step is expected to gain 0.0493 J/m².

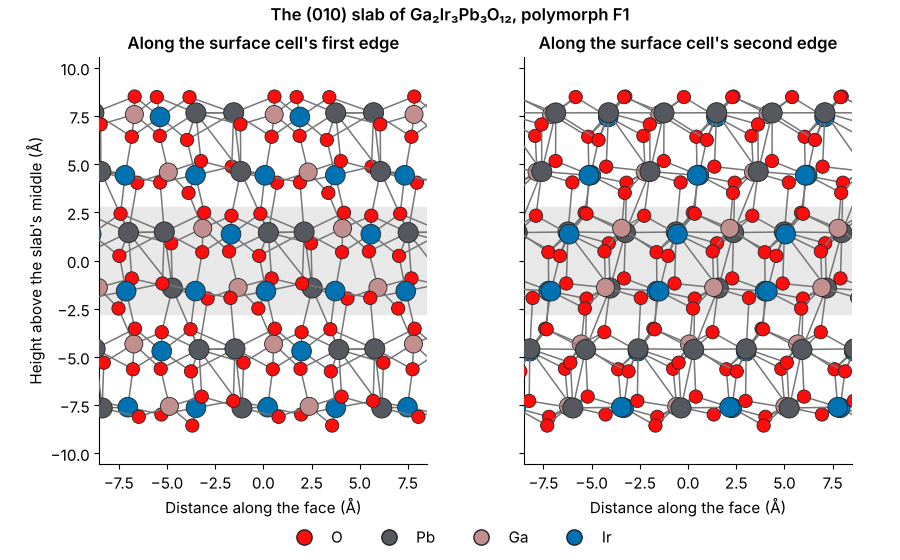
The (010) slab as PET-OMat relaxed it, seen edge on from two directions, with vacuum above and below. The grey band spans the atoms that were held where the crystal has them.

To test the thickness, the same cut is relaxed in PET-OMat with more repeats and a deeper skin of free atoms, in the cut's own symmetry. It returned:

| Atoms | Thickness (Å) | Energy (eV) | Crystal's energy per atom (eV) | γ (J/m²) |
| --- | --- | --- | --- | --- |
| 60 | 16.94 | −380.6694 | −6.433649 | 1.0509 |
| 80 | 22.92 | −509.3880 | −6.433649 | 1.0419 |
| 100 | 28.91 | −638.0995 | −6.433649 | 1.0344 |

The last repeat changes γ about as much as the one before, or more, so this test hasn't settled. The freed atoms may be relaxing as they would in the crystal, and not because of the face.

Once relaxed it has O outermost. The atom that moved most is O 34, by 0.30 Å. The atoms are numbered in the order of VASP's output. In the table x and y lie in the face and z is the height above the slab's middle, all in Å. The move is from the atom's place in the crystal, and a positive outward move is away from the middle. Neighbours are counted out to the bonds' cutoffs.

| Atom | x | y | z | Move | Outward | Neighbours in the crystal, as cut and relaxed |
| --- | --- | --- | --- | --- | --- | --- |
| O 1 | 4.583 | 3.412 | −8.554 | 0.253 | +0.085 | 3, 2, 2 |
| O 2 | 4.309 | 0.635 | −8.101 | 0.214 | +0.147 | 4, 3, 3 |
| O 3 | 1.449 | 1.807 | −7.980 | 0.268 | +0.060 | 4, 3, 3 |
| O 4 | 5.661 | 5.537 | −7.276 | 0.197 | +0.104 | 4, 4, 4 |
| O 5 | 2.514 | 3.901 | −7.053 | 0.250 | +0.145 | 4, 4, 4 |
| O 6 | 0.351 | 3.344 | −5.744 | 0.094 | +0.005 | 4, 4, 4 |
| O 7 | 0.700 | 0.331 | −5.635 | 0.131 | +0.087 | 4, 4, 4 |
| O 8 | 3.557 | 1.771 | −5.608 | 0.133 | +0.102 | 4, 4, 4 |
| O 9 | 3.551 | 6.073 | −5.293 | 0.261 | +0.206 | 4, 4, 4 |
| O 10 | 1.513 | 1.827 | −3.713 | 0.062 | +0.056 | 4, 4, 4 |
| O 11 | 4.607 | 3.320 | −3.561 | 0.024 | +0.007 | 4, 4, 4 |
| O 12 | 4.498 | 0.439 | −3.531 | 0.063 | +0.028 | 4, 4, 4 |
| O 13 | 2.853 | 6.835 | −2.483 | held |  | 3, 3, 3 |
| O 14 | 2.594 | 4.204 | −1.969 | held |  | 4, 4, 4 |
| O 15 | 5.471 | 5.389 | −1.935 | held |  | 4, 4, 4 |
| O 16 | 3.491 | 1.861 | −1.186 | held |  | 4, 4, 4 |
| O 17 | 0.388 | 0.273 | −0.923 | held |  | 4, 4, 4 |
| O 18 | 4.150 | 6.881 | 0.247 | held |  | 4, 4, 4 |
| O 19 | 4.558 | 3.928 | 0.437 | held |  | 4, 4, 4 |
| O 20 | 1.733 | 5.317 | 0.479 | held |  | 4, 4, 4 |
| O 21 | 1.315 | 2.314 | 0.898 | held |  | 4, 4, 4 |
| O 22 | 5.301 | 5.442 | 2.329 | held |  | 4, 4, 4 |
| O 23 | 2.770 | 6.942 | 2.431 | held |  | 4, 4, 4 |
| O 24 | 2.682 | 4.028 | 2.483 | held |  | 4, 4, 4 |
| O 25 | 0.541 | 3.215 | 3.513 | 0.022 | +0.010 | 3, 3, 3 |
| O 26 | 0.279 | 0.553 | 4.042 | 0.037 | +0.025 | 4, 4, 4 |
| O 27 | 3.167 | 1.744 | 4.054 | 0.031 | +0.004 | 4, 4, 4 |
| O 28 | 1.652 | 5.455 | 4.875 | 0.084 | +0.076 | 4, 4, 4 |
| O 29 | 4.178 | 3.862 | 5.167 | 0.113 | +0.104 | 4, 4, 4 |
| O 30 | 1.899 | 3.135 | 6.260 | 0.144 | +0.027 | 4, 4, 4 |
| O 31 | 2.252 | 0.273 | 6.426 | 0.037 | +0.003 | 4, 4, 4 |
| O 32 | 5.100 | 1.723 | 6.470 | 0.081 | +0.006 | 4, 4, 4 |
| O 33 | 5.040 | 5.908 | 7.065 | 0.188 | +0.181 | 4, 4, 4 |
| O 34 | 2.986 | 1.571 | 8.484 | 0.297 | +0.170 | 4, 3, 3 |
| O 35 | 0.583 | 3.265 | 8.480 | 0.163 | +0.063 | 4, 3, 3 |
| O 36 | 0.332 | 0.421 | 8.510 | 0.051 | +0.042 | 4, 3, 3 |
| Ga 37 | 3.404 | 2.221 | −7.559 | 0.251 | +0.178 | 5, 5, 5 |
| Ga 38 | 2.624 | 0.378 | −4.322 | 0.053 | +0.015 | 6, 6, 6 |
| Ga 39 | 1.711 | 5.787 | −1.395 | held |  | 5, 5, 5 |
| Ga 40 | 0.750 | 3.952 | 1.678 | held |  | 6, 6, 6 |
| Ga 41 | 5.033 | 2.167 | 4.596 | 0.029 | +0.006 | 5, 5, 5 |
| Ga 42 | 4.161 | 0.407 | 7.583 | 0.164 | −0.081 | 6, 5, 5 |
| Ir 43 | 0.618 | 3.601 | −7.631 | 0.264 | +0.061 | 6, 5, 5 |
| Ir 44 | 0.984 | 7.317 | −7.601 | 0.270 | +0.037 | 6, 5, 5 |
| Ir 45 | 5.392 | 1.825 | −4.693 | 0.095 | +0.081 | 6, 6, 6 |
| Ir 46 | 4.638 | 7.230 | −1.585 | held |  | 6, 6, 6 |
| Ir 47 | 4.518 | 3.572 | −1.579 | held |  | 6, 6, 6 |
| Ir 48 | 3.571 | 5.418 | 1.373 | held |  | 6, 6, 6 |
| Ir 49 | 2.333 | 3.577 | 4.435 | 0.049 | +0.034 | 6, 6, 6 |
| Ir 50 | 2.664 | 7.176 | 4.425 | 0.028 | +0.019 | 6, 6, 6 |
| Ir 51 | 1.306 | 1.735 | 7.453 | 0.127 | +0.095 | 6, 6, 6 |
| Pb 52 | 3.421 | 5.987 | −7.643 | 0.285 | +0.236 | 9, 7, 7 |
| Pb 53 | 2.614 | 3.756 | −4.610 | 0.086 | +0.078 | 11, 11, 11 |
| Pb 54 | 5.630 | 5.622 | −4.574 | 0.139 | +0.076 | 10, 10, 10 |
| Pb 55 | 1.250 | 2.376 | −1.421 | held |  | 9, 9, 9 |
| Pb 56 | 0.306 | 0.102 | 1.454 | held |  | 11, 11, 11 |
| Pb 57 | 3.410 | 1.958 | 1.487 | held |  | 10, 10, 10 |
| Pb 58 | 5.029 | 5.922 | 4.622 | 0.098 | +0.059 | 9, 9, 9 |
| Pb 59 | 4.151 | 3.596 | 7.661 | 0.269 | +0.221 | 11, 9, 9 |
| Pb 60 | 1.538 | 5.559 | 7.671 | 0.200 | +0.198 | 10, 9, 9 |

These are the cut slab's bonds that have an atom within 2 Å of the outermost ones, with the same pairs of atoms after relaxing.

| Bond | Count | Mean and range as cut (Å) | Relaxed (Å) |
| --- | --- | --- | --- |
| Ga–O | 10 | 1.991 (1.89 to 2.20) | 1.984 (1.87 to 2.24) |
| Ir–O | 15 | 2.017 (1.93 to 2.08) | 1.991 (1.91 to 2.08) |
| Ir–Pb | 1 | 2.647 (2.65) | 2.777 (2.78) |
| Pb–O | 19 | 2.441 (2.21 to 2.70) | 2.492 (2.23 to 2.83) |
| Pb–Pb | 6 | 3.602 (3.13 to 3.79) | 3.696 (3.27 to 3.93) |

No surface stress is taken from this slab, since a held atom is under more than 0.5 eV/Å or has lost a neighbour.

By Tersoff and Hamann's rule, an STM's current follows the density of the states between the Fermi level and the bias, at the tip. The tip is set to follow the density that those states have on average 2.5 Å above the outermost atom, or 8 times their largest near 5 Å if that is more. From VASP's partial densities the program returned:

| States | Window on the slab's zero (eV) | Levels in it | Density followed (e/Å³) | Lowest and highest tip (Å) | Corrugation (Å) |
| --- | --- | --- | --- | --- | --- |
| filled | 0.94 to 1.44 | 120 | 2.45e−05 | 1.70 and 2.85 | 1.15 |
| empty | 1.44 to 1.94 | 134 | 4.28e−05 | 2.04 and 2.85 | 0.81 |

The tip is kept between −2.0 and 5 Å. An image that rests on few levels depends on the k-mesh.

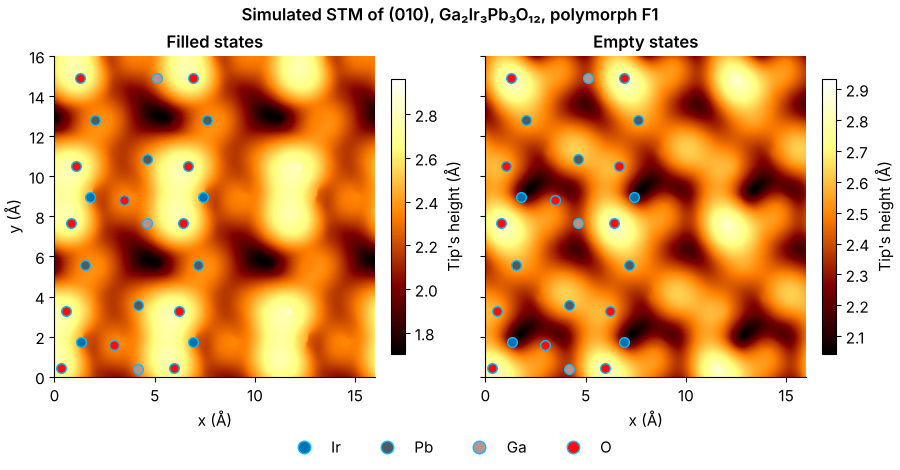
The (010) slab's upper side in a simulated constant-current STM, from its filled and empty states within 0.5 eV of the Fermi level. Heights are from the outermost atom, and the atoms within 1.2 Å of that are marked in the left half.

### What the slabs give

| Face | DFT (J/m²) | PET-OMat (J/m²) | Ratio | 2γ in DFT (meV/Å²) |
| --- | --- | --- | --- | --- |
| (100) | 1.024 | 0.848 | 1.21 | 127.9 |
| (001) | 1.049 | 0.959 | 1.09 | 130.9 |
| (010) | 1.257 | 1.051 | 1.20 | 156.9 |

The errors of (100) in J/m² are 0.003 for further relaxation and 0.043 for the thickness, which combine as √(0.003² + 0.043²) = 0.043. The errors of (001) in J/m² are 0.003 for further relaxation and 0.017 for the thickness, which combine as √(0.003² + 0.017²) = 0.017. The errors of (010) in J/m² are 0.049 for further relaxation and 0.016 for the thickness, which combine as √(0.049² + 0.016²) = 0.052. The error bars cover further relaxation and the thickness. They don't cover the mesh or the functional's own error.

The least work that parts the crystal along (100) is that of making two faces, 2γ = 2.049 J/m². A real crack takes more.

### Result

Of the 3 faces calculated in r²SCAN+rVV10, the lowest is (100) at 1.02 ± 0.04 J/m², with O outermost on top and O and Pb below. Its cut breaks 3 Ga–O bonds, 1 Ir–O bond, 3 Pb–O bonds, 1 Pb–Pb bond and 1 Ir–Pb bond in each surface cell. Making two such faces takes 2γ = 2.05 J/m², or 128 meV/Å². Next come (001) at 1.05 ± 0.02 and (010) at 1.26 ± 0.05 J/m². Within the error bars (100) ties with (001). PET-OMat gives 0.85, 0.96 and 1.05 for these. The error bars cover further relaxation and the thickness. They don't cover the mesh or the functional's own error. In PET-OMat the 11 faces run from 0.85 to 1.24 J/m².

By PET-OMat's energies the equilibrium crystal has the most area on (100) (25% of its area), (001) (21%) and (010) (18%), with a mean of 1.02 J/m².

### Limits

The faces are clean, in vacuum and at 0 K, and have the crystal's own composition. A rearrangement that one shake missed, a reconstruction in a larger cell, another termination or adsorbed molecules could lower them. The relaxation of (100) ended with forces of up to 0.35 eV/Å. Its next step was expected to gain 0.003 J/m², and later ones could gain more. The relaxation of (001) ended with forces of up to 0.17 eV/Å. Its next step was expected to gain 0.003 J/m², and later ones could gain more. The relaxation of (010) ended with forces of up to 0.88 eV/Å. Its next step was expected to gain 0.049 J/m², and later ones could gain more. (010) has one DFT point, at PET-OMat's geometry. The two sides of (100) differ, so its energy is their mean. The two sides of (001) differ, so its energy is their mean. The two sides of (010) differ, so its energy is their mean. In the (100) slab 2 moments ended over 0.7 μB from the crystal's. In PET-OMat an atom moves over 2 Å on (101), which may be a reaction. DFT didn't check that, and the ranking depends on it. Spin–orbit coupling is left out, though it is strong in Ir and Pb. PET-OMat's test of the thickness didn't settle on (001), so that part of its error bar is unsure. PET-OMat's test of the thickness didn't settle on (010), so that part of its error bar is unsure.

## Native point defects in polymorph F1 of Ga₂Ir₃Pb₃O₁₂

### The set-up

The host is state F1-1, which belongs to polymorph F1. Its space group is P1, with 20 atoms in its smallest cell.

Each defect is put in a supercell of 100 atoms, whose edges are 10.59, 11.71 and 12.49 Å and whose angles are 115.2°, 86.8° and 65.2°. A defect lies 10.59 Å from its nearest image. The supercell's vectors are the rows (1, −1, −1), (2, 1, 0) and (0, −1, 1) in the small cell's. The cell is held at the perfect crystal's size and shape, as suits a dilute defect, and all the atoms move, with no symmetry imposed.

The energies are from VASP in r²SCAN+rVV10, with plane waves to 420 eV and lighter PAW datasets than the crystal's own relaxation had, as is usual for supercells. The supercell's k-mesh is 3×3×2, with a Gaussian smearing of 0.1 eV. The atoms are relaxed on it. A mesh with one more point along each axis then gives the energies that are used, and the difference measures their error. VASP's output for the small cell, with these settings, ended as follows.

```
       N       E                     dE             d eps       ncg     rms          rms(c)
...
DAV:   4    -0.441009727978E+03    0.82497E-01   -0.16226E+00 34644   0.667E+00    0.459E+00
DAV:   5    -0.440959796811E+03    0.49931E-01   -0.35573E-01 31656   0.353E+00    0.139E+00
DAV:   6    -0.440960950305E+03   -0.11535E-02   -0.42999E-02 33159   0.137E+00    0.119E+00
DAV:   7    -0.440961007041E+03   -0.56736E-04   -0.12377E-02 31242   0.787E-01    0.390E-01
DAV:   8    -0.440960660223E+03    0.34682E-03   -0.26532E-03 32052   0.335E-01    0.224E-01
DAV:   9    -0.440960647667E+03    0.12556E-04   -0.91414E-04 30081   0.146E-01    0.104E-01
DAV:  10    -0.440960617197E+03    0.30470E-04   -0.14519E-04 27597   0.939E-02    0.686E-02
DAV:  11    -0.440960608033E+03    0.91641E-05   -0.36557E-05 18105   0.462E-02
   1 F= -.44096061E+03 E0= -.44094485E+03  d E =-.315176E-01

  free  energy   TOTEN  =      -440.96060803 eV
  energy  without entropy=     -440.92909041  energy(sigma->0) =     -440.94484922
```

VASP's last iterations for it, and its energy in eV, were these.

```
       N       E                     dE             d eps       ncg     rms          rms(c)
...
DAV:   2    -0.220493249968E+04   -0.75929E-01   -0.61325E-01 13288   0.248E+00    0.462E+00
DAV:   3    -0.220482549386E+04    0.10701E+00   -0.18259E-01 12184   0.159E+00    0.537E-01
DAV:   4    -0.220482966902E+04   -0.41752E-02   -0.19610E-02 13144   0.377E-01    0.390E-01
DAV:   5    -0.220482885353E+04    0.81549E-03   -0.59090E-03 11336   0.265E-01    0.232E-01
DAV:   6    -0.220482866906E+04    0.18447E-03   -0.29840E-03 10424   0.170E-01    0.170E-01
DAV:   7    -0.220482866935E+04   -0.29331E-06   -0.12654E-03  8240   0.117E-01
   1 F= -.22048287E+04 E0= -.22047534E+04  d E =-.150492E+00

  free  energy   TOTEN  =     -2204.82866935 eV
  energy  without entropy=    -2204.67817706  energy(sigma->0) =    -2204.75342321
```

With the second sampling of k, which measures the error of the first, it gave this.

```
   1 F= -.22048150E+04 E0= -.22047367E+04  d E =-.156583E+00
```

With these settings the largest force in the small cell was 0.222 eV/Å, so its atoms were relaxed again, which left 0.023 eV/Å on a 6×6×6 mesh. The perfect supercell's energy is −2204.7534 eV, or −22.0475 eV per atom, against −440.9448/20 = −22.0472 from the small cell on that mesh. On the denser mesh the supercell's is −2204.7367 eV, which is the one that the defects are compared with. The runs have no spin.

A defect's formation energy is

E_f = E_defect − E_perfect − Σ n_i μ_i,

where n_i atoms of element i are added from a reservoir at the chemical potential μ_i. With no gap to speak of in these runs, the electrons screen any charge, so only neutral cells are needed.

### The chemical potentials

The potentials must add up to the crystal's energy, and mustn't be so high that another phase would grow instead. From the competing phases that the structure search had relaxed in its learned potential, those that bound this region were picked, with the pure elements, and calculated with the supercells' settings. Each takes the form that that potential puts lowest at 0 K, or a nearly equal one, so molecular elements are solids or lone molecules with no thermal energy. A phase whose cell had already been relaxed in DFT, for the crystal's stability, keeps that cell, and only its atoms move.

VASP's last line for each phase is this, with the cell that it's for.

```
Ga4O6           1 F= -.99992751E+02 E0= -.99992751E+02  d E =-.271816E-30
Ir2O4           1 F= -.13316130E+03 E0= -.13315432E+03  d E =-.139485E-01  mag=     0.0017
O4Pb4           1 F= -.25677097E+03 E0= -.25677097E+03  d E =-.139565E-21
Pb1             1 F= -.55903210E+02 E0= -.55900029E+02  d E =-.636284E-02
Ga4             1 F= -.44131874E+02 E0= -.44129737E+02  d E =-.427402E-02
O13Ir4Pb4       1 F= -.53143956E+03 E0= -.53142960E+03  d E =-.199052E-01
O2              1 F= -.11352063E+02 E0= -.11352063E+02  d E =-.307837E-23  mag=     2.0000
Ir1             1 F= -.52248683E+02 E0= -.52246273E+02  d E =-.482175E-02
```

A phase's energy is its E0 over its atoms, and its formation energy is that less the pure elements' in the same proportions. For the crystal that is −22.0472 − (0.1000 × (−11.0324) + 0.1500 × (−52.2463) + 0.1500 × (−55.9000) + 0.6000 × (−5.6760)) = −1.316 eV per atom.

| Phase | Space group | Energy (eV/atom) | Formation energy (eV/atom) | In the learned potential | Source |
|---|---|---|---|---|---|
| Ga₂O₃ | C2/m | −9.9993 | −2.181 | −2.241 | DFT |
| IrO₂ | P4_2/mnm | −22.1924 | −0.993 | −0.843 | DFT |
| PbO | P4/nmm | −32.0964 | −1.308 | −1.102 | DFT |
| Pb | Fm-3m | −55.9000 | 0.000 | 0.000 | DFT |
| Ga | Cmce | −11.0324 | 0.000 | 0.000 | DFT |
| Ir₄Pb₄O₁₃ | F-43m | −25.3062 | −1.193 | −1.006 | DFT |
| O | a lone molecule | −5.6760 | 0.000 | 0.000 | DFT |
| Ir | Fm-3m | −52.2463 | 0.000 | 0.000 | DFT |
| Ga₂Ir₃Pb₃O₁₂ | P1 | −22.0472 | −1.316 |  | DFT |

With these settings the crystal lies 108 meV per atom above a mixture of Ga₂O₃, PbO, Ir₄Pb₄O₁₃ and Ir, so no chemical potentials make it stable. A choice has to be made, and the one made here is to raise every other phase by those 108 meV per atom. The crystal then just touches that mixture, and the potentials can move only as far as the mixture's own can. This describes a metastable crystal that is kept from splitting, and a potential can exceed its pure element's by that much.

Writing Δμ for a potential less the pure element's, the crystal requires 0.1000 Δμ(Ga) + 0.1500 Δμ(Ir) + 0.1500 Δμ(Pb) + 0.6000 Δμ(O) = −1.316 eV. The region's corners are these, in eV.

| Δμ(Ga) | Δμ(Ir) | Δμ(Pb) | Δμ(O) | Phases that it touches |
|---|---|---|---|---|
| −2.91 | 0.11 | −0.89 | −1.51 | Ga₂O₃, PbO, Ir₄Pb₄O₁₃, Ir |

So the neighbouring phases leave the potentials no room, and there is only one condition, fixed by those rival phases.

### Choosing each defect's site

The small cell has 20 distinct sites, and the widest corners of the atoms' Voronoi cells give 8 distinct voids. Its vectors are (5.624, 0.008, 0.001), (−1.870, 6.994, 0.009) and (−0.466, −3.765, 6.198) Å.

| Site | Fractional coordinates | In the small cell | Nearest atom (Å) |
|---|---|---|---|
| Ga1 | 0.028 0.525 0.717 | 1 |  |
| Ga2 | 0.987 0.012 0.207 | 1 |  |
| Ir1 | 0.500 0.981 0.497 | 1 |  |
| Ir2 | 0.494 0.474 0.489 | 1 |  |
| Ir3 | 0.479 0.980 0.993 | 1 |  |
| Pb1 | 0.980 0.488 0.229 | 1 |  |
| Pb2 | 0.943 0.007 0.676 | 1 |  |
| Pb3 | 0.513 0.493 0.976 | 1 |  |
| O1 | 0.861 0.634 0.566 | 1 |  |
| O2 | 0.126 0.916 0.378 | 1 |  |
| O3 | 0.113 0.325 0.429 | 1 |  |
| O4 | 0.627 0.922 0.217 | 1 |  |
| O5 | 0.099 0.395 0.878 | 1 |  |
| O6 | 0.110 0.830 0.972 | 1 |  |
| O7 | 0.421 0.660 0.774 | 1 |  |
| O8 | 0.400 0.651 0.368 | 1 |  |
| O9 | 0.845 0.091 0.007 | 1 |  |
| O10 | 0.362 0.047 0.766 | 1 |  |
| O11 | 0.629 0.318 0.617 | 1 |  |
| O12 | 0.510 0.286 0.194 | 1 |  |
| void 1 | 0.755 0.694 0.285 | 1 | 2.11 |
| void 2 | 0.727 0.279 0.898 | 1 | 2.09 |
| void 3 | 0.893 0.657 0.091 | 1 | 2.05 |
| void 4 | 0.268 0.709 0.139 | 1 | 2.04 |
| void 5 | 0.258 0.238 0.627 | 1 | 2.03 |
| void 6 | 0.859 0.140 0.505 | 1 | 1.99 |
| void 7 | 0.198 0.220 0.995 | 1 | 1.99 |
| void 8 | 0.751 0.635 0.855 | 1 | 1.99 |

Every vacancy, interstitial and antisite was first relaxed, shaken and neutral, in the potential PET-MAD, with the far atoms held, and the lowest site of each kind went on to DFT. Cations and anions were put on one another's sites only where their electronegativities are close. The table gives the energy that it returned for each, in eV, with a star where the relaxation hadn't ended. The perfect supercell's was −695.757.

| Defect | Sites | Chosen |
|---|---|---|
| Ga vacancy | Ga1 −688.007; Ga2 −687.563 | Ga1 |
| Ga interstitial | void 1 −696.655; void 2 −697.272; void 3 −698.458; void 4 −698.528; void 5 −697.810; void 6 −697.623; void 7 −696.958; void 8 −697.568 | void 4 |
| Ga-on-Ir antisite | Ir1 −692.263; Ir2 −692.198; Ir3 −692.257 | Ir1 |
| Ga-on-Pb antisite | Pb1 −696.338; Pb2 −696.138; Pb3 −695.357 | Pb1 |
| Ir vacancy | Ir1 −685.014; Ir2 −683.352; Ir3 −683.499 | Ir1 |
| Ir interstitial | void 1 −700.420; void 2 −700.900; void 3 −701.468; void 4 −701.508; void 5 −700.390; void 6 −701.211; void 7 −700.180; void 8 −700.896 | void 4 |
| Ir-on-Ga antisite | Ga1 −698.256; Ga2 −697.901 | Ga1 |
| Ir-on-Pb antisite | Pb1 −699.146; Pb2 −700.356; Pb3 −697.335 | Pb2 |
| Pb vacancy | Pb1 −689.952; Pb2 −688.783; Pb3 −689.825 | Pb1 |
| Pb interstitial | void 1 −693.903; void 2 −694.297; void 3 −694.875; void 4 −694.867; void 5 −693.896; void 6 −694.139; void 7 −694.256; void 8 −694.362 | void 3 |
| Pb-on-Ga antisite | Ga1 −693.396; Ga2 −692.856 | Ga1 |
| Pb-on-Ir antisite | Ir1 −690.443; Ir2 −689.405; Ir3 −689.699 | Ir1 |
| O vacancy | O1 −686.630; O2 −687.828; O3 −685.922; O4 −685.660; O5 −687.396; O6 −686.807; O7 −685.950; O8 −686.401; O9 −687.004; O10 −685.596; O11 −686.203; O12 −686.259 | O2 |
| O interstitial | void 1 −700.985; void 2 −701.013; void 3 −701.046; void 4 −699.231*; void 5 −699.014; void 6 −701.176; void 7 −699.496; void 8 −701.056 | void 6 |

Together these 68 relaxations took 4 min of wall time on 60 CPU cores.

### The defects, one by one

Each energy's error bar adds these in quadrature, in this order: its change with the second sampling of k, and the energy that the optimiser still expected to gain, or that of the last three steps where a large force was left. The sum goes up to the next 0.01 eV, unless it's within 0.003 eV of the one below, and is never under 0.01 eV. In VASP's lines F is the free energy and E0 the energy without smearing, which is the one used, and the count of steps starts again whenever the program did.

#### The Ga vacancy, on site Ga1

##### Charge 0

VASP printed this energy after each step of the relaxation, in eV, and then these last iterations.

```
   1 F= -.21885752E+04 E0= -.21885136E+04  d E =-.123243E+00
   1 F= -.21885674E+04 E0= -.21885161E+04  d E =-.218857E+04
   2 F= -.21887747E+04 E0= -.21887218E+04  d E =-.218877E+04
   3 F= -.21887063E+04 E0= -.21886529E+04  d E =-.218871E+04
   4 F= -.21888285E+04 E0= -.21887753E+04  d E =-.218883E+04
   5 F= -.21888526E+04 E0= -.21887999E+04  d E =-.218885E+04
   6 F= -.21888511E+04 E0= -.21887987E+04  d E =-.218885E+04
   7 F= -.21888631E+04 E0= -.21888099E+04  d E =-.218886E+04
   8 F= -.21888605E+04 E0= -.21888073E+04  d E =-.218886E+04
   9 F= -.21888697E+04 E0= -.21888166E+04  d E =-.218887E+04
  10 F= -.21888559E+04 E0= -.21888029E+04  d E =-.218886E+04
  11 F= -.21888705E+04 E0= -.21888175E+04  d E =-.218887E+04
  12 F= -.21888623E+04 E0= -.21888086E+04  d E =-.218886E+04
  13 F= -.21888721E+04 E0= -.21888184E+04  d E =-.218887E+04
  14 F= -.21888675E+04 E0= -.21888143E+04  d E =-.218887E+04
  15 F= -.21888736E+04 E0= -.21888204E+04  d E =-.218887E+04
  16 F= -.21888704E+04 E0= -.21888169E+04  d E =-.218887E+04
   1 F= -.21888704E+04 E0= -.21888171E+04  d E =-.106488E+00

       N       E                     dE             d eps       ncg     rms          rms(c)
DAV:   1    -0.218887120267E+04   -0.21889E+04   -0.53231E-03 11752   0.276E-01    0.224E-01
DAV:   2    -0.218887127011E+04   -0.67441E-04   -0.72440E-03 11400   0.316E-01    0.412E-01
DAV:   3    -0.218887034716E+04    0.92295E-03   -0.35313E-03  8944   0.181E-01    0.966E-02
DAV:   4    -0.218887038934E+04   -0.42188E-04   -0.56966E-04  5648   0.790E-02
   1 F= -.21888704E+04 E0= -.21888171E+04  d E =-.106488E+00

  free  energy   TOTEN  =     -2188.87038934 eV
  energy  without entropy=    -2188.76390101  energy(sigma->0) =    -2188.81714518
```

It started from PET-MAD's structure, slightly shaken. In 18 steps F fell by 0.30 eV, E0 ended at −2188.8171 eV, and the largest force ended at 0.184 eV/Å.

Its atoms are O 1 to 60, Ga 61 to 69, Ir 70 to 84 and Pb 85 to 99. These are the relaxed atoms nearest to the defect, and any others that moved far.

| Atom | From the defect (Å) | Offset x, y, z (Å) | Moved (Å) |
|---|---|---|---|
| O37 | 2.03 | −1.18 1.32 −1.01 | 0.15 |
| O5 | 2.12 | 0.63 −1.62 1.21 | 0.23 |
| O3 | 2.21 | 1.10 −0.31 −1.90 | 0.15 |
| O6 | 2.24 | −0.24 1.60 1.55 | 0.44 |
| O7 | 2.40 | 2.20 0.84 0.44 | 0.31 |
| O47 | 2.49 | −2.09 −1.16 −0.70 | 0.34 |
| Ir71 | 3.20 | 2.84 0.52 −1.37 | 0.03 |
| Pb94 | 3.20 | 0.03 1.43 −2.86 | 0.22 |
| Ir72 | 3.21 | 1.60 2.19 1.70 | 0.06 |
| Ir80 | 3.23 | −2.86 0.49 −1.44 | 0.08 |
| Pb87 | 3.29 | 2.63 −1.12 1.61 | 0.08 |
| Pb95 | 3.35 | 0.48 −3.31 −0.23 | 0.17 |
| Pb96 | 3.46 | −2.88 −1.16 1.53 | 0.12 |
| Pb98 | 3.63 | −1.31 3.38 −0.17 | 0.17 |

E_defect − E_perfect = −2188.8171 − (−2204.7534) = 15.936 eV.

The error bar lacks the part for the sampling of k, which wasn't measured. The error bar is √(0.000² + 0.009²), which is rounded to 0.01 eV.

Against the pure elements, E_f = 15.936 + (−11.032) = 4.90 ± 0.01 eV. It becomes 4.90 + (−2.91) = 1.99 eV when fixed by the rival phases.

#### The Ga interstitial, from void 4

##### Charge 0

VASP printed this energy after each step of the relaxation, in eV, and then these last iterations.

```
   1 F= -.22148517E+04 E0= -.22147877E+04  d E =-.127942E+00
   1 F= -.22148857E+04 E0= -.22148211E+04  d E =-.221489E+04
   2 F= -.22150490E+04 E0= -.22149859E+04  d E =-.221505E+04
   3 F= -.22149858E+04 E0= -.22149248E+04  d E =-.221499E+04
   4 F= -.22151311E+04 E0= -.22150684E+04  d E =-.221513E+04
   5 F= -.22151170E+04 E0= -.22150550E+04  d E =-.221512E+04
   6 F= -.22151397E+04 E0= -.22150776E+04  d E =-.221514E+04
   7 F= -.22151194E+04 E0= -.22150570E+04  d E =-.221512E+04
   8 F= -.22151444E+04 E0= -.22150822E+04  d E =-.221514E+04
   9 F= -.22151425E+04 E0= -.22150804E+04  d E =-.221514E+04
  10 F= -.22151457E+04 E0= -.22150839E+04  d E =-.221515E+04
  11 F= -.22151431E+04 E0= -.22150812E+04  d E =-.221514E+04
  12 F= -.22151457E+04 E0= -.22150838E+04  d E =-.221515E+04
  13 F= -.22151401E+04 E0= -.22150783E+04  d E =-.221514E+04
   1 F= -.22151402E+04 E0= -.22150784E+04  d E =-.123543E+00

       N       E                     dE             d eps       ncg     rms          rms(c)
DAV:   1    -0.221514111793E+04   -0.22151E+04   -0.50885E-03 11736   0.439E-01    0.188E-01
DAV:   2    -0.221514050472E+04    0.61321E-03   -0.31059E-03 10560   0.338E-01    0.223E-01
DAV:   3    -0.221514022563E+04    0.27909E-03   -0.12841E-03  8248   0.136E-01    0.610E-02
DAV:   4    -0.221514021428E+04    0.11353E-04   -0.31353E-04  5488   0.778E-02
   1 F= -.22151402E+04 E0= -.22150784E+04  d E =-.123543E+00

  free  energy   TOTEN  =     -2215.14021428 eV
  energy  without entropy=    -2215.01667124  energy(sigma->0) =    -2215.07844276
```

It started from PET-MAD's structure, slightly shaken. In 15 steps F fell by 0.29 eV, E0 ended at −2215.0784 eV, and the largest force ended at 0.249 eV/Å.

Its atoms are O 1 to 60, Ga 61 to 71, Ir 72 to 86 and Pb 87 to 101. These are the relaxed atoms nearest to the defect, and any others that moved far.

| Atom | From the defect (Å) | Offset x, y, z (Å) | Moved (Å) |
|---|---|---|---|
| Ga71 (the defect's) | 0.00 | 0.00 0.00 0.00 |  |
| O53 | 1.91 | −0.07 −1.16 −1.51 | 0.22 |
| O2 | 1.92 | −1.19 0.56 1.39 | 0.13 |
| O54 | 1.92 | −0.95 1.32 −1.02 | 0.07 |
| O4 | 2.00 | 1.62 1.08 0.44 | 0.06 |
| O8 | 2.03 | 0.73 −1.27 1.41 | 0.13 |
| Ir72 | 2.55 | 0.76 0.53 2.37 | 0.20 |
| Pb96 | 2.75 | −1.36 −2.31 0.60 | 0.39 |
| Ir86 | 2.76 | 0.85 2.43 −0.99 | 0.09 |
| O55 | 2.79 | 1.20 0.95 −2.34 | 0.05 |
| Pb101 | 2.89 | 2.29 −1.16 −1.32 | 0.49 |
| Ga69 | 2.89 | −0.70 0.18 −2.80 | 0.15 |
| Ga70 | 2.91 | −2.19 1.87 0.40 | 0.14 |
| O24 | 3.88 | 0.43 3.84 0.30 | 0.10 |

These pairs are much closer than any of their kind in the perfect crystal: Ir–Ga at 2.55 Å, Pb–Ga at 2.75 Å, Ga–Ga at 2.89 Å and Ga–Ga at 2.91 Å.

E_defect − E_perfect = −2215.0784 − (−2204.7534) = −10.325 eV.

With the second sampling of k the same atoms gave this.

```
   1 F= -.22151332E+04 E0= -.22150725E+04  d E =-.121340E+00
```

There the difference is −2215.0725 − (−2204.7367) = −10.336 eV, which is the one used, as that mesh is denser. The error bar is √(0.011² + 0.011²), which is rounded to 0.02 eV.

Against the pure elements, E_f = −10.336 − (−11.032) = 0.70 ± 0.02 eV. It becomes 0.70 − (−2.91) = 3.61 eV when fixed by the rival phases.

#### The Ga-on-Ir antisite, on site Ir1

##### Charge 0

VASP printed this energy after each step of the relaxation, in eV, and then these last iterations.

```
   1 F= -.21661577E+04 E0= -.21660916E+04  d E =-.132162E+00
   1 F= -.21661220E+04 E0= -.21660574E+04  d E =-.216612E+04
   2 F= -.21662578E+04 E0= -.21661931E+04  d E =-.216626E+04
   3 F= -.21662385E+04 E0= -.21661751E+04  d E =-.216624E+04
   4 F= -.21662871E+04 E0= -.21662244E+04  d E =-.216629E+04
   5 F= -.21662881E+04 E0= -.21662245E+04  d E =-.216629E+04
   6 F= -.21663068E+04 E0= -.21662433E+04  d E =-.216631E+04
   7 F= -.21663016E+04 E0= -.21662387E+04  d E =-.216630E+04
   8 F= -.21663084E+04 E0= -.21662452E+04  d E =-.216631E+04
   9 F= -.21662994E+04 E0= -.21662356E+04  d E =-.216630E+04
  10 F= -.21663084E+04 E0= -.21662453E+04  d E =-.216631E+04
  11 F= -.21663014E+04 E0= -.21662384E+04  d E =-.216630E+04
  12 F= -.21663101E+04 E0= -.21662469E+04  d E =-.216631E+04
  13 F= -.21663036E+04 E0= -.21662400E+04  d E =-.216630E+04
   1 F= -.21663036E+04 E0= -.21662400E+04  d E =-.127225E+00

       N       E                     dE             d eps       ncg     rms          rms(c)
DAV:   1    -0.216630473854E+04   -0.21663E+04   -0.74073E-03 12064   0.468E-01    0.223E-01
DAV:   2    -0.216630415351E+04    0.58503E-03   -0.61966E-03 11344   0.370E-01    0.310E-01
DAV:   3    -0.216630365025E+04    0.50326E-03   -0.29949E-03  9536   0.167E-01    0.900E-02
DAV:   4    -0.216630362425E+04    0.25996E-04   -0.49691E-04  5400   0.965E-02
   1 F= -.21663036E+04 E0= -.21662400E+04  d E =-.127225E+00

  free  energy   TOTEN  =     -2166.30362425 eV
  energy  without entropy=    -2166.17639893  energy(sigma->0) =    -2166.24001159
```

It started from PET-MAD's structure, slightly shaken. In 15 steps F fell by 0.15 eV, E0 ended at −2166.2400 eV, and the largest force ended at 0.191 eV/Å.

Its atoms are O 1 to 60, Ga 61 to 71, Ir 72 to 85 and Pb 86 to 100. These are the relaxed atoms nearest to the defect, and any others that moved far.

| Atom | From the defect (Å) | Offset x, y, z (Å) | Moved (Å) |
|---|---|---|---|
| Ga63 (the defect's) | 0.00 | 0.00 0.00 0.00 | 0.25 |
| O2 | 1.87 | −1.75 −0.07 −0.66 | 0.05 |
| O23 | 1.99 | 0.26 1.79 0.85 | 0.06 |
| O8 | 2.01 | 0.34 −1.87 −0.65 | 0.06 |
| O4 | 2.04 | 1.13 0.56 −1.61 | 0.04 |
| O22 | 2.10 | −0.87 −0.61 1.81 | 0.05 |
| Pb90 | 2.87 | 2.52 −0.61 1.23 | 0.06 |
| Pb99 | 3.35 | −3.05 −0.58 1.26 | 0.03 |
| Ga71 | 3.36 | −2.63 1.23 −1.69 | 0.03 |
| Pb95 | 3.38 | −1.63 −2.53 −1.53 | 0.05 |
| Ir75 | 3.49 | −0.75 3.40 0.07 | 0.02 |
| Ir85 | 3.54 | 0.31 1.82 −3.02 | 0.03 |
| O54 | 3.59 | −1.49 0.85 −3.15 | 0.04 |
| Pb91 | 3.60 | −0.89 1.67 3.07 | 0.05 |

E_defect − E_perfect = −2166.2400 − (−2204.7534) = 38.513 eV.

With the second sampling of k the same atoms gave this.

```
   1 F= -.21662928E+04 E0= -.21662276E+04  d E =-.130494E+00
```

There the difference is −2166.2276 − (−2204.7367) = 38.509 eV, which is the one used, as that mesh is denser. The error bar is √(0.004² + 0.013²), which is rounded to 0.02 eV.

Against the pure elements, E_f = 38.509 − (−11.032) + (−52.246) = −2.70 ± 0.02 eV. It becomes −2.70 − (−2.91) + (0.11) = 0.32 eV when fixed by the rival phases.

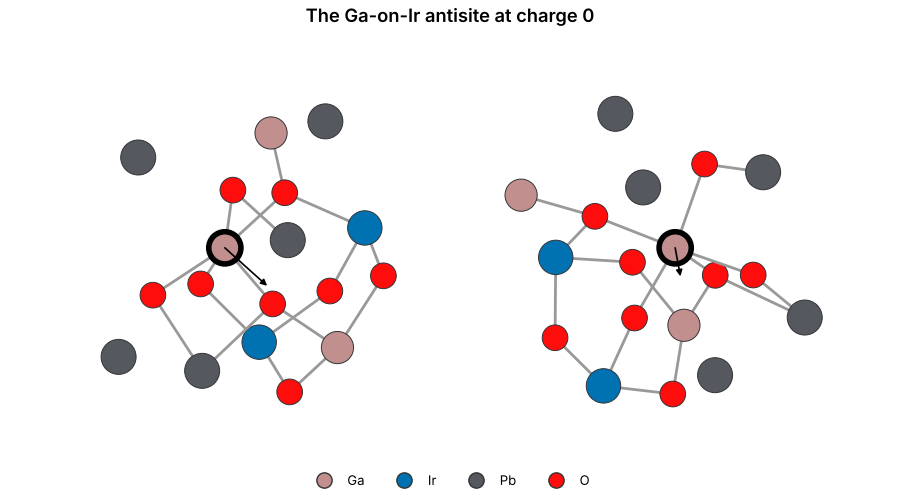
The relaxed atoms within 3.7 Å of the Ga-on-Ir antisite at charge 0, in two views. The defect's own atom has a thick black ring. An arrow starts at an atom's new place and shows the move that brought it there, 5 times enlarged, where that is over 0.1 Å.

#### The Ga-on-Pb antisite, on site Pb1

##### Charge 0

VASP printed this energy after each step of the relaxation, in eV, and then these last iterations.

```
   1 F= -.21609339E+04 E0= -.21608706E+04  d E =-.126587E+00
   1 F= -.21608744E+04 E0= -.21608105E+04  d E =-.216087E+04
   2 F= -.21610828E+04 E0= -.21610196E+04  d E =-.216108E+04
   3 F= -.21610108E+04 E0= -.21609464E+04  d E =-.216101E+04
   4 F= -.21611268E+04 E0= -.21610632E+04  d E =-.216113E+04
   5 F= -.21611254E+04 E0= -.21610620E+04  d E =-.216113E+04
   6 F= -.21611377E+04 E0= -.21610743E+04  d E =-.216114E+04
   7 F= -.21611304E+04 E0= -.21610667E+04  d E =-.216113E+04
   8 F= -.21611436E+04 E0= -.21610802E+04  d E =-.216114E+04
   9 F= -.21611415E+04 E0= -.21610780E+04  d E =-.216114E+04
  10 F= -.21611448E+04 E0= -.21610813E+04  d E =-.216114E+04
  11 F= -.21611423E+04 E0= -.21610790E+04  d E =-.216114E+04
  12 F= -.21611453E+04 E0= -.21610818E+04  d E =-.216115E+04
   1 F= -.21611444E+04 E0= -.21610810E+04  d E =-.126967E+00

       N       E                     dE             d eps       ncg     rms          rms(c)
...
DAV:   3    -0.216115427039E+04    0.68381E-01   -0.19068E-01 10608   0.166E+00    0.856E-01
DAV:   4    -0.216114845484E+04    0.58155E-02   -0.51004E-02 13120   0.828E-01    0.785E-01
DAV:   5    -0.216114410749E+04    0.43473E-02   -0.34455E-02 12496   0.664E-01    0.341E-01
DAV:   6    -0.216114449423E+04   -0.38674E-03   -0.10188E-02 12144   0.329E-01    0.227E-01
DAV:   7    -0.216114450355E+04   -0.93165E-05   -0.21749E-03  9616   0.161E-01    0.172E-01
DAV:   8    -0.216114444512E+04    0.58431E-04   -0.68948E-04  6152   0.973E-02
   1 F= -.21611444E+04 E0= -.21610810E+04  d E =-.126967E+00

  free  energy   TOTEN  =     -2161.14444512 eV
  energy  without entropy=    -2161.01747783  energy(sigma->0) =    -2161.08096148
```

It started from PET-MAD's structure, slightly shaken. In 14 steps F fell by 0.21 eV, E0 ended at −2161.0810 eV, and the largest force ended at 0.060 eV/Å.

Its atoms are O 1 to 60, Ga 61 to 71, Ir 72 to 86 and Pb 87 to 100. These are the relaxed atoms nearest to the defect, and any others that moved far.

| Atom | From the defect (Å) | Offset x, y, z (Å) | Moved (Å) |
|---|---|---|---|
| Ga63 (the defect's) | 0.00 | 0.00 0.00 0.00 | 0.55 |
| O32 | 1.98 | 1.65 0.97 0.52 | 0.30 |
| O1 | 1.99 | −0.99 0.27 1.70 | 0.22 |
| O27 | 2.00 | 0.86 −1.50 1.00 | 0.08 |
| O9 | 2.01 | 0.17 −1.32 −1.50 | 0.26 |
| O12 | 2.08 | −1.92 −0.66 −0.41 | 0.41 |
| O17 | 2.76 | 0.80 1.16 −2.38 | 0.14 |
| O26 | 2.98 | −0.19 2.91 0.63 | 0.06 |
| Ga62 | 3.00 | 0.91 −2.83 −0.42 | 0.07 |
| Ga66 | 3.03 | −0.12 −1.12 2.81 | 0.05 |
| Ir79 | 3.08 | 2.70 −0.62 1.35 | 0.03 |
| Ir73 | 3.18 | −2.83 −0.55 1.34 | 0.09 |
| Ir83 | 3.25 | −1.74 −2.13 −1.73 | 0.12 |
| Pb100 | 3.40 | −2.50 1.47 −1.78 | 0.12 |

These pairs are much closer than any of their kind in the perfect crystal: Ga–Ga at 3.00 Å and Ga–Ga at 3.03 Å.

E_defect − E_perfect = −2161.0810 − (−2204.7534) = 43.672 eV.

With the second sampling of k the same atoms gave this.

```
   1 F= -.21611251E+04 E0= -.21610578E+04  d E =-.134593E+00
```

There the difference is −2161.0578 − (−2204.7367) = 43.679 eV, which is the one used, as that mesh is denser. The error bar is √(0.006² + 0.002²), which is rounded to 0.01 eV.

Against the pure elements, E_f = 43.679 − (−11.032) + (−55.900) = −1.19 ± 0.01 eV. It becomes −1.19 − (−2.91) + (−0.89) = 0.84 eV when fixed by the rival phases.

#### The Ir vacancy, on site Ir1

##### Charge 0

VASP printed this energy after each step of the relaxation, in eV, and then these last iterations.

```
   1 F= -.21508133E+04 E0= -.21507654E+04  d E =-.957824E-01
   1 F= -.21506956E+04 E0= -.21506568E+04  d E =-.215070E+04
   2 F= -.21510495E+04 E0= -.21510068E+04  d E =-.215105E+04
   3 F= -.21509376E+04 E0= -.21508974E+04  d E =-.215094E+04
   4 F= -.21511071E+04 E0= -.21510666E+04  d E =-.215111E+04
   5 F= -.21510975E+04 E0= -.21510572E+04  d E =-.215110E+04
   6 F= -.21511185E+04 E0= -.21510781E+04  d E =-.215112E+04
   7 F= -.21511017E+04 E0= -.21510611E+04  d E =-.215110E+04
   8 F= -.21511207E+04 E0= -.21510802E+04  d E =-.215112E+04
   9 F= -.21511064E+04 E0= -.21510659E+04  d E =-.215111E+04
  10 F= -.21511212E+04 E0= -.21510806E+04  d E =-.215112E+04
  11 F= -.21511003E+04 E0= -.21510595E+04  d E =-.215110E+04
  12 F= -.21511203E+04 E0= -.21510797E+04  d E =-.215112E+04
  13 F= -.21511199E+04 E0= -.21510792E+04  d E =-.215112E+04
   1 F= -.21511199E+04 E0= -.21510791E+04  d E =-.815072E-01

       N       E                     dE             d eps       ncg     rms          rms(c)
DAV:   1    -0.215112075557E+04   -0.21511E+04   -0.60317E-03 11864   0.316E-01    0.226E-01
DAV:   2    -0.215112064744E+04    0.10813E-03   -0.66046E-03 11896   0.328E-01    0.390E-01
DAV:   3    -0.215111985845E+04    0.78899E-03   -0.30224E-03  9016   0.172E-01    0.765E-02
DAV:   4    -0.215111987597E+04   -0.17521E-04   -0.40140E-04  5422   0.832E-02
   1 F= -.21511199E+04 E0= -.21510791E+04  d E =-.815072E-01

  free  energy   TOTEN  =     -2151.11987597 eV
  energy  without entropy=    -2151.03836874  energy(sigma->0) =    -2151.07912236
```

It started from PET-MAD's structure, slightly shaken. In 15 steps F fell by 0.31 eV, E0 ended at −2151.0791 eV, and the largest force ended at 0.252 eV/Å.

Its atoms are O 1 to 60, Ga 61 to 70, Ir 71 to 84 and Pb 85 to 99. These are the relaxed atoms nearest to the defect, and any others that moved far.

| Atom | From the defect (Å) | Offset x, y, z (Å) | Moved (Å) |
|---|---|---|---|
| Pb89 | 1.67 | 1.47 −0.31 0.73 | 0.98 |
| O8 | 2.11 | 0.18 −1.92 −0.85 | 0.13 |
| O22 | 2.21 | −1.14 −0.54 1.82 | 0.18 |
| O23 | 2.24 | 0.13 2.06 0.87 | 0.20 |
| O4 | 2.26 | 1.08 0.64 −1.89 | 0.19 |
| O2 | 2.43 | −2.23 −0.29 −0.93 | 0.44 |
| Pb94 | 3.40 | −1.81 −2.39 −1.59 | 0.12 |
| Pb98 | 3.43 | −3.21 −0.48 1.09 | 0.05 |
| Pb90 | 3.50 | −1.11 1.67 2.87 | 0.15 |
| Ga70 | 3.55 | −2.80 1.24 −1.79 | 0.06 |
| Pb99 | 3.57 | 1.16 −1.39 −3.08 | 0.17 |
| O41 | 3.59 | 2.33 1.42 2.34 | 0.10 |
| O33 | 3.61 | 1.41 −1.16 3.12 | 0.11 |
| Ir74 | 3.63 | −0.90 3.52 −0.02 | 0.07 |

E_defect − E_perfect = −2151.0791 − (−2204.7534) = 53.674 eV.

The error bar lacks the part for the sampling of k, which wasn't measured. The error bar is √(0.000² + 0.007²), which is rounded to 0.01 eV.

Against the pure elements, E_f = 53.674 + (−52.246) = 1.43 ± 0.01 eV. It becomes 1.43 + (0.11) = 1.53 eV when fixed by the rival phases.

#### The Ir interstitial, from void 4

##### Charge 0

VASP printed this energy after each step of the relaxation, in eV, and then these last iterations.

```
   1 F= -.22528417E+04 E0= -.22527795E+04  d E =-.124244E+00
   1 F= -.22528649E+04 E0= -.22528011E+04  d E =-.225286E+04
   2 F= -.22530163E+04 E0= -.22529548E+04  d E =-.225302E+04
   3 F= -.22529492E+04 E0= -.22528886E+04  d E =-.225295E+04
   4 F= -.22531461E+04 E0= -.22530848E+04  d E =-.225315E+04
   5 F= -.22531064E+04 E0= -.22530457E+04  d E =-.225311E+04
   6 F= -.22531547E+04 E0= -.22530938E+04  d E =-.225315E+04
   7 F= -.22531557E+04 E0= -.22530951E+04  d E =-.225316E+04
   8 F= -.22531678E+04 E0= -.22531070E+04  d E =-.225317E+04
   9 F= -.22531626E+04 E0= -.22531019E+04  d E =-.225316E+04
  10 F= -.22531699E+04 E0= -.22531089E+04  d E =-.225317E+04
  11 F= -.22531658E+04 E0= -.22531052E+04  d E =-.225317E+04
  12 F= -.22531716E+04 E0= -.22531109E+04  d E =-.225317E+04
  13 F= -.22531692E+04 E0= -.22531082E+04  d E =-.225317E+04
  14 F= -.22531716E+04 E0= -.22531108E+04  d E =-.225317E+04
  15 F= -.22531694E+04 E0= -.22531088E+04  d E =-.225317E+04
   1 F= -.22531718E+04 E0= -.22531111E+04  d E =-.121388E+00

       N       E                     dE             d eps       ncg     rms          rms(c)
...
DAV:   3    -0.225317865366E+04    0.44979E-01   -0.17475E-01 11028   0.141E+00    0.795E-01
DAV:   4    -0.225317541131E+04    0.32424E-02   -0.49774E-02 13520   0.656E-01    0.770E-01
DAV:   5    -0.225317167851E+04    0.37328E-02   -0.32905E-02 12680   0.554E-01    0.354E-01
DAV:   6    -0.225317187586E+04   -0.19735E-03   -0.94898E-03 12392   0.293E-01    0.245E-01
DAV:   7    -0.225317177840E+04    0.97460E-04   -0.23096E-03  9324   0.158E-01    0.138E-01
DAV:   8    -0.225317179867E+04   -0.20268E-04   -0.73904E-04  6184   0.881E-02
   1 F= -.22531718E+04 E0= -.22531111E+04  d E =-.121388E+00

  free  energy   TOTEN  =     -2253.17179867 eV
  energy  without entropy=    -2253.05041093  energy(sigma->0) =    -2253.11110480
```

It started from PET-MAD's structure, slightly shaken. In 17 steps F fell by 0.33 eV, E0 ended at −2253.1111 eV, and the largest force ended at 0.038 eV/Å.

Its atoms are O 1 to 60, Ga 61 to 70, Ir 71 to 86 and Pb 87 to 101. These are the relaxed atoms nearest to the defect, and any others that moved far.

| Atom | From the defect (Å) | Offset x, y, z (Å) | Moved (Å) |
|---|---|---|---|
| Ir86 (the defect's) | 0.00 | 0.00 0.00 0.00 |  |
| O54 | 2.00 | −0.68 1.56 −1.06 | 0.14 |
| O2 | 2.02 | −0.74 1.08 1.53 | 0.35 |
| O53 | 2.10 | 0.33 −0.97 −1.83 | 0.25 |
| O8 | 2.12 | 1.11 −0.96 1.53 | 0.17 |
| Pb96 | 2.46 | −0.99 −2.16 0.64 | 0.53 |
| O4 | 2.63 | 2.10 1.48 0.58 | 0.15 |
| Ir71 | 2.80 | 1.20 0.87 2.37 | 0.23 |
| Pb101 | 2.85 | 2.49 −0.71 −1.18 | 0.27 |
| Ga70 | 2.91 | −1.83 2.22 0.44 | 0.17 |
| Ga69 | 2.93 | −0.35 0.47 −2.87 | 0.24 |
| Ir85 | 3.03 | 1.17 2.64 −0.91 | 0.03 |
| O55 | 3.05 | 1.55 1.24 −2.32 | 0.04 |
| Pb95 | 3.53 | −3.31 −0.67 −1.04 | 0.03 |

These pairs are much closer than any of their kind in the perfect crystal: Ir–Ir at 2.80 Å and Ir–Ir at 3.03 Å.

E_defect − E_perfect = −2253.1111 − (−2204.7534) = −48.358 eV.

With the second sampling of k the same atoms gave this.

```
   1 F= -.22531613E+04 E0= -.22530996E+04  d E =-.123513E+00
```

There the difference is −2253.0996 − (−2204.7367) = −48.363 eV, which is the one used, as that mesh is denser. The error bar is √(0.005² + 0.001²), which is rounded to 0.01 eV.

Against the pure elements, E_f = −48.363 − (−52.246) = 3.88 ± 0.01 eV. It becomes 3.88 − (0.11) = 3.78 eV when fixed by the rival phases.

#### The Ir-on-Ga antisite, on site Ga1

##### Charge 0

VASP printed this energy after each step of the relaxation, in eV, and then these last iterations.

```
   1 F= -.22417508E+04 E0= -.22416745E+04  d E =-.152607E+00
   1 F= -.22416865E+04 E0= -.22416120E+04  d E =-.224169E+04
   2 F= -.22419078E+04 E0= -.22418324E+04  d E =-.224191E+04
   3 F= -.22418334E+04 E0= -.22417577E+04  d E =-.224183E+04
   4 F= -.22419355E+04 E0= -.22418609E+04  d E =-.224194E+04
   5 F= -.22419381E+04 E0= -.22418633E+04  d E =-.224194E+04
   6 F= -.22419446E+04 E0= -.22418695E+04  d E =-.224194E+04
   7 F= -.22419411E+04 E0= -.22418662E+04  d E =-.224194E+04
   8 F= -.22419461E+04 E0= -.22418713E+04  d E =-.224195E+04
   9 F= -.22419448E+04 E0= -.22418700E+04  d E =-.224194E+04
  10 F= -.22419474E+04 E0= -.22418724E+04  d E =-.224195E+04
  11 F= -.22419463E+04 E0= -.22418714E+04  d E =-.224195E+04
  12 F= -.22419475E+04 E0= -.22418726E+04  d E =-.224195E+04
  13 F= -.22419467E+04 E0= -.22418718E+04  d E =-.224195E+04
   1 F= -.22419475E+04 E0= -.22418726E+04  d E =-.149796E+00

       N       E                     dE             d eps       ncg     rms          rms(c)
...
DAV:   2    -0.224198487120E+04   -0.16799E-01   -0.18223E-01 12688   0.185E+00    0.258E+00
DAV:   3    -0.224194849651E+04    0.36375E-01   -0.68623E-02 11724   0.105E+00    0.497E-01
DAV:   4    -0.224194885076E+04   -0.35425E-03   -0.13485E-02 12304   0.401E-01    0.456E-01
DAV:   5    -0.224194739210E+04    0.14587E-02   -0.81850E-03 11592   0.335E-01    0.205E-01
DAV:   6    -0.224194755998E+04   -0.16788E-03   -0.33860E-03 11516   0.165E-01    0.160E-01
DAV:   7    -0.224194750902E+04    0.50957E-04   -0.68900E-04  6424   0.104E-01
   1 F= -.22419475E+04 E0= -.22418726E+04  d E =-.149796E+00

  free  energy   TOTEN  =     -2241.94750902 eV
  energy  without entropy=    -2241.79771287  energy(sigma->0) =    -2241.87261095
```

It started from PET-MAD's structure, slightly shaken. In 15 steps F fell by 0.20 eV, E0 ended at −2241.8726 eV, and the largest force ended at 0.033 eV/Å.

Its atoms are O 1 to 60, Ga 61 to 69, Ir 70 to 85 and Pb 86 to 100. These are the relaxed atoms nearest to the defect, and any others that moved far.

| Atom | From the defect (Å) | Offset x, y, z (Å) | Moved (Å) |
|---|---|---|---|
| Ir70 (the defect's) | 0.00 | 0.00 0.00 0.00 | 0.05 |
| O5 | 2.00 | 0.70 −1.53 1.08 | 0.15 |
| O37 | 2.01 | −1.05 1.43 −0.95 | 0.07 |
| O7 | 2.03 | 1.85 0.75 0.39 | 0.07 |
| O6 | 2.05 | −0.26 1.11 1.70 | 0.12 |
| O3 | 2.08 | 0.97 −0.34 −1.80 | 0.08 |
| O47 | 2.14 | −1.81 −0.99 −0.57 | 0.04 |
| Ir72 | 3.17 | 2.81 0.53 −1.38 | 0.03 |
| Ir81 | 3.18 | −2.81 0.58 −1.39 | 0.04 |
| Ir73 | 3.19 | 1.52 2.18 1.77 | 0.04 |
| Pb88 | 3.43 | 2.74 −1.16 1.69 | 0.10 |
| Pb95 | 3.44 | 0.03 1.62 −3.03 | 0.05 |
| Pb96 | 3.48 | 0.52 −3.43 −0.22 | 0.02 |
| Pb97 | 3.57 | −2.95 −1.15 1.65 | 0.02 |

E_defect − E_perfect = −2241.8726 − (−2204.7534) = −37.119 eV.

With the second sampling of k the same atoms gave this.

```
   1 F= -.22419344E+04 E0= -.22418563E+04  d E =-.156184E+00
```

There the difference is −2241.8563 − (−2204.7367) = −37.120 eV, which is the one used, as that mesh is denser. The error bar is √(0.000² + 0.000²), which is rounded to 0.01 eV.

Against the pure elements, E_f = −37.120 + (−11.032) − (−52.246) = 4.09 ± 0.01 eV. It becomes 4.09 + (−2.91) − (0.11) = 1.07 eV when fixed by the rival phases.

#### The Ir-on-Pb antisite, on site Pb2

##### Charge 0

VASP printed this energy after each step of the relaxation, in eV, and then these last iterations.

```
   1 F= -.21993509E+04 E0= -.21992800E+04  d E =-.141853E+00
   1 F= -.21992329E+04 E0= -.21991548E+04  d E =-.219923E+04
   2 F= -.21995475E+04 E0= -.21994787E+04  d E =-.219955E+04
   3 F= -.21995155E+04 E0= -.21994407E+04  d E =-.219952E+04
   4 F= -.21995931E+04 E0= -.21995236E+04  d E =-.219959E+04
   5 F= -.21995726E+04 E0= -.21995012E+04  d E =-.219957E+04
   6 F= -.21996118E+04 E0= -.21995413E+04  d E =-.219961E+04
   7 F= -.21996014E+04 E0= -.21995307E+04  d E =-.219960E+04
   8 F= -.21996155E+04 E0= -.21995450E+04  d E =-.219962E+04
   9 F= -.21996112E+04 E0= -.21995405E+04  d E =-.219961E+04
  10 F= -.21996163E+04 E0= -.21995456E+04  d E =-.219962E+04
  11 F= -.21996106E+04 E0= -.21995401E+04  d E =-.219961E+04
  12 F= -.21996168E+04 E0= -.21995463E+04  d E =-.219962E+04
  13 F= -.21996144E+04 E0= -.21995436E+04  d E =-.219961E+04
   1 F= -.21996167E+04 E0= -.21995461E+04  d E =-.141340E+00

       N       E                     dE             d eps       ncg     rms          rms(c)
...
DAV:   3    -0.219963192986E+04    0.93900E-01   -0.40359E-01 10756   0.192E+00    0.161E+00
DAV:   4    -0.219962498797E+04    0.69419E-02   -0.57299E-02 10928   0.800E-01    0.977E-01
DAV:   5    -0.219961704775E+04    0.79402E-02   -0.41227E-02 11016   0.767E-01    0.663E-01
DAV:   6    -0.219961656664E+04    0.48111E-03   -0.21824E-02 12192   0.450E-01    0.278E-01
DAV:   7    -0.219961675477E+04   -0.18814E-03   -0.51115E-03 12192   0.229E-01    0.170E-01
DAV:   8    -0.219961674812E+04    0.66546E-05   -0.86475E-04  6792   0.106E-01
   1 F= -.21996167E+04 E0= -.21995461E+04  d E =-.141340E+00

  free  energy   TOTEN  =     -2199.61674812 eV
  energy  without entropy=    -2199.47540766  energy(sigma->0) =    -2199.54607789
```

It started from PET-MAD's structure, slightly shaken. In 15 steps F fell by 0.27 eV, E0 ended at −2199.5461 eV, and the largest force ended at 0.055 eV/Å.

Its atoms are O 1 to 60, Ga 61 to 70, Ir 71 to 86 and Pb 87 to 100. These are the relaxed atoms nearest to the defect, and any others that moved far.

| Atom | From the defect (Å) | Offset x, y, z (Å) | Moved (Å) |
|---|---|---|---|
| Ir74 (the defect's) | 0.00 | 0.00 0.00 0.00 | 0.09 |
| O29 | 2.01 | 0.03 1.80 0.89 | 0.38 |
| O14 | 2.03 | 1.07 0.51 −1.65 | 0.36 |
| O21 | 2.03 | −0.87 −0.60 1.73 | 0.27 |
| O49 | 2.05 | 0.16 −1.93 −0.68 | 0.24 |
| O34 | 2.33 | 2.26 −0.03 0.53 | 0.07 |
| Ir84 | 2.64 | −2.33 0.53 −1.14 | 0.07 |
| O18 | 3.17 | 1.13 −2.35 1.79 | 0.06 |
| O56 | 3.25 | −2.27 −1.26 −1.96 | 0.03 |
| O11 | 3.39 | −2.32 2.44 −0.41 | 0.02 |
| O10 | 3.43 | −3.39 −0.01 0.49 | 0.03 |
| O52 | 3.44 | −1.44 1.16 −2.90 | 0.02 |
| Ga62 | 3.44 | 0.39 1.81 −2.89 | 0.08 |
| Ir75 | 3.46 | 3.23 0.54 −1.12 | 0.04 |

These pairs are much closer than any of their kind in the perfect crystal: Ir–Ir at 2.64 Å.

E_defect − E_perfect = −2199.5461 − (−2204.7534) = 5.207 eV.

With the second sampling of k the same atoms gave this.

```
   1 F= -.21996001E+04 E0= -.21995266E+04  d E =-.147060E+00
```

There the difference is −2199.5266 − (−2204.7367) = 5.210 eV, which is the one used, as that mesh is denser. The error bar is √(0.003² + 0.001²), which is rounded to 0.01 eV.

Against the pure elements, E_f = 5.210 − (−52.246) + (−55.900) = 1.56 ± 0.01 eV. It becomes 1.56 − (0.11) + (−0.89) = 0.56 eV when fixed by the rival phases.

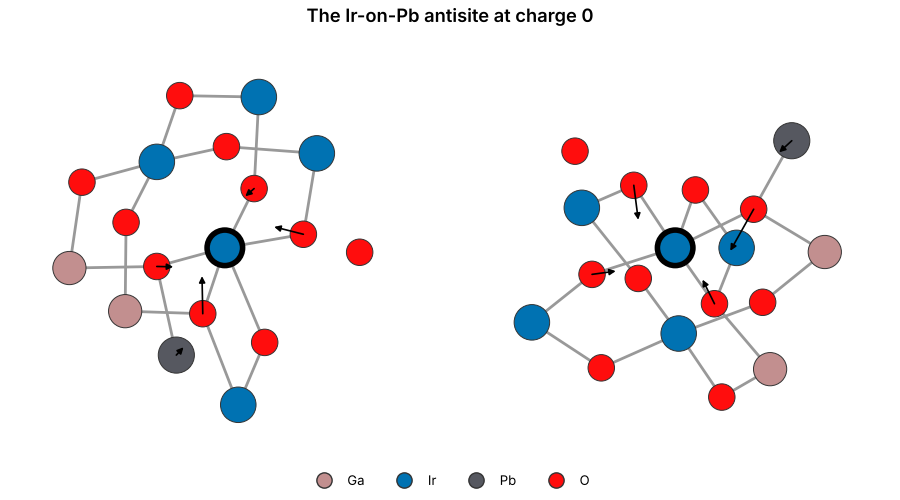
The relaxed atoms within 3.6 Å of the Ir-on-Pb antisite at charge 0, in two views. The defect's own atom has a thick black ring. An arrow starts at an atom's new place and shows the move that brought it there, 3 times enlarged, where that is over 0.1 Å.

#### The Pb vacancy, on site Pb1

##### Charge 0

VASP printed this energy after each step of the relaxation, in eV, and then these last iterations.

```
   1 F= -.21461084E+04 E0= -.21460471E+04  d E =-.122605E+00
   1 F= -.21461680E+04 E0= -.21461130E+04  d E =-.214617E+04
   2 F= -.21462608E+04 E0= -.21462044E+04  d E =-.214626E+04
   3 F= -.21462296E+04 E0= -.21461728E+04  d E =-.214623E+04
   4 F= -.21463420E+04 E0= -.21462861E+04  d E =-.214634E+04
   5 F= -.21463267E+04 E0= -.21462710E+04  d E =-.214633E+04
   6 F= -.21463520E+04 E0= -.21462964E+04  d E =-.214635E+04
   7 F= -.21463267E+04 E0= -.21462698E+04  d E =-.214633E+04
   8 F= -.21463583E+04 E0= -.21463022E+04  d E =-.214636E+04
   9 F= -.21463565E+04 E0= -.21463002E+04  d E =-.214636E+04
  10 F= -.21463592E+04 E0= -.21463034E+04  d E =-.214636E+04
  11 F= -.21463570E+04 E0= -.21463012E+04  d E =-.214636E+04
  12 F= -.21463605E+04 E0= -.21463044E+04  d E =-.214636E+04
  13 F= -.21463563E+04 E0= -.21463003E+04  d E =-.214636E+04
  14 F= -.21463611E+04 E0= -.21463051E+04  d E =-.214636E+04
  15 F= -.21463587E+04 E0= -.21463027E+04  d E =-.214636E+04
   1 F= -.21463588E+04 E0= -.21463028E+04  d E =-.112088E+00

       N       E                     dE             d eps       ncg     rms          rms(c)
DAV:   1    -0.214635953405E+04   -0.21464E+04   -0.39958E-03 11424   0.313E-01    0.216E-01
DAV:   2    -0.214635959442E+04   -0.60377E-04   -0.59370E-03 11184   0.305E-01    0.411E-01
DAV:   3    -0.214635878290E+04    0.81152E-03   -0.29561E-03  8448   0.167E-01    0.106E-01
DAV:   4    -0.214635880716E+04   -0.24262E-04   -0.58421E-04  5576   0.781E-02
   1 F= -.21463588E+04 E0= -.21463028E+04  d E =-.112088E+00

  free  energy   TOTEN  =     -2146.35880716 eV
  energy  without entropy=    -2146.24671933  energy(sigma->0) =    -2146.30276325
```

It started from PET-MAD's structure, slightly shaken. In 17 steps F fell by 0.25 eV, E0 ended at −2146.3028 eV, and the largest force ended at 0.114 eV/Å.

Its atoms are O 1 to 60, Ga 61 to 70, Ir 71 to 85 and Pb 86 to 99. These are the relaxed atoms nearest to the defect, and any others that moved far.

| Atom | From the defect (Å) | Offset x, y, z (Å) | Moved (Å) |
|---|---|---|---|
| O32 | 2.26 | 1.99 0.63 0.87 | 0.02 |
| O1 | 2.34 | −1.10 −0.26 2.05 | 0.05 |
| O9 | 2.43 | 0.06 −1.99 −1.39 | 0.07 |
| O17 | 2.48 | 0.90 0.67 −2.21 | 0.11 |
| O27 | 2.66 | 1.04 −2.03 1.35 | 0.21 |
| O26 | 2.74 | −0.03 2.56 0.99 | 0.14 |
| O12 | 2.79 | −2.43 −1.34 −0.28 | 0.23 |
| Pb99 | 2.85 | −2.30 0.87 −1.44 | 0.28 |
| Pb90 | 3.31 | 2.86 0.94 −1.39 | 0.30 |
| Ga62 | 3.32 | 0.93 −3.18 −0.15 | 0.06 |
| Ga65 | 3.33 | 0.00 −1.55 2.95 | 0.09 |
| Ir78 | 3.39 | 2.79 −1.04 1.61 | 0.02 |
| Ir72 | 3.40 | −2.81 −1.08 1.58 | 0.04 |
| Ir77 | 3.50 | 1.90 2.42 1.67 | 0.04 |

E_defect − E_perfect = −2146.3028 − (−2204.7534) = 58.451 eV.

With the second sampling of k the same atoms gave this.

```
   1 F= -.21463426E+04 E0= -.21462847E+04  d E =-.115849E+00
```

There the difference is −2146.2847 − (−2204.7367) = 58.452 eV, which is the one used, as that mesh is denser. The error bar is √(0.001² + 0.008²), which is rounded to 0.01 eV.

Against the pure elements, E_f = 58.452 + (−55.900) = 2.55 ± 0.01 eV. It becomes 2.55 + (−0.89) = 1.66 eV when fixed by the rival phases.

#### The Pb interstitial, from void 3

##### Charge 0

VASP printed this energy after each step of the relaxation, in eV, and then these last iterations.

```
   1 F= -.22556534E+04 E0= -.22555821E+04  d E =-.142477E+00
   1 F= -.22557067E+04 E0= -.22556362E+04  d E =-.140872E+00
   1 F= -.22560515E+04 E0= -.22559818E+04  d E =-.139281E+00
   1 F= -.22560466E+04 E0= -.22559775E+04  d E =-.138164E+00
   1 F= -.22561152E+04 E0= -.22560449E+04  d E =-.140551E+00
   1 F= -.22561007E+04 E0= -.22560313E+04  d E =-.138776E+00
   1 F= -.22561537E+04 E0= -.22560843E+04  d E =-.138773E+00
   1 F= -.22561451E+04 E0= -.22560751E+04  d E =-.140050E+00

       N       E                     dE             d eps       ncg     rms          rms(c)
...
DAV:   5    -0.225614530212E+04    0.69589E-01   -0.39313E-01 15400   0.203E+00    0.150E+00
DAV:   6    -0.225614914553E+04   -0.38434E-02   -0.13577E-01 13612   0.113E+00    0.113E+00
DAV:   7    -0.225614438912E+04    0.47564E-02   -0.34913E-02 12912   0.658E-01    0.519E-01
DAV:   8    -0.225614526825E+04   -0.87913E-03   -0.14955E-02 14600   0.369E-01    0.412E-01
DAV:   9    -0.225614523614E+04    0.32118E-04   -0.48098E-03 12272   0.218E-01    0.274E-01
DAV:  10    -0.225614509112E+04    0.14502E-03   -0.13163E-03  7992   0.147E-01
   1 F= -.22561451E+04 E0= -.22560751E+04  d E =-.140050E+00

  free  energy   TOTEN  =     -2256.14509112 eV
  energy  without entropy=    -2256.00504107  energy(sigma->0) =    -2256.07506609
```

It started from PET-MAD's structure, slightly shaken. In 8 steps F fell by 0.49 eV, E0 ended at −2256.0751 eV, and the largest force ended at 0.396 eV/Å.

Its atoms are O 1 to 60, Ga 61 to 70, Ir 71 to 85 and Pb 86 to 101. These are the relaxed atoms nearest to the defect, and any others that moved far.

| Atom | From the defect (Å) | Offset x, y, z (Å) | Moved (Å) |
|---|---|---|---|
| Pb101 (the defect's) | 0.00 | 0.00 0.00 0.00 |  |
| O18 | 2.26 | −0.81 1.98 −0.71 | 0.74 |
| O26 | 2.29 | −1.03 0.74 1.90 | 0.45 |
| O17 | 2.42 | 0.38 −1.50 −1.86 | 0.57 |
| O28 | 2.44 | 2.01 1.11 0.83 | 0.15 |
| O32 | 2.56 | 1.04 −1.47 1.81 | 0.16 |
| O19 | 2.61 | 1.37 0.89 −2.04 | 0.14 |
| Ir76 | 2.78 | 1.18 2.42 −0.67 | 0.19 |
| Pb86 | 2.82 | −0.94 −2.48 0.96 | 0.42 |
| Ir77 | 2.83 | 1.01 0.42 2.61 | 0.14 |
| Ga63 | 2.89 | −0.43 −0.15 −2.86 | 0.55 |
| Ga64 | 2.94 | −2.03 1.97 0.79 | 0.40 |
| Pb91 | 3.00 | 2.48 −1.32 −1.05 | 0.46 |
| Pb100 | 3.57 | −3.33 −1.05 −0.73 | 0.09 |
| O21 | 4.30 | −2.89 3.15 −0.50 | 0.31 |

E_defect − E_perfect = −2256.0751 − (−2204.7534) = −51.322 eV.

With the second sampling of k the same atoms gave this.

```
   1 F= -.22561361E+04 E0= -.22560658E+04  d E =-.140596E+00
```

There the difference is −2256.0658 − (−2204.7367) = −51.329 eV, which is the one used, as that mesh is denser. The error bar is √(0.007² + 0.030²), which is rounded to 0.03 eV.

Against the pure elements, E_f = −51.329 − (−55.900) = 4.57 ± 0.03 eV. It becomes 4.57 − (−0.89) = 5.46 eV when fixed by the rival phases.

#### The Pb-on-Ga antisite, on site Ga1

##### Charge 0

VASP printed this energy after each step of the relaxation, in eV, and then these last iterations.

```
   1 F= -.22466053E+04 E0= -.22465281E+04  d E =-.154259E+00
   1 F= -.22464472E+04 E0= -.22463711E+04  d E =-.224645E+04
   2 F= -.22467382E+04 E0= -.22466615E+04  d E =-.224674E+04
   3 F= -.22466670E+04 E0= -.22465907E+04  d E =-.224667E+04
   4 F= -.22467517E+04 E0= -.22466754E+04  d E =-.224675E+04
   5 F= -.22467511E+04 E0= -.22466747E+04  d E =-.224675E+04
   6 F= -.22467568E+04 E0= -.22466803E+04  d E =-.224676E+04
   7 F= -.22467539E+04 E0= -.22466773E+04  d E =-.224675E+04
   8 F= -.22467592E+04 E0= -.22466826E+04  d E =-.224676E+04
   9 F= -.22467582E+04 E0= -.22466818E+04  d E =-.224676E+04
  10 F= -.22467596E+04 E0= -.22466832E+04  d E =-.224676E+04
  11 F= -.22467579E+04 E0= -.22466812E+04  d E =-.224676E+04
  12 F= -.22467599E+04 E0= -.22466834E+04  d E =-.224676E+04
  13 F= -.22467590E+04 E0= -.22466826E+04  d E =-.224676E+04
   1 F= -.22467601E+04 E0= -.22466836E+04  d E =-.153028E+00

       N       E                     dE             d eps       ncg     rms          rms(c)
...
DAV:   2    -0.224679087442E+04   -0.75587E-02   -0.25233E-01 12520   0.183E+00    0.244E+00
DAV:   3    -0.224676245355E+04    0.28421E-01   -0.87978E-02 11280   0.103E+00    0.524E-01
DAV:   4    -0.224676171312E+04    0.74042E-03   -0.20644E-02 12208   0.486E-01    0.561E-01
DAV:   5    -0.224676003748E+04    0.16756E-02   -0.13844E-02 12424   0.385E-01    0.229E-01
DAV:   6    -0.224676018806E+04   -0.15058E-03   -0.44187E-03 10768   0.199E-01    0.181E-01
DAV:   7    -0.224676012188E+04    0.66183E-04   -0.11455E-03  7640   0.119E-01
   1 F= -.22467601E+04 E0= -.22466836E+04  d E =-.153028E+00

  free  energy   TOTEN  =     -2246.76012188 eV
  energy  without entropy=    -2246.60709371  energy(sigma->0) =    -2246.68360779
```

It started from PET-MAD's structure, slightly shaken. In 15 steps F fell by 0.15 eV, E0 ended at −2246.6836 eV, and the largest force ended at 0.036 eV/Å.

Its atoms are O 1 to 60, Ga 61 to 69, Ir 70 to 84 and Pb 85 to 100. These are the relaxed atoms nearest to the defect, and any others that moved far.

| Atom | From the defect (Å) | Offset x, y, z (Å) | Moved (Å) |
|---|---|---|---|
| Pb85 (the defect's) | 0.00 | 0.00 0.00 0.00 | 0.11 |
| O5 | 2.16 | 0.82 −1.63 1.16 | 0.32 |
| O6 | 2.19 | −0.12 1.48 1.61 | 0.25 |
| O37 | 2.19 | −1.14 1.52 −1.10 | 0.22 |
| O3 | 2.27 | 1.15 −0.20 −1.95 | 0.15 |
| O47 | 2.30 | −1.94 −1.02 −0.70 | 0.24 |
| O7 | 2.31 | 2.13 0.82 0.37 | 0.14 |
| Ir80 | 3.24 | −2.81 0.60 −1.50 | 0.11 |
| Ir72 | 3.31 | 1.71 2.28 1.68 | 0.08 |
| Ir71 | 3.33 | 2.93 0.61 −1.46 | 0.04 |
| Pb88 | 3.48 | 2.88 −1.10 1.62 | 0.14 |
| Pb96 | 3.50 | 0.60 −3.44 −0.29 | 0.06 |
| Pb97 | 3.51 | −2.91 −1.11 1.62 | 0.06 |
| Pb95 | 3.56 | 0.11 1.71 −3.13 | 0.08 |

E_defect − E_perfect = −2246.6836 − (−2204.7534) = −41.930 eV.

With the second sampling of k the same atoms gave this.

```
   1 F= -.22467470E+04 E0= -.22466692E+04  d E =-.155726E+00
```

There the difference is −2246.6692 − (−2204.7367) = −41.932 eV, which is the one used, as that mesh is denser. The error bar is √(0.002² + 0.000²), which is rounded to 0.01 eV.

Against the pure elements, E_f = −41.932 + (−11.032) − (−55.900) = 2.94 ± 0.01 eV. It becomes 2.94 + (−2.91) − (−0.89) = 0.91 eV when fixed by the rival phases.

#### The Pb-on-Ir antisite, on site Ir1

##### Charge 0

VASP printed this energy after each step of the relaxation, in eV, and then these last iterations.

```
   1 F= -.22085228E+04 E0= -.22084495E+04  d E =-.146675E+00
   1 F= -.22085174E+04 E0= -.22084478E+04  d E =-.220852E+04
   2 F= -.22086960E+04 E0= -.22086254E+04  d E =-.220870E+04
   3 F= -.22086704E+04 E0= -.22085988E+04  d E =-.220867E+04
   4 F= -.22087248E+04 E0= -.22086542E+04  d E =-.220872E+04
   5 F= -.22087265E+04 E0= -.22086561E+04  d E =-.220873E+04
   6 F= -.22087370E+04 E0= -.22086666E+04  d E =-.220874E+04
   7 F= -.22087342E+04 E0= -.22086639E+04  d E =-.220873E+04
   8 F= -.22087394E+04 E0= -.22086692E+04  d E =-.220874E+04
   9 F= -.22087365E+04 E0= -.22086662E+04  d E =-.220874E+04
  10 F= -.22087407E+04 E0= -.22086705E+04  d E =-.220874E+04
  11 F= -.22087383E+04 E0= -.22086682E+04  d E =-.220874E+04
  12 F= -.22087411E+04 E0= -.22086709E+04  d E =-.220874E+04
  13 F= -.22087387E+04 E0= -.22086685E+04  d E =-.220874E+04
   1 F= -.22087412E+04 E0= -.22086710E+04  d E =-.140402E+00

       N       E                     dE             d eps       ncg     rms          rms(c)
...
DAV:   3    -0.220874706147E+04    0.63158E-01   -0.19860E-01 11174   0.157E+00    0.746E-01
DAV:   4    -0.220874399034E+04    0.30711E-02   -0.50904E-02 13304   0.796E-01    0.700E-01
DAV:   5    -0.220874151719E+04    0.24731E-02   -0.28392E-02 13768   0.580E-01    0.407E-01
DAV:   6    -0.220874130352E+04    0.21368E-03   -0.11825E-02 12318   0.306E-01    0.305E-01
DAV:   7    -0.220874118673E+04    0.11678E-03   -0.41739E-03 10392   0.189E-01    0.180E-01
DAV:   8    -0.220874116373E+04    0.23005E-04   -0.92452E-04  7142   0.108E-01
   1 F= -.22087412E+04 E0= -.22086710E+04  d E =-.140402E+00

  free  energy   TOTEN  =     -2208.74116373 eV
  energy  without entropy=    -2208.60076132  energy(sigma->0) =    -2208.67096253
```

It started from PET-MAD's structure, slightly shaken. In 15 steps F fell by 0.22 eV, E0 ended at −2208.6710 eV, and the largest force ended at 0.045 eV/Å.

Its atoms are O 1 to 60, Ga 61 to 70, Ir 71 to 84 and Pb 85 to 100. These are the relaxed atoms nearest to the defect, and any others that moved far.

| Atom | From the defect (Å) | Offset x, y, z (Å) | Moved (Å) |
|---|---|---|---|
| Pb85 (the defect's) | 0.00 | 0.00 0.00 0.00 | 0.08 |
| O2 | 2.16 | −2.00 −0.01 −0.81 | 0.04 |
| O8 | 2.23 | 0.07 −1.97 −1.04 | 0.23 |
| O23 | 2.25 | 0.06 2.09 0.82 | 0.21 |
| O22 | 2.28 | −1.30 −0.54 1.79 | 0.30 |
| O4 | 2.29 | 1.00 0.65 −1.95 | 0.16 |
| Pb90 | 2.91 | 2.54 −0.67 1.25 | 0.37 |
| Pb99 | 3.56 | −3.36 −0.49 1.07 | 0.07 |
| O33 | 3.60 | 1.35 −1.12 3.14 | 0.13 |
| Pb95 | 3.60 | −1.93 −2.47 −1.77 | 0.06 |
| O41 | 3.61 | 2.40 1.43 2.28 | 0.06 |
| Ga70 | 3.62 | −2.81 1.33 −1.85 | 0.03 |
| Ga64 | 3.62 | 2.81 1.33 −1.86 | 0.03 |
| Ir72 | 3.63 | −0.48 −1.91 3.05 | 0.12 |

E_defect − E_perfect = −2208.6710 − (−2204.7534) = −3.918 eV.

With the second sampling of k the same atoms gave this.

```
   1 F= -.22087331E+04 E0= -.22086627E+04  d E =-.140820E+00
```

There the difference is −2208.6627 − (−2204.7367) = −3.926 eV, which is the one used, as that mesh is denser. The error bar is √(0.008² + 0.001²), which is rounded to 0.01 eV.

Against the pure elements, E_f = −3.926 + (−52.246) − (−55.900) = −0.27 ± 0.01 eV. It becomes −0.27 + (0.11) − (−0.89) = 0.72 eV when fixed by the rival phases.

#### The O vacancy, on site O2

##### Charge 0

VASP printed this energy after each step of the relaxation, in eV, and then these last iterations.

```
   1 F= -.21959754E+04 E0= -.21958990E+04  d E =-.152795E+00
   1 F= -.21959102E+04 E0= -.21958377E+04  d E =-.219591E+04
   2 F= -.21961410E+04 E0= -.21960662E+04  d E =-.219614E+04
   3 F= -.21960371E+04 E0= -.21959664E+04  d E =-.219604E+04
   4 F= -.21961565E+04 E0= -.21960854E+04  d E =-.219616E+04
   5 F= -.21961597E+04 E0= -.21960895E+04  d E =-.219616E+04
   6 F= -.21961678E+04 E0= -.21960960E+04  d E =-.219617E+04
   7 F= -.21961767E+04 E0= -.21961045E+04  d E =-.219618E+04
   8 F= -.21961722E+04 E0= -.21961014E+04  d E =-.219617E+04
   9 F= -.21961780E+04 E0= -.21961073E+04  d E =-.219618E+04
  10 F= -.21961711E+04 E0= -.21960993E+04  d E =-.219617E+04
  11 F= -.21961831E+04 E0= -.21961117E+04  d E =-.219618E+04
  12 F= -.21961783E+04 E0= -.21961076E+04  d E =-.219618E+04
  13 F= -.21961856E+04 E0= -.21961147E+04  d E =-.219619E+04
  14 F= -.21961773E+04 E0= -.21961060E+04  d E =-.219618E+04
  15 F= -.21961853E+04 E0= -.21961143E+04  d E =-.219619E+04
  16 F= -.21961764E+04 E0= -.21961057E+04  d E =-.219618E+04
  17 F= -.21961868E+04 E0= -.21961159E+04  d E =-.219619E+04
  18 F= -.21961829E+04 E0= -.21961118E+04  d E =-.219618E+04
   1 F= -.21961831E+04 E0= -.21961118E+04  d E =-.142728E+00

       N       E                     dE             d eps       ncg     rms          rms(c)
DAV:   1    -0.219618421710E+04   -0.21962E+04   -0.56996E-03 12232   0.366E-01    0.302E-01
DAV:   2    -0.219618554818E+04   -0.13311E-02   -0.14789E-02 11768   0.431E-01    0.707E-01
DAV:   3    -0.219618298293E+04    0.25652E-02   -0.76031E-03 10040   0.251E-01    0.112E-01
DAV:   4    -0.219618311682E+04   -0.13389E-03   -0.92364E-04  7016   0.967E-02
   1 F= -.21961831E+04 E0= -.21961118E+04  d E =-.142728E+00

  free  energy   TOTEN  =     -2196.18311682 eV
  energy  without entropy=    -2196.04038918  energy(sigma->0) =    -2196.11175300
```

It started from PET-MAD's structure, slightly shaken. In 20 steps F fell by 0.21 eV, E0 ended at −2196.1118 eV, and the largest force ended at 0.138 eV/Å.

Its atoms are O 1 to 59, Ga 60 to 69, Ir 70 to 84 and Pb 85 to 99. These are the relaxed atoms nearest to the defect, and any others that moved far.

| Atom | From the defect (Å) | Offset x, y, z (Å) | Moved (Å) |
|---|---|---|---|
| Ga69 | 2.11 | −1.00 1.45 −1.15 | 0.20 |
| Ir70 | 2.15 | 2.02 0.06 0.75 | 0.09 |
| O53 | 2.34 | 0.30 0.71 −2.21 | 0.38 |
| Pb98 | 2.39 | −1.32 −0.52 1.93 | 0.10 |
| O21 | 2.61 | 0.92 −0.52 2.38 | 0.04 |
| Pb94 | 2.62 | 0.03 −2.43 −0.97 | 0.05 |
| O14 | 2.62 | −0.80 2.46 0.38 | 0.23 |
| O7 | 2.70 | 2.04 −1.77 −0.06 | 0.03 |
| O39 | 2.98 | −2.73 0.62 −1.02 | 0.03 |
| O36 | 3.09 | −1.02 −2.66 1.19 | 0.03 |
| O3 | 3.16 | 2.93 0.67 −0.96 | 0.06 |
| O22 | 3.19 | 2.04 1.93 1.52 | 0.06 |
| Ir84 | 3.63 | 2.04 1.88 −2.34 | 0.05 |
| Ir74 | 3.67 | 0.99 3.46 0.72 | 0.04 |

E_defect − E_perfect = −2196.1118 − (−2204.7534) = 8.642 eV.

With the second sampling of k the same atoms gave this.

```
   1 F= -.21961751E+04 E0= -.21961035E+04  d E =-.143257E+00
```

There the difference is −2196.1035 − (−2204.7367) = 8.633 eV, which is the one used, as that mesh is denser. The error bar is √(0.008² + 0.010²), which is rounded to 0.01 eV.

Against the pure elements, E_f = 8.633 + (−5.676) = 2.96 ± 0.01 eV. It becomes 2.96 + (−1.51) = 1.44 eV when fixed by the rival phases.

#### The O interstitial, from void 6

##### Charge 0

VASP printed this energy after each step of the relaxation, in eV, and then these last iterations.

```
   1 F= -.22096082E+04 E0= -.22095361E+04  d E =-.144301E+00
   1 F= -.22095788E+04 E0= -.22095067E+04  d E =-.220958E+04
   2 F= -.22098664E+04 E0= -.22097945E+04  d E =-.220987E+04
   3 F= -.22098103E+04 E0= -.22097409E+04  d E =-.220981E+04
   4 F= -.22099489E+04 E0= -.22098777E+04  d E =-.220995E+04
   5 F= -.22099228E+04 E0= -.22098529E+04  d E =-.220992E+04
   6 F= -.22099720E+04 E0= -.22099015E+04  d E =-.220997E+04
   7 F= -.22099691E+04 E0= -.22098989E+04  d E =-.220997E+04
   8 F= -.22099785E+04 E0= -.22099079E+04  d E =-.220998E+04
   9 F= -.22099737E+04 E0= -.22099029E+04  d E =-.220997E+04
  10 F= -.22099815E+04 E0= -.22099109E+04  d E =-.220998E+04
  11 F= -.22099788E+04 E0= -.22099082E+04  d E =-.220998E+04
  12 F= -.22099834E+04 E0= -.22099127E+04  d E =-.220998E+04
  13 F= -.22099821E+04 E0= -.22099115E+04  d E =-.220998E+04
  14 F= -.22099837E+04 E0= -.22099131E+04  d E =-.220998E+04
  15 F= -.22099824E+04 E0= -.22099116E+04  d E =-.220998E+04
   1 F= -.22099839E+04 E0= -.22099131E+04  d E =-.141425E+00

       N       E                     dE             d eps       ncg     rms          rms(c)
...
DAV:   2    -0.221006127394E+04   -0.37105E-01   -0.61210E-01 13520   0.254E+00    0.353E+00
DAV:   3    -0.220998610700E+04    0.75167E-01   -0.17886E-01 11964   0.146E+00    0.765E-01
DAV:   4    -0.220998668618E+04   -0.57918E-03   -0.31916E-02 14208   0.527E-01    0.683E-01
DAV:   5    -0.220998366313E+04    0.30230E-02   -0.16076E-02 11736   0.430E-01    0.277E-01
DAV:   6    -0.220998404764E+04   -0.38451E-03   -0.75858E-03 14336   0.219E-01    0.259E-01
DAV:   7    -0.220998385335E+04    0.19430E-03   -0.19666E-03  8080   0.143E-01
   1 F= -.22099839E+04 E0= -.22099131E+04  d E =-.141425E+00

  free  energy   TOTEN  =     -2209.98385335 eV
  energy  without entropy=    -2209.84242787  energy(sigma->0) =    -2209.91314061
```

It started from PET-MAD's structure, slightly shaken. In 17 steps F fell by 0.38 eV, E0 ended at −2209.9131 eV, and the largest force ended at 0.035 eV/Å.

Its atoms are O 1 to 61, Ga 62 to 71, Ir 72 to 86 and Pb 87 to 101. These are the relaxed atoms nearest to the defect, and any others that moved far.

| Atom | From the defect (Å) | Offset x, y, z (Å) | Moved (Å) |
|---|---|---|---|
| O61 (the defect's) | 0.00 | 0.00 0.00 0.00 |  |
| Ir84 | 1.90 | −1.83 −0.32 −0.41 | 0.21 |
| Pb88 | 2.01 | 1.14 −1.12 1.22 | 0.66 |
| O52 | 2.32 | −0.86 0.25 −2.15 | 0.19 |
| Ga63 | 2.33 | 1.07 0.80 −1.91 | 0.24 |
| O11 | 2.41 | −1.80 1.54 0.43 | 0.19 |
| O14 | 2.44 | 2.20 −0.44 −0.97 | 0.19 |
| O29 | 2.60 | 0.85 1.08 2.21 | 0.17 |
| O27 | 2.68 | 1.19 2.30 −0.70 | 0.03 |
| Ga66 | 2.72 | 0.21 2.49 1.06 | 0.12 |
| O56 | 2.91 | −1.58 −2.16 −1.15 | 0.05 |
| O10 | 3.19 | −2.75 −0.88 1.36 | 0.06 |
| O49 | 3.21 | 0.99 −3.05 0.12 | 0.02 |
| O21 | 3.26 | −0.23 −1.49 2.89 | 0.08 |
| O34 | 3.67 | 3.26 −0.84 1.46 | 0.35 |

E_defect − E_perfect = −2209.9131 − (−2204.7534) = −5.160 eV.

With the second sampling of k the same atoms gave this.

```
   1 F= -.22099680E+04 E0= -.22098939E+04  d E =-.148165E+00
```

There the difference is −2209.8939 − (−2204.7367) = −5.157 eV, which is the one used, as that mesh is denser. The error bar is √(0.002² + 0.001²), which is rounded to 0.01 eV.

Against the pure elements, E_f = −5.157 − (−5.676) = 0.52 ± 0.01 eV. It becomes 0.52 − (−1.51) = 2.03 eV when fixed by the rival phases.

### All the formation energies

| Defect | fixed by the rival phases (eV) | Error bar (eV) |
|---|---|---|
| Ga vacancy | 1.99 | 0.01 |
| Ga interstitial | 3.61 | 0.02 |
| Ga-on-Ir antisite | 0.32 | 0.02 |
| Ga-on-Pb antisite | 0.84 | 0.01 |
| Ir vacancy | 1.53 | 0.01 |
| Ir interstitial | 3.78 | 0.01 |
| Ir-on-Ga antisite | 1.07 | 0.01 |
| Ir-on-Pb antisite | 0.56 | 0.01 |
| Pb vacancy | 1.66 | 0.01 |
| Pb interstitial | 5.46 | 0.03 |
| Pb-on-Ga antisite | 0.91 | 0.01 |
| Pb-on-Ir antisite | 0.72 | 0.01 |
| O vacancy | 1.44 | 0.01 |
| O interstitial | 2.03 | 0.01 |

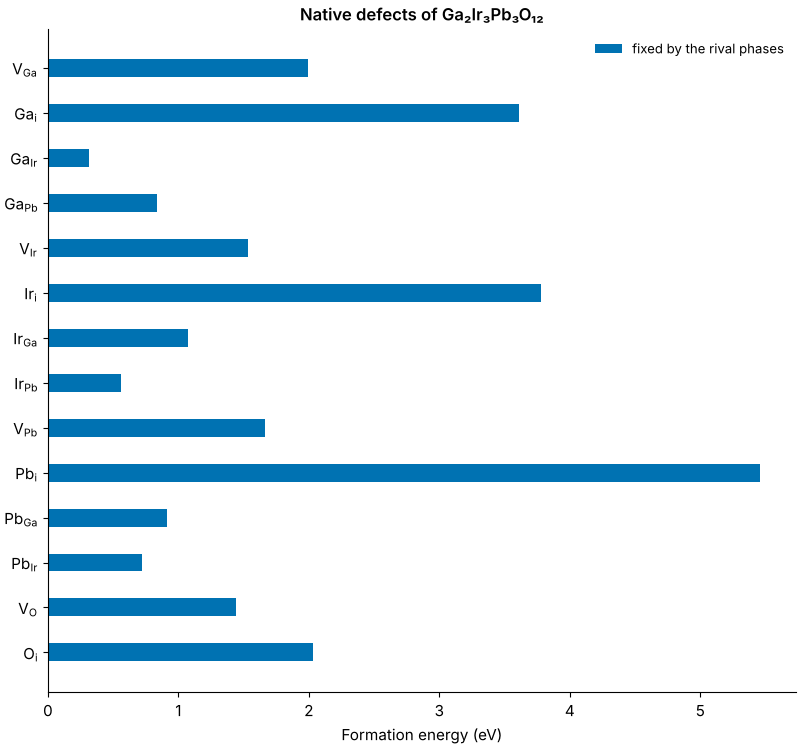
Each defect's formation energy at the chemical potentials that the neighbouring phases fix. V is a vacancy. A subscript i marks an interstitial. A pair of elements is an atom of the first on a site of the second.

### Disorder that keeps the composition

A set of defects that keeps the composition has an energy that depends on no chemical potential. Its members are far apart. In its error bar their changes with k add with their signs.

| Set | Defects | Their E_f against the pure elements (eV) | Sum (eV) | For each defect (eV) |
|---|---|---|---|---|
| Ir–Pb exchange | Ir-on-Pb antisite, Pb-on-Ir antisite | (1.56) + (−0.27) | 1.28 ± 0.01 | 0.64 |
| Ga–Ir exchange | Ga-on-Ir antisite, Ir-on-Ga antisite | (−2.70) + (4.09) | 1.39 ± 0.02 | 0.69 |
| Ga–Pb exchange | Ga-on-Pb antisite, Pb-on-Ga antisite | (−1.19) + (2.94) | 1.75 ± 0.01 | 0.87 |
| Schottky set | 2 × Ga vacancy, 3 × Ir vacancy, 12 × O vacancy, 3 × Pb vacancy | 2 × (4.90) + 3 × (1.43) + 12 × (2.96) + 3 × (2.55), with 20 atoms returned to the crystal at −1.316 each | 30.90 ± 0.16 | 1.55 |
| O Frenkel pair | O vacancy, O interstitial | (2.96) + (0.52) | 3.48 ± 0.02 | 1.74 |
| Ir Frenkel pair | Ir vacancy, Ir interstitial | (1.43) + (3.88) | 5.31 ± 0.01 | 2.66 |
| Ga Frenkel pair | Ga vacancy, Ga interstitial | (4.90) + (0.70) | 5.60 ± 0.02 | 2.80 |
| Pb Frenkel pair | Pb vacancy, Pb interstitial | (2.55) + (4.57) | 7.12 ± 0.04 | 3.56 |

### Limits

The supercell has 100 atoms, and no larger one was tried. Each kind was calculated on one site, from one start. Clusters and impurities are left out, so the cheapest defect is only that among defects of single atoms. In 7 of the states that count the energy had nearly stopped falling, but a force of over 0.1 eV/Å was left. The error bars cover the k-points, and the unfinished relaxation, and leave out the cell's size, the functional and any lower minimum that no start found.
